# Simulated properties of CsNa5O3, polymorph S5

The nominal charges in CsNa5O3 are Cs +1, Na +1 and O -2. A structure search gave the polymorphs and their orderings their names. “The learned potential” is the interatomic potential of that search. PET-MAD and PET-OMat are open learned potentials, and are named wherever they're used. Our DFT code, like VASP, is a plane-wave DFT code. These logs supplement a report on the compound, whose other calculations supply the inputs that aren't derived here.

S13, an ordered state of polymorph S5, as relaxed in r²SCAN+rVV10 with no U, in fractional coordinates:
C2/m; a 6.746, b 3.895, c 22.560, α 90.0, β 90.3, γ 90.0
Cs 4i 0.160 0.000 0.581
Na 4i 0.833 0.000 0.965
Na 4i 0.499 0.000 0.896
Na 4i 0.164 0.000 0.826
Na 4i 0.828 0.000 0.757
Na 4i 0.494 0.000 0.687
O 4i 0.827 0.000 0.652
O 4i 0.166 0.000 0.930
O 4i 0.496 0.000 0.791
Cs has 3 O at 2.77 Å; Na has 4 O at 2.35–2.39 Å.
By those neighbours, the Cs polyhedra share corners with one another and form sheets; the Na polyhedra share corners and edges with one another and form sheets. All the bonds between cations and anions together form sheets.

A calculation below may use another cell or other axes, or relax the structure again.

## Charges and bonding of CsNa5O3 in polymorph S5

It is one ordered structure, in space group C2/m.

Bader's analysis divides space at the surfaces across which the electron density has no gradient, so that each nucleus has a basin. The basins were found in the density of all electrons, rebuilt from the projector-augmented waves, with the weights of Yu and Trinkle in critic2. The smooth valence density was then added up in them, since a grid can't resolve the cusps at the nuclei.

The cell has 18 atoms, and these vectors in Å, which fix the axes x, y and z and all fractional coordinates: a₁ = (3.3757, -1.9487, 0.0045); a₂ = (3.3757, 1.9487, 0.0045); a₃ = (-0.1267, 0.0000, 22.5529). The density is that of r²SCAN+rVV10 in VASP at 600 eV, on a 7×7×1 mesh of k-points, and is tabulated on a grid of 72×72×384 points.

```
       N       E                     dE             d eps       ncg     rms          rms(c)
DAV:   1    -0.144592636465E+03   -0.14459E+03   -0.33604E+00  3160   0.162E+01    0.622E+00
DAV:   2    -0.144482510354E+03    0.11013E+00   -0.73397E-01  3456   0.738E+00    0.363E+00
DAV:   3    -0.144462485126E+03    0.20025E-01   -0.12774E-01  3448   0.351E+00    0.583E-01
DAV:   4    -0.144459060662E+03    0.34245E-02   -0.17488E-02  3976   0.117E+00    0.756E-01
DAV:   5    -0.144459046790E+03    0.13872E-04   -0.35262E-03  3792   0.737E-01    0.294E-01
DAV:   6    -0.144456933611E+03    0.21132E-02   -0.26022E-03  4264   0.107E+00    0.835E-02
DAV:   7    -0.144456755360E+03    0.17825E-03   -0.23146E-03  3768   0.402E-01    0.541E-02
DAV:   8    -0.144456756741E+03   -0.13807E-05   -0.84141E-04  3528   0.195E-01    0.233E-02
DAV:   9    -0.144456748895E+03    0.78462E-05   -0.26418E-05  2560   0.845E-02    0.125E-02
DAV:  10    -0.144456699039E+03    0.49855E-04   -0.67368E-06  2200   0.200E-01    0.134E-02
DAV:  11    -0.144456693598E+03    0.54413E-05   -0.30128E-05  2928   0.368E-02    0.447E-03
DAV:  12    -0.144456695422E+03   -0.18235E-05   -0.48641E-06  1688   0.211E-02
   1 F= -.14445670E+03 E0= -.14445670E+03  d E =-.106107E-19
```

This is critic2's table, with the atoms in order of atomic number. Volumes are in bohr³, each of 0.14818 Å³. The last column has the valence electrons in each basin, and the columns cp, ncp and mult, which label the sites, aren't used. Nor are Pop and Lap, the sums of the whole density and its Laplacian, which the cusps spoil.

```
* Integrated atomic properties
# Integrable properties 1 to 4
# Id   cp   ncp   Name  Z   mult     Volume            Pop             Lap          electrons
  1    1    1      O    8   --   1.55999307E+02  9.63001691E+00 -1.50011353E-01  7.61593834E+00
  2    2    2      O    8   --   1.55636508E+02  9.64681076E+00  4.26369086E-01  7.61579206E+00
  3    3    2      O    8   --   1.55636508E+02  9.64681076E+00  4.26369086E-01  7.61579206E+00
  4    4    1      O    8   --   1.55999307E+02  9.63001691E+00 -1.50011353E-01  7.61593834E+00
  5    5    3      O    8   --   1.33583869E+02  9.47891162E+00 -1.50879227E-01  7.48694691E+00
  6    6    3      O    8   --   1.33583869E+02  9.47891162E+00 -1.50879227E-01  7.48694691E+00
  7    7    4      Na   11  --   6.16445983E+01  1.01565090E+01 -9.08259757E-03  6.19207555E+00
  8    8    5      Na   11  --   6.15895192E+01  1.04567459E+01 -3.98710519E-01  6.19206008E+00
  9    9    6      Na   11  --   6.04160422E+01  1.01482669E+01 -1.38380549E-02  6.18079629E+00
  10   10   7      Na   11  --   6.16485318E+01  1.02826586E+01  1.57741204E-01  6.19202309E+00
  11   11   4      Na   11  --   6.16445983E+01  1.01565090E+01 -9.08259758E-03  6.19207555E+00
  12   12   8      Na   11  --   6.19528894E+01  1.01177267E+01 -1.78783192E-01  6.19047046E+00
  13   13   6      Na   11  --   6.04160422E+01  1.01482669E+01 -1.38380549E-02  6.18079629E+00
  14   14   5      Na   11  --   6.15895192E+01  1.04567459E+01 -3.98710519E-01  6.19206008E+00
  15   15   8      Na   11  --   6.19528894E+01  1.01177267E+01 -1.78783192E-01  6.19047046E+00
  16   16   7      Na   11  --   6.16485318E+01  1.02826586E+01  1.57741204E-01  6.19202309E+00
  17   17   9      Cs   55  --   2.48717050E+02  5.28842971E+01  3.17194653E-01  8.33389693E+00
  18   18   9      Cs   55  --   2.48717050E+02  5.28842971E+01  3.17194653E-01  8.33389693E+00
------------------------------------------------------------------------------------------------
  Sum                            2.00237663E+03  2.65603887E+02  8.07398592E-12  1.23999999E+02
```

critic2 took 8.8 s, reading the grids included, with 16 threads (Intel(R) Xeon(R) Processor).

The basins hold 124.000 of the cell's 124 valence electrons, and fill 296.72 of its 296.72 Å³. An atom's charge is the valence count that the calculation gives it, less the electrons N in its basin. Its radius is that of a sphere of the basin's volume.

| Site | Atoms | Fractional position | Valence | N | Charge (e) | Volume (Å³) | Radius (Å) |
| --- | --- | --- | --- | --- | --- | --- | --- |
| Cs | 2 | 0.673 0.673 0.420 | 9 | 8.334 | +0.666 | 36.86 | 2.06 |
| Na1 | 2 | 0.666 0.666 0.965 | 7 | 6.192 | +0.808 | 9.13 | 1.30 |
| Na2 | 2 | 0.999 0.999 0.896 | 7 | 6.192 | +0.808 | 9.13 | 1.30 |
| Na3 | 2 | 0.995 0.995 0.687 | 7 | 6.181 | +0.819 | 8.95 | 1.29 |
| Na4 | 2 | 0.331 0.331 0.826 | 7 | 6.192 | +0.808 | 9.14 | 1.30 |
| Na5 | 2 | 0.664 0.664 0.756 | 7 | 6.191 | +0.809 | 9.18 | 1.30 |
| O1 | 2 | 0.997 0.997 0.791 | 6 | 7.616 | -1.616 | 23.12 | 1.77 |
| O2 | 2 | 0.667 0.667 0.070 | 6 | 7.616 | -1.616 | 23.06 | 1.77 |
| O3 | 2 | 0.661 0.661 0.652 | 6 | 7.487 | -1.487 | 19.80 | 1.68 |

For an error bar the charges were found again in r²SCAN with lighter settings: 500 eV, a 4×4×1 mesh, a grid of 54×54×320 points and no rVV10.

```
* Integrated atomic properties
# Integrable properties 1 to 4
# Id   cp   ncp   Name  Z   mult     Volume            Pop             Lap          electrons
  1    1    1      O    8   --   1.55565032E+02  9.67251385E+00 -3.37819125E-01  7.61469964E+00
  2    2    2      O    8   --   1.55223880E+02  9.67398965E+00 -1.22273676E+00  7.61477602E+00
  3    3    2      O    8   --   1.55223880E+02  9.67398965E+00 -1.22273676E+00  7.61477602E+00
  4    4    1      O    8   --   1.55565032E+02  9.67251385E+00 -3.37819125E-01  7.61469964E+00
  5    5    3      O    8   --   1.33396094E+02  9.44210728E+00  3.38460769E-01  7.48878112E+00
  6    6    3      O    8   --   1.33396094E+02  9.44210728E+00  3.38460769E-01  7.48878112E+00
  7    7    4      Na   11  --   6.18059221E+01  1.04853248E+01  1.00371319E+00  6.19229843E+00
  8    8    5      Na   11  --   6.18071815E+01  1.02258980E+01  1.98491382E-01  6.19270740E+00
  9    9    6      Na   11  --   6.08226137E+01  1.01336289E+01 -1.47146144E-01  6.18185119E+00
  10   10   7      Na   11  --   6.18547024E+01  1.03116708E+01  9.39607843E-01  6.19266535E+00
  11   11   4      Na   11  --   6.18059221E+01  1.04853248E+01  1.00371319E+00  6.19229843E+00
  12   12   8      Na   11  --   6.21549890E+01  1.03514943E+01 -6.20552322E-01  6.19066509E+00
  13   13   6      Na   11  --   6.08226137E+01  1.01336289E+01 -1.47146144E-01  6.18185119E+00
  14   14   5      Na   11  --   6.18071815E+01  1.02258980E+01  1.98491382E-01  6.19270740E+00
  15   15   8      Na   11  --   6.21549890E+01  1.03514943E+01 -6.20552322E-01  6.19066509E+00
  16   16   7      Na   11  --   6.18547024E+01  1.03116708E+01  9.39607843E-01  6.19266535E+00
  17   17   9      Cs   55  --   2.48557901E+02  5.20298521E+01 -1.52018830E-01  8.33155285E+00
  18   18   9      Cs   55  --   2.48557901E+02  5.20298521E+01 -1.52018830E-01  8.33155285E+00
------------------------------------------------------------------------------------------------
  Sum                            2.00237663E+03  2.64652959E+02 -2.79737344E-12  1.23999994E+02
```

critic2 took 2.6 s, reading the grids included, with 16 threads (Intel(R) Xeon(R) Processor @ 2.80GHz).

Then they were found with those settings in the hybrid HSE06.

```
       N       E                     dE             d eps       ncg     rms          rms(c)
DAV:   1    -0.823299650297E+02   -0.82330E+02   -0.12857E+00  1032   0.767E+00    0.131E+01
DAV:   2    -0.823423731078E+02   -0.12408E-01   -0.67324E-02  1276   0.184E+00    0.113E+01
DAV:   3    -0.823410352812E+02    0.13378E-02   -0.31650E-03   968   0.350E-01    0.935E+00
DAV:   4    -0.823402014791E+02    0.83380E-03   -0.84841E-04   680   0.213E-01    0.720E+00
DAV:   5    -0.823398817409E+02    0.31974E-03   -0.53732E-04   668   0.137E-01    0.553E+00
DAV:   6    -0.823397826142E+02    0.99127E-04   -0.26007E-04   586   0.102E-01    0.426E+00
DAV:   7    -0.823397559004E+02    0.26714E-04   -0.14917E-04   550   0.968E-02    0.327E+00
DAV:   8    -0.823397598412E+02   -0.39408E-05   -0.12084E-04   578   0.675E-02    0.251E+00
DAV:   9    -0.823397749192E+02   -0.15078E-04   -0.76126E-05   554   0.639E-02    0.193E+00
DAV:  10    -0.823397906150E+02   -0.15696E-04   -0.60367E-05   526   0.551E-02    0.148E+00
DAV:  11    -0.823398052254E+02   -0.14610E-04   -0.45546E-05   532   0.406E-02    0.114E+00
DAV:  12    -0.823398167171E+02   -0.11492E-04   -0.28417E-05   520   0.374E-02    0.874E-01
DAV:  13    -0.823398253144E+02   -0.85973E-05   -0.21796E-05   514   0.282E-02    0.670E-01
DAV:  14    -0.823398316224E+02   -0.63080E-05   -0.14653E-05   522   0.265E-02
   1 F= -.82339832E+02 E0= -.82339832E+02  d E =-.139928E-19
```

```
* Integrated atomic properties
# Integrable properties 1 to 4
# Id   cp   ncp   Name  Z   mult     Volume            Pop             Lap          electrons
  1    1    1      O    8   --   1.54970531E+02  9.67143433E+00 -4.47277910E-01  7.61344917E+00
  2    2    2      O    8   --   1.54676650E+02  9.67298298E+00 -1.34765981E+00  7.61381107E+00
  3    3    2      O    8   --   1.54676650E+02  9.67298298E+00 -1.34765980E+00  7.61381108E+00
  4    4    1      O    8   --   1.54970530E+02  9.67143433E+00 -4.47277889E-01  7.61344914E+00
  5    5    3      O    8   --   1.33863249E+02  9.46121223E+00  3.96657017E-01  7.50745272E+00
  6    6    3      O    8   --   1.33863249E+02  9.46121225E+00  3.96657015E-01  7.50745268E+00
  7    7    4      Na   11  --   6.20789003E+01  1.04857669E+01  1.04282222E+00  6.19270431E+00
  8    8    5      Na   11  --   6.20879787E+01  1.02264850E+01  2.86024131E-01  6.19324173E+00
  9    9    6      Na   11  --   6.10531345E+01  1.01348626E+01 -1.34922264E-01  6.18285492E+00
  10   10   7      Na   11  --   6.21330298E+01  1.03121910E+01  9.52205744E-01  6.19309257E+00
  11   11   4      Na   11  --   6.20789003E+01  1.04857669E+01  1.04282227E+00  6.19270431E+00
  12   12   8      Na   11  --   6.24285870E+01  1.03518850E+01 -5.26872947E-01  6.19094590E+00
  13   13   6      Na   11  --   6.10531344E+01  1.01348626E+01 -1.34922274E-01  6.18285489E+00
  14   14   5      Na   11  --   6.20879787E+01  1.02264850E+01  2.86024084E-01  6.19324173E+00
  15   15   8      Na   11  --   6.24285870E+01  1.03518850E+01 -5.26872987E-01  6.19094588E+00
  16   16   7      Na   11  --   6.21330298E+01  1.03121910E+01  9.52205754E-01  6.19309256E+00
  17   17   9      Cs   55  --   2.47896255E+02  5.20097329E+01 -2.20976018E-01  8.31244473E+00
  18   18   9      Cs   55  --   2.47896256E+02  5.20097329E+01 -2.20976337E-01  8.31244478E+00
------------------------------------------------------------------------------------------------
  Sum                            2.00237663E+03  2.64653106E+02  2.73669976E-14  1.23999994E+02
```

The error bar is the root of the sum of the squares of the two changes in each element's mean. It covers the settings and the choice between these two functionals, and not the choice of how to divide space.

| Element | First run (e) | Lighter settings (e) | HSE06 (e) | ± |
| --- | --- | --- | --- | --- |
| Cs | +0.666 | +0.668 | +0.688 | 0.019 |
| Na | +0.810 | +0.810 | +0.809 | 0.001 |
| O | -1.573 | -1.573 | -1.578 | 0.005 |

Hirshfeld's rule divides space otherwise. It shares the density at each point among the atoms in proportion to their free, neutral densities, and usually gives smaller charges. Here it was applied to the smooth valence density of the first run.

```
* Integrated atomic properties
# Integrable properties 1 to 4
# Id   cp   ncp   Name  Z   mult     Volume            Pop             Lap          electrons
  1    1    1      O    8   --   6.99470575E+01  8.55435213E+00 -2.35225775E+00  6.54419576E+00
  2    2    2      O    8   --   6.99669109E+01  8.57105275E+00 -2.34985583E+00  6.54390948E+00
  3    3    2      O    8   --   6.99669109E+01  8.57105275E+00 -2.34985583E+00  6.54390948E+00
  4    4    1      O    8   --   6.99470575E+01  8.55435213E+00 -2.35225775E+00  6.54419576E+00
  5    5    3      O    8   --   7.01184904E+01  8.57302190E+00 -2.23138585E+00  6.58183171E+00
  6    6    3      O    8   --   7.01184904E+01  8.57302190E+00 -2.23138585E+00  6.58183171E+00
  7    7    4      Na   11  --   1.04488465E+02  1.06942882E+01  1.17746651E+00  6.72792198E+00
  8    8    5      Na   11  --   1.04420570E+02  1.09945656E+01  1.16856901E+00  6.72793930E+00
  9    9    6      Na   11  --   1.06168962E+02  1.07388929E+01  1.10488918E+00  6.76471237E+00
  10   10   7      Na   11  --   1.04629680E+02  1.08199964E+01  1.17155806E+00  6.72740044E+00
  11   11   4      Na   11  --   1.04488465E+02  1.06942882E+01  1.17746651E+00  6.72792198E+00
  12   12   8      Na   11  --   1.05642376E+02  1.06577896E+01  1.15338096E+00  6.72826817E+00
  13   13   6      Na   11  --   1.06168962E+02  1.07388929E+01  1.10488918E+00  6.76471237E+00
  14   14   5      Na   11  --   1.04420570E+02  1.09945656E+01  1.16856901E+00  6.72793930E+00
  15   15   8      Na   11  --   1.05642376E+02  1.06577896E+01  1.15338096E+00  6.72826817E+00
  16   16   7      Na   11  --   1.04629680E+02  1.08199964E+01  1.17155806E+00  6.72740044E+00
  17   17   9      Cs   55  --   2.65805803E+02  5.31979840E+01  1.15763571E+00  8.65382049E+00
  18   18   9      Cs   55  --   2.65805803E+02  5.31979840E+01  1.15763571E+00  8.65382049E+00
------------------------------------------------------------------------------------------------
  Sum                            2.00237663E+03  2.65603887E+02  8.48654480E-13  1.23999999E+02
```

critic2 took 57.9 s, reading the grids included, with 16 threads (Intel(R) Xeon(R) Processor).

| Element | Valence | Mean N | Hirshfeld charge (e) | Bader charge (e) |
| --- | --- | --- | --- | --- |
| Cs | 9 | 8.654 | +0.346 | +0.666 |
| Na | 7 | 6.735 | +0.265 | +0.810 |
| O | 6 | 6.557 | -0.557 | -1.573 |

The nominal charges are oxidation states that were assumed with the composition, and not calculated, so they need not be this structure's. Against them the mean Bader charges are Cs +0.67 for +1 (67%), Na +0.81 for +1 (81%) and O -1.57 for -2 (79%).

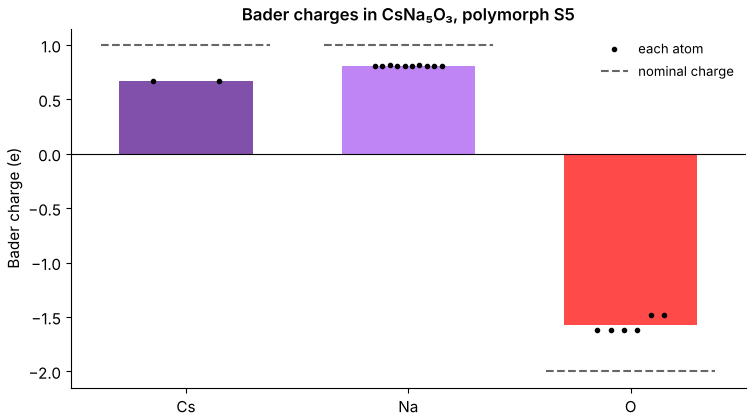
The Bader charge of each atom (dots) and each element's mean (bars), with the assumed nominal charges (dashed).

Neighbours are pairs with no third atom in the sphere that they span, and within 1.2 times either atom's nearest distance, with each distance scaled by the two covalent radii. A contact with under a fifth of the density of the densest one between the same elements is left out, as is one whose line dips twice. Along each pair's straight line the density of all electrons was interpolated, and its least value found. That lies close to the bond critical point of an unbent bond. It is low where closed shells touch, and higher where electrons are shared. Its place divides the distance into two radii.

| Pair | Distance (Å) | In the cell | Least density (e/Å³) | First radius (Å) | Second radius (Å) |
| --- | --- | --- | --- | --- | --- |
| Cs–O3 | 2.768 | 6 | 0.207 | 1.49 | 1.27 |
| Na3–O1 | 2.349 | 2 | 0.158 | 1.03 | 1.32 |
| Na2–O1 | 2.358 | 2 | 0.155 | 1.04 | 1.32 |
| Na4–O2 | 2.359 | 2 | 0.155 | 1.04 | 1.32 |
| Na5–O3 | 2.360 | 2 | 0.152 | 1.04 | 1.32 |
| Na1–O2 | 2.362 | 2 | 0.153 | 1.04 | 1.32 |
| Na2–O2 | 2.380 | 2 | 0.148 | 1.05 | 1.33 |
| Na1–O2 | 2.381 | 2 | 0.148 | 1.05 | 1.33 |
| Na1–O2 | 2.382 | 4 | 0.147 | 1.05 | 1.33 |
| Na4–O1 | 2.382 | 4 | 0.148 | 1.05 | 1.33 |
| Na2–O2 | 2.383 | 4 | 0.147 | 1.05 | 1.33 |
| Na4–O1 | 2.383 | 2 | 0.147 | 1.05 | 1.33 |
| Na5–O1 | 2.383 | 6 | 0.147 | 1.05 | 1.33 |
| Na3–O3 | 2.386 | 4 | 0.144 | 1.05 | 1.34 |
| Na3–O3 | 2.387 | 2 | 0.144 | 1.05 | 1.34 |
| Cs–Na3 | 3.294 | 6 | 0.045 | 1.98 | 1.32 |
| Cs–Cs | 3.897 | 2 | 0.049 | 1.95 | 1.95 |
| Cs–Cs | 3.898 | 4 | 0.049 | 1.95 | 1.95 |
| Cs–Cs | 4.239 | 2 | 0.029 | 2.12 | 2.12 |
| Cs–Cs | 4.317 | 1 | 0.026 | 2.16 | 2.16 |
| Na1–Na2 | 2.737 | 4 | 0.042 | 1.37 | 1.37 |
| Na3–Na5 | 2.738 | 2 | 0.041 | 1.37 | 1.37 |
| Na4–Na5 | 2.741 | 6 | 0.041 | 1.37 | 1.37 |
| Na1–Na2 | 2.742 | 2 | 0.041 | 1.37 | 1.37 |
| Na3–Na5 | 2.743 | 4 | 0.041 | 1.37 | 1.37 |
| Na2–Na4 | 2.747 | 2 | 0.042 | 1.37 | 1.37 |
| Na2–Na4 | 2.749 | 4 | 0.042 | 1.37 | 1.37 |
| Na1–Na1 | 2.750 | 2 | 0.042 | 1.38 | 1.38 |
| Na1–Na1 | 2.753 | 1 | 0.042 | 1.38 | 1.38 |

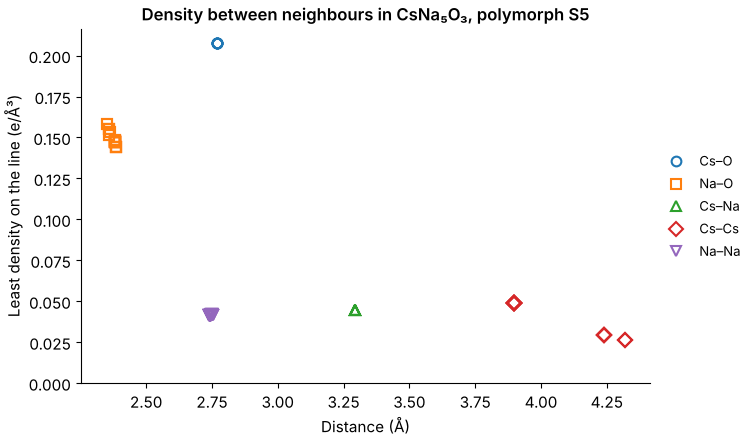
The least electron density on the straight line between each pair of neighbours, against their distance.

This is the density in e/Å³ along the densest contact of each pair of elements, against the share of the way from the first atom to the second.

| Share | Cs–O, 2.77 Å | Na–O, 2.35 Å | Cs–Na, 3.29 Å | Cs–Cs, 3.90 Å | Na–Na, 2.75 Å |
| --- | --- | --- | --- | --- | --- |
| 0.15 | 23.9 | 11 | 11.7 | 5.19 | 7 |
| 0.20 | 6.75 | 4.45 | 3.08 | 1.71 | 2.38 |
| 0.25 | 2.51 | 1.76 | 1.45 | 0.883 | 0.815 |
| 0.30 | 1.39 | 0.719 | 0.821 | 0.443 | 0.296 |
| 0.35 | 0.858 | 0.323 | 0.446 | 0.213 | 0.123 |
| 0.40 | 0.528 | 0.185 | 0.235 | 0.105 | 0.0641 |
| 0.45 | 0.329 | 0.158 | 0.127 | 0.0605 | 0.046 |
| 0.50 | 0.231 | 0.193 | 0.0745 | 0.0488 | 0.042 |
| 0.55 | 0.209 | 0.279 | 0.0517 | 0.0605 | 0.046 |
| 0.60 | 0.258 | 0.431 | 0.0449 | 0.105 | 0.0641 |
| 0.65 | 0.392 | 0.699 | 0.0538 | 0.213 | 0.123 |
| 0.70 | 0.671 | 1.18 | 0.105 | 0.443 | 0.296 |
| 0.75 | 1.24 | 2.01 | 0.297 | 0.883 | 0.815 |
| 0.80 | 2.33 | 3.38 | 1.01 | 1.71 | 2.38 |
| 0.85 | 4.24 | 5.36 | 3.68 | 5.19 | 7 |

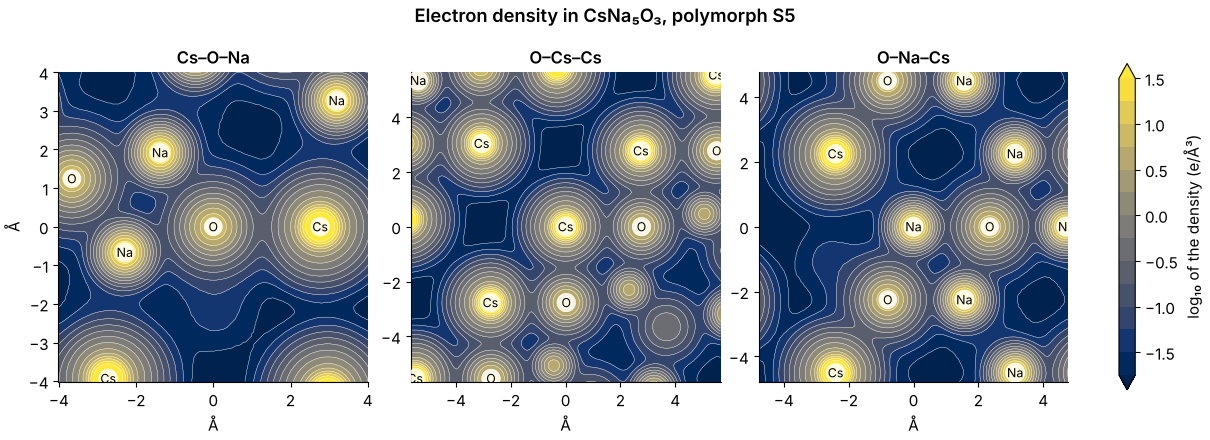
The density of all electrons in planes through Cs–O–Na, O–Cs–Cs and O–Na–Cs, with contours a quarter of a decade apart. Atoms within 0.35 Å of a plane are labelled.

The electron localisation function, ELF, is near 1 where electrons pair, 0.5 in a uniform gas, and near 0 between closed shells. It was found from the smooth valence orbitals on a grid of 24×24×140 points, so it is only qualitative near a nucleus, and means nothing inside the cores. These are its values along the same lines.

| Share | Cs–O | Na–O | Cs–Na | Cs–Cs | Na–Na |
| --- | --- | --- | --- | --- | --- |
| 0.25 | 0.87 | 0.32 | 0.91 | 0.89 | 0.34 |
| 0.30 | 0.88 | 0.26 | 0.89 | 0.81 | 0.19 |
| 0.35 | 0.85 | 0.12 | 0.79 | 0.59 | 0.05 |
| 0.40 | 0.71 | 0.03 | 0.58 | 0.22 | 0.02 |
| 0.45 | 0.41 | 0.03 | 0.24 | 0.05 | 0.01 |
| 0.50 | 0.15 | 0.21 | 0.08 | 0.03 | 0.02 |
| 0.55 | 0.11 | 0.49 | 0.03 | 0.05 | 0.01 |
| 0.60 | 0.24 | 0.69 | 0.01 | 0.22 | 0.01 |
| 0.65 | 0.52 | 0.79 | 0.01 | 0.59 | 0.05 |
| 0.70 | 0.73 | 0.83 | 0.03 | 0.81 | 0.19 |
| 0.75 | 0.82 | 0.84 | 0.20 | 0.89 | 0.34 |

| Pair | Mean ELF where the density is least |
| --- | --- |
| Cs–O | 0.11 |
| Na–O | 0.03 |
| Cs–Na | 0.02 |
| Cs–Cs | 0.02 |
| Na–Na | 0.01 |

Its maxima above 0.6 that lie over 0.45 Å from every nucleus mark bonding pairs, lone pairs, or the closed outer shell of an anion or a cation. One this close to a heavy atom can lie inside its core. In a void with almost no density the function is unreliable. Those over 0.5 Å beyond the nearest atom's covalent radius aren't listed. This is the highest beside each site.

| Nearest site | ELF | Fractional position | Distance (Å) | Next nearest | Its distance (Å) |
| --- | --- | --- | --- | --- | --- |
| Cs | 0.92 | 0.208 0.583 0.571 | 0.89 | O3 | 2.65 |
| O3 | 0.84 | 0.750 0.750 0.657 | 0.61 | Na3 | 1.79 |
| O1 | 0.84 | 0.917 0.958 0.229 | 0.63 | Na3 | 1.96 |
| O2 | 0.84 | 0.250 0.292 0.950 | 0.62 | Na1 | 1.96 |

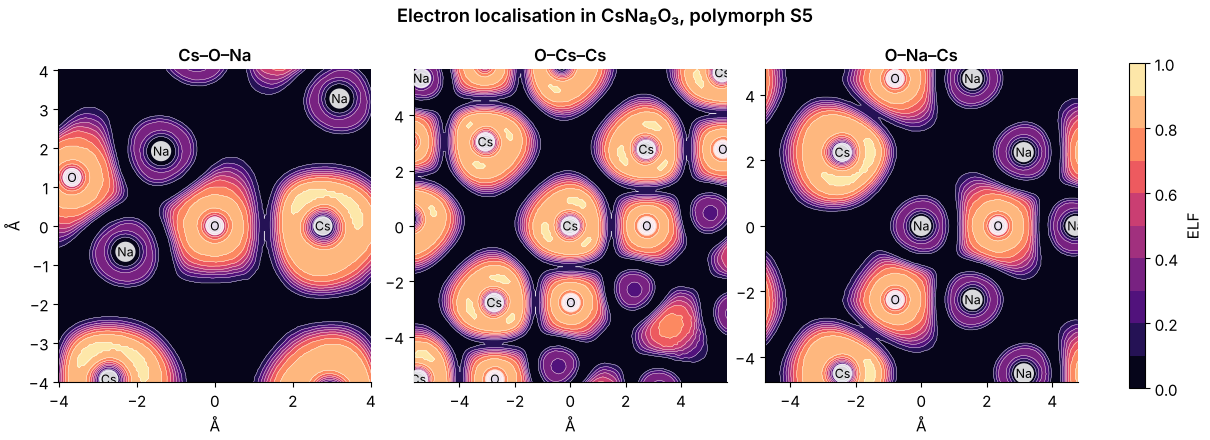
The electron localisation function of the valence electrons in planes through Cs–O–Na, O–Cs–Cs and O–Na–Cs. Atoms within 0.35 Å of a plane are labelled, and values inside their cores mean nothing. Any specks or ragged edges where the density is low are numerical noise.

VASP averages an electron's electrostatic energy in the smooth density over a small sphere round each nucleus. Between atoms of one element, a lower energy tends to bind the core electrons more tightly. It isn't a core level, which also feels exchange and correlation, and the true shape of the atom's own shells inside its sphere. So calculated core levels can split by more or less. These are VASP's values in eV, with the atoms in order of atomic number.

```
 average (electrostatic) potential at core
       1-119.1976       2-119.1951       3-119.1951       4-119.1976       5-119.4050
       6-119.4050       7 -50.4886       8 -50.4893       9 -50.4934      10 -50.4922
      11 -50.4886      12 -50.5435      13 -50.4934      14 -50.4893      15 -50.5435
      16 -50.4922      17 -76.6466      18 -76.6466
```

| Site | Energy at the core (eV) | Below the element's mean (eV) | Madelung potential of the Bader charges (V) | Of the nominal charges (V) |
| --- | --- | --- | --- | --- |
| Cs | -76.647 | 0.00 | -3.14 | -3.41 |
| Na1 | -50.489 | -0.01 | -9.98 | -13.33 |
| Na2 | -50.489 | -0.01 | -9.98 | -13.33 |
| Na3 | -50.493 | -0.01 | -10.11 | -12.95 |
| Na4 | -50.492 | -0.01 | -9.98 | -13.33 |
| Na5 | -50.544 | +0.04 | -9.94 | -13.29 |
| O1 | -119.198 | -0.07 | +14.71 | +17.23 |
| O2 | -119.195 | -0.07 | +14.69 | +17.20 |
| O3 | -119.405 | +0.14 | +13.37 | +18.21 |

The Madelung potentials are Ewald sums over point charges at the other nuclei. A higher one binds electrons more tightly, but it leaves out the atom's own charge and the shapes of its neighbours, so it need not follow small shifts. Their energy, E = ½ Σ qV, is -6.11 eV per atom with the Bader charges and -9.72 with the nominal ones.

## Vibrations at the zone centre, in DFT: polymorph S5 of CsNa5O3

The state of this polymorph that was run is S13.

### The relaxed cell

Frequencies are curvatures of the energy at its minimum, and a low one moves a lot with a small error in the structure. So the cell and the atoms were relaxed again with the settings that give the forces: r²SCAN+rVV10 in our DFT code, with projector-augmented waves up to 500 eV and a mesh of 7×7×1 k-points through Γ. All the runs here are without spin polarisation or spin–orbit coupling. Our DFT code's steps follow, between which the energy can also shift slightly as the basis follows the cell. The aim was forces under 0.004 eV/Å and stresses under 0.01 GPa.

| Step | Energy above the lowest (meV/atom) | Largest force component (eV/Å) | Pressure (GPa) |
| --- | --- | --- | --- |
| 1 | 0.126 | 0.0339 | 0.266 |
| 2 | 0.064 | 0.0152 | 0.211 |
| 3 | 0.001 | 0.0099 | -0.030 |
| 4 | 0.000 | 0.0020 | 0.001 |

The volume went from 16.469 to 16.561 Å³ per atom. The total energy at rest is -1648.1757 eV per atom, which compares only with runs of the same build and settings. The space group is P-3m1 and the point group -3m. The gap on this mesh is 2.00 eV. The primitive cell that it returned, averaged over that symmetry, has these vectors, as rows in Å. They fix the Cartesian axes x, y and z of every tensor below:

```
 3.3808  -1.9519   0.0083
 3.3808   1.9519   0.0083
-0.0556   0.0000  22.5869
```

The conventional cell, to whose axes a, b and c the modes' labels refer, is:

```
 3.3808  -1.9519   0.0083
 0.0000   3.9038   0.0000
-0.0556   0.0000  22.5869
```

| Atom | Fractional coordinates in the primitive cell |
| --- | --- |
| O1 | 0.83333 0.83333 0.65159 |
| O2 | 0.16667 0.16667 0.93039 |
| O3 | 0.50000 0.50000 0.79118 |
| O4 | 0.83333 0.83333 0.06961 |
| O5 | 0.16667 0.16667 0.34841 |
| O6 | 0.50000 0.50000 0.20882 |
| Na1 | 0.83333 0.83333 0.96503 |
| Na2 | 0.50000 0.50000 0.89575 |
| Na3 | 0.16667 0.16667 0.82582 |
| Na4 | 0.83333 0.83333 0.75640 |
| Na5 | 0.50000 0.50000 0.68693 |
| Na6 | 0.50000 0.50000 0.31307 |
| Na7 | 0.16667 0.16667 0.24360 |
| Na8 | 0.83333 0.83333 0.17418 |
| Na9 | 0.50000 0.50000 0.10425 |
| Na10 | 0.16667 0.16667 0.03497 |
| Cs1 | 0.16667 0.16667 0.58048 |
| Cs2 | 0.83333 0.83333 0.41952 |

### Displaced cells and force constants

Each atom that symmetry doesn't relate to an earlier one was moved by 0.015 Å, in as many directions as its site's symmetry needs, and in both senses unless symmetry turns one into the other. That takes 18 cells, where there would be 108 without symmetry. Our DFT code returned these energies in eV (at zero smearing) and forces along x, y and z in eV/Å, with the shifts in Å:

```
at rest; energy -29667.162167
O1 0.00000 0.00000 -0.00048
O2 0.00000 0.00000 0.00010
O3 0.00000 0.00000 -0.00016
O4 0.00000 0.00000 -0.00010
O5 0.00000 0.00000 0.00048
O6 0.00000 0.00000 0.00016
Na1 0.00000 0.00000 -0.00005
Na2 0.00000 0.00000 0.00003
Na3 0.00000 0.00000 -0.00028
Na4 0.00000 0.00000 -0.00053
Na5 -0.00001 0.00000 0.00205
Na6 0.00001 0.00000 -0.00205
Na7 0.00000 0.00000 0.00053
Na8 0.00000 0.00000 0.00028
Na9 0.00000 0.00000 -0.00003
Na10 0.00000 0.00000 0.00005
Cs1 0.00000 0.00000 -0.00131
Cs2 0.00000 0.00000 0.00131

O1 moved by 0.00218 -0.00128 0.01479; energy -29667.161283
O1 -0.00587 0.00357 -0.11801
O2 -0.00002 0.00000 0.01013
O3 0.00011 -0.00008 0.00857
O4 -0.00002 0.00000 0.00988
O5 -0.00004 0.00001 0.00939
O6 -0.00003 0.00000 0.01021
Na1 0.00001 0.00000 -0.00506
Na2 0.00002 0.00000 -0.00514
Na3 -0.00002 0.00002 -0.00559
Na4 0.00055 -0.00035 0.02142
Na5 0.00351 -0.00210 0.03878
Na6 0.00002 0.00000 -0.00690
Na7 0.00001 0.00000 -0.00476
Na8 0.00001 0.00000 -0.00473
Na9 0.00001 0.00000 -0.00503
Na10 0.00001 0.00000 -0.00494
Cs1 0.00170 -0.00105 0.05520
Cs2 0.00004 -0.00002 -0.00342

O1 moved by -0.00218 0.00128 -0.01479; energy -29667.161301
O1 0.00592 -0.00356 0.11618
O2 0.00002 0.00000 -0.00996
O3 -0.00011 0.00007 -0.00891
O4 0.00002 0.00000 -0.01011
O5 0.00004 -0.00001 -0.00849
O6 0.00002 0.00000 -0.00994
Na1 -0.00001 0.00000 0.00497
Na2 -0.00001 0.00000 0.00522
Na3 0.00002 -0.00002 0.00503
Na4 -0.00057 0.00036 -0.02046
Na5 -0.00330 0.00193 -0.03465
Na6 -0.00001 0.00000 0.00283
Na7 -0.00002 0.00000 0.00585
Na8 -0.00001 0.00000 0.00531
Na9 -0.00002 0.00000 0.00498
Na10 -0.00001 0.00000 0.00506
Cs1 -0.00193 0.00121 -0.05900
Cs2 -0.00005 0.00002 0.00608

O2 moved by 0.00218 -0.00128 0.01479; energy -29667.161265
O1 -0.00002 0.00000 0.00958
O2 -0.00838 0.00501 -0.12037
O3 0.00012 -0.00008 0.00983
O4 0.00012 -0.00009 0.00981
O5 -0.00003 0.00000 0.01046
O6 -0.00003 0.00000 0.01133
Na1 0.00357 -0.00214 0.03593
Na2 0.00336 -0.00197 0.03585
Na3 0.00063 -0.00039 0.01909
Na4 -0.00001 0.00002 -0.00666
Na5 0.00001 0.00000 -0.00360
Na6 0.00002 0.00000 -0.00749
Na7 0.00001 0.00000 -0.00532
Na8 0.00001 0.00000 -0.00547
Na9 -0.00002 0.00002 -0.00586
Na10 0.00060 -0.00037 0.02149
Cs1 0.00001 0.00000 -0.00563
Cs2 0.00001 0.00000 -0.00297

O2 moved by -0.00218 0.00128 -0.01479; energy -29667.161262
O1 0.00003 0.00000 -0.01051
O2 0.00837 -0.00501 0.12058
O3 -0.00013 0.00009 -0.01013
O4 -0.00012 0.00008 -0.01002
O5 0.00002 0.00000 -0.00953
O6 0.00002 0.00000 -0.01102
Na1 -0.00336 0.00197 -0.03588
Na2 -0.00357 0.00214 -0.03595
Na3 -0.00060 0.00038 -0.02174
Na4 0.00002 -0.00002 0.00560
Na5 -0.00002 0.00000 0.00769
Na6 -0.00001 0.00000 0.00340
Na7 -0.00002 0.00000 0.00639
Na8 -0.00002 0.00000 0.00603
Na9 0.00002 -0.00002 0.00579
Na10 -0.00063 0.00039 -0.01930
Cs1 -0.00001 0.00000 0.00299
Cs2 -0.00001 0.00000 0.00561

O3 moved by 0.00218 -0.00128 0.01479; energy -29667.161253
O1 0.00011 -0.00007 0.00828
O2 0.00013 -0.00009 0.01007
O3 -0.00834 0.00499 -0.12180
O4 -0.00003 0.00000 0.01108
O5 -0.00003 0.00000 0.01054
O6 -0.00003 0.00000 0.01136
Na1 -0.00002 0.00002 -0.00592
Na2 0.00060 -0.00037 0.02149
Na3 0.00358 -0.00214 0.03575
Na4 0.00333 -0.00195 0.03512
Na5 0.00061 -0.00039 0.02265
Na6 0.00002 0.00000 -0.00752
Na7 0.00001 0.00000 -0.00535
Na8 0.00001 0.00000 -0.00531
Na9 0.00001 0.00000 -0.00561
Na10 0.00002 0.00000 -0.00571
Cs1 0.00001 0.00000 -0.00611
Cs2 0.00001 0.00000 -0.00301

O3 moved by -0.00218 0.00128 -0.01479; energy -29667.161257
O1 -0.00011 0.00008 -0.00919
O2 -0.00012 0.00008 -0.00988
O3 0.00834 -0.00499 0.12156
O4 0.00002 0.00000 -0.01128
O5 0.00002 0.00000 -0.00961
O6 0.00003 0.00000 -0.01105
Na1 0.00002 -0.00002 0.00580
Na2 -0.00063 0.00039 -0.01935
Na3 -0.00335 0.00197 -0.03616
Na4 -0.00355 0.00212 -0.03635
Na5 -0.00058 0.00036 -0.02071
Na6 -0.00001 0.00000 0.00344
Na7 -0.00002 0.00000 0.00642
Na8 -0.00002 0.00000 0.00587
Na9 -0.00002 0.00000 0.00555
Na10 -0.00001 0.00000 0.00582
Cs1 -0.00001 0.00000 0.00347
Cs2 -0.00001 0.00000 0.00566

Na1 moved by 0.00218 -0.00128 0.01479; energy -29667.161608
O1 0.00002 0.00000 -0.00547
O2 0.00336 -0.00196 0.03593
O3 -0.00002 0.00002 -0.00600
O4 0.00060 -0.00038 0.02135
O5 0.00001 0.00000 -0.00452
O6 0.00002 0.00000 -0.00560
Na1 -0.00759 0.00446 -0.07429
Na2 0.00178 -0.00104 0.00653
Na3 0.00008 -0.00005 0.00470
Na4 -0.00001 0.00000 0.00244
Na5 -0.00001 0.00000 0.00480
Na6 0.00000 0.00000 0.00067
Na7 -0.00001 0.00000 0.00349
Na8 -0.00001 0.00000 0.00348
Na9 0.00008 -0.00006 0.00500
Na10 0.00172 -0.00099 0.00322
Cs1 0.00000 0.00000 0.00082
Cs2 -0.00001 0.00000 0.00346

Na1 moved by -0.00218 0.00128 -0.01479; energy -29667.161620
O1 -0.00001 0.00000 0.00455
O2 -0.00358 0.00214 -0.03589
O3 0.00002 -0.00002 0.00571
O4 -0.00063 0.00039 -0.01945
O5 -0.00002 0.00000 0.00549
O6 -0.00002 0.00000 0.00593
Na1 0.00785 -0.00466 0.07206
Na2 -0.00186 0.00108 -0.00621
Na3 -0.00009 0.00006 -0.00531
Na4 0.00002 0.00000 -0.00353
Na5 0.00000 0.00000 -0.00072
Na6 0.00001 0.00000 -0.00477
Na7 0.00000 0.00000 -0.00243
Na8 0.00001 0.00000 -0.00291
Na9 -0.00009 0.00005 -0.00499
Na10 -0.00164 0.00096 -0.00323
Cs1 0.00001 0.00000 -0.00347
Cs2 0.00000 0.00000 -0.00083

Na2 moved by 0.00218 -0.00128 0.01479; energy -29667.161620
O1 0.00002 0.00000 -0.00566
O2 0.00358 -0.00214 0.03609
O3 0.00063 -0.00039 0.01921
O4 -0.00002 0.00002 -0.00594
O5 0.00001 0.00000 -0.00454
O6 0.00001 0.00000 -0.00544
Na1 0.00186 -0.00108 0.00619
Na2 -0.00785 0.00466 -0.07212
Na3 0.00164 -0.00096 0.00300
Na4 0.00008 -0.00005 0.00457
Na5 -0.00001 0.00000 0.00520
Na6 0.00000 0.00000 0.00068
Na7 -0.00001 0.00000 0.00347
Na8 -0.00001 0.00000 0.00310
Na9 -0.00002 0.00000 0.00282
Na10 0.00009 -0.00006 0.00507
Cs1 0.00000 0.00000 0.00085
Cs2 -0.00001 0.00000 0.00347

Na2 moved by -0.00218 0.00128 -0.01479; energy -29667.161608
O1 -0.00001 0.00000 0.00470
O2 -0.00336 0.00197 -0.03572
O3 -0.00060 0.00037 -0.02163
O4 0.00002 -0.00002 0.00571
O5 -0.00002 0.00000 0.00546
O6 -0.00001 0.00000 0.00572
Na1 -0.00178 0.00104 -0.00655
Na2 0.00759 -0.00447 0.07432
Na3 -0.00172 0.00099 -0.00345
Na4 -0.00008 0.00006 -0.00571
Na5 0.00000 0.00000 -0.00112
Na6 0.00001 0.00000 -0.00476
Na7 0.00000 0.00000 -0.00238
Na8 0.00001 0.00000 -0.00252
Na9 0.00001 0.00000 -0.00286
Na10 -0.00008 0.00006 -0.00492
Cs1 0.00001 0.00000 -0.00347
Cs2 0.00000 0.00000 -0.00082

Na3 moved by 0.00218 -0.00128 0.01479; energy -29667.161605
O1 -0.00001 0.00002 -0.00577
O2 0.00060 -0.00037 0.02157
O3 0.00335 -0.00197 0.03572
O4 0.00002 0.00000 -0.00584
O5 0.00001 0.00000 -0.00454
O6 0.00001 0.00000 -0.00542
Na1 0.00009 -0.00006 0.00498
Na2 0.00172 -0.00099 0.00320
Na3 -0.00759 0.00446 -0.07457
Na4 0.00177 -0.00104 0.00608
Na5 0.00008 -0.00006 0.00701
Na6 0.00000 0.00000 0.00068
Na7 -0.00001 0.00000 0.00346
Na8 -0.00001 0.00000 0.00306
Na9 -0.00001 0.00000 0.00278
Na10 -0.00001 0.00000 0.00326
Cs1 0.00000 0.00000 0.00086
Cs2 -0.00001 0.00000 0.00347

Na3 moved by -0.00218 0.00128 -0.01479; energy -29667.161623
O1 0.00002 -0.00002 0.00485
O2 -0.00063 0.00039 -0.01926
O3 -0.00357 0.00214 -0.03619
O4 -0.00002 0.00000 0.00566
O5 -0.00002 0.00000 0.00551
O6 -0.00001 0.00000 0.00576
Na1 -0.00008 0.00005 -0.00502
Na2 -0.00164 0.00096 -0.00326
Na3 0.00784 -0.00466 0.07188
Na4 -0.00185 0.00108 -0.00690
Na5 -0.00009 0.00006 -0.00297
Na6 0.00001 0.00000 -0.00478
Na7 0.00000 0.00000 -0.00241
Na8 0.00001 0.00000 -0.00251
Na9 0.00000 0.00000 -0.00285
Na10 0.00001 0.00000 -0.00314
Cs1 0.00001 0.00000 -0.00351
Cs2 0.00000 0.00000 -0.00084

Na4 moved by 0.00218 -0.00128 0.01479; energy -29667.161623
O1 0.00058 -0.00036 0.01944
O2 -0.00002 0.00002 -0.00604
O3 0.00355 -0.00213 0.03566
O4 0.00001 0.00000 -0.00597
O5 0.00001 0.00000 -0.00484
O6 0.00001 0.00000 -0.00574
Na1 -0.00001 0.00000 0.00294
Na2 0.00009 -0.00006 0.00519
Na3 0.00186 -0.00107 0.00608
Na4 -0.00773 0.00459 -0.07119
Na5 0.00165 -0.00097 0.00462
Na6 0.00000 0.00000 0.00084
Na7 -0.00001 0.00000 0.00363
Na8 -0.00001 0.00000 0.00322
Na9 -0.00001 0.00000 0.00290
Na10 -0.00001 0.00000 0.00302
Cs1 0.00003 -0.00002 0.00267
Cs2 -0.00001 0.00000 0.00356

Na4 moved by -0.00218 0.00128 -0.01479; energy -29667.161629
O1 -0.00054 0.00035 -0.02245
O2 0.00002 -0.00002 0.00623
O3 -0.00333 0.00195 -0.03581
O4 -0.00001 0.00000 0.00574
O5 -0.00002 0.00000 0.00577
O6 -0.00001 0.00000 0.00603
Na1 0.00001 0.00000 -0.00303
Na2 -0.00008 0.00006 -0.00509
Na3 -0.00177 0.00104 -0.00690
Na4 0.00747 -0.00439 0.07216
Na5 -0.00174 0.00100 -0.00040
Na6 0.00001 0.00000 -0.00492
Na7 0.00000 0.00000 -0.00255
Na8 0.00001 0.00000 -0.00265
Na9 0.00000 0.00000 -0.00295
Na10 0.00001 0.00000 -0.00290
Cs1 -0.00003 0.00002 -0.00536
Cs2 0.00000 0.00000 -0.00092

Na5 moved by 0.00218 -0.00128 0.01479; energy -29667.161586
O1 0.00330 -0.00193 0.03618
O2 0.00002 0.00000 -0.00554
O3 0.00058 -0.00037 0.02261
O4 0.00001 0.00000 -0.00554
O5 0.00001 0.00000 -0.00439
O6 0.00001 0.00000 -0.00532
Na1 -0.00001 0.00000 0.00270
Na2 0.00000 0.00000 0.00320
Na3 0.00009 -0.00006 0.00475
Na4 0.00174 -0.00100 0.00192
Na5 -0.00650 0.00384 -0.07957
Na6 0.00000 0.00000 0.00062
Na7 -0.00001 0.00000 0.00341
Na8 -0.00001 0.00000 0.00301
Na9 -0.00001 0.00000 0.00269
Na10 0.00000 0.00000 0.00277
Cs1 0.00080 -0.00048 0.01308
Cs2 -0.00001 0.00000 0.00343

Na5 moved by -0.00218 0.00128 -0.01479; energy -29667.161535
O1 -0.00351 0.00211 -0.03726
O2 -0.00001 0.00000 0.00575
O3 -0.00061 0.00038 -0.02076
O4 -0.00001 0.00000 0.00535
O5 -0.00001 0.00000 0.00534
O6 -0.00001 0.00000 0.00564
Na1 0.00001 0.00000 -0.00281
Na2 0.00001 0.00000 -0.00312
Na3 -0.00008 0.00006 -0.00523
Na4 -0.00166 0.00097 -0.00310
Na5 0.00671 -0.00402 0.08169
Na6 0.00001 0.00000 -0.00471
Na7 0.00000 0.00000 -0.00235
Na8 0.00001 0.00000 -0.00245
Na9 0.00000 0.00000 -0.00276
Na10 0.00001 0.00000 -0.00267
Cs1 -0.00084 0.00050 -0.01575
Cs2 0.00000 0.00000 -0.00080

Cs1 moved by 0.00218 -0.00128 0.01479; energy -29667.161565
O1 0.00194 -0.00121 0.05716
O2 0.00001 0.00000 -0.00421
O3 0.00001 0.00000 -0.00494
O4 0.00001 0.00000 -0.00439
O5 0.00004 -0.00002 -0.00427
O6 0.00001 0.00000 -0.00418
Na1 -0.00001 0.00000 0.00209
Na2 0.00000 0.00000 0.00219
Na3 -0.00001 0.00000 0.00191
Na4 0.00003 -0.00002 0.00349
Na5 0.00084 -0.00051 0.01643
Na6 0.00000 0.00000 0.00007
Na7 -0.00001 0.00000 0.00278
Na8 -0.00001 0.00000 0.00244
Na9 -0.00001 0.00000 0.00212
Na10 0.00000 0.00000 0.00220
Cs1 -0.00289 0.00179 -0.07966
Cs2 0.00004 -0.00003 0.00880

Cs1 moved by -0.00218 0.00128 -0.01479; energy -29667.161608
O1 -0.00169 0.00105 -0.05704
O2 -0.00001 0.00000 0.00441
O3 -0.00001 0.00000 0.00463
O4 -0.00001 0.00000 0.00419
O5 -0.00005 0.00002 0.00524
O6 -0.00001 0.00000 0.00449
Na1 0.00000 0.00000 -0.00220
Na2 0.00001 0.00000 -0.00213
Na3 0.00001 0.00000 -0.00247
Na4 -0.00003 0.00002 -0.00454
Na5 -0.00080 0.00048 -0.01241
Na6 0.00001 0.00000 -0.00416
Na7 0.00000 0.00000 -0.00170
Na8 0.00000 0.00000 -0.00187
Na9 0.00000 0.00000 -0.00218
Na10 0.00001 0.00000 -0.00209
Cs1 0.00261 -0.00161 0.07623
Cs2 -0.00005 0.00004 -0.00640
```

The force constants are Φ(iα, jβ) = −ΔF(jβ)/Δu(iα), with the forces at rest taken off. In the first cell the force on O1 changes by -0.11701 eV/Å along its shift, so its spring that way is 0.11701/0.015 = 7.801 eV/Å² from this one sense. The two senses are averaged, and symmetry supplies the other atoms.

An exact Φ is symmetric, and each row sums to zero over the atoms, since moving the whole crystal costs nothing. The raw one is asymmetric by 2.6e-05 eV/Å² in root mean square and 0.00019 at most, and its sums miss zero by up to 0.00058. Both faults were taken out. That repair, weighted by the masses and applied to a mode's eigenvector, measures the mode's noise, which is taken as no less than the root-mean-square asymmetry divided by the mode's mean mass, weighted by the squared displacements. For the lowest mode its size is 1.81e-06 eV/Å²/amu, which is worth 521.47 × √1.81e-06 = 0.7 cm⁻¹. A mode whose frequency is under its own noise can't be told from zero.

Each site's own block of Φ gives the springs that hold it when all other atoms stand still, and the frequencies at which it would rattle alone:

| Site | Atoms | Principal springs (eV/Å²) | Lone frequencies (cm⁻¹) |
| --- | --- | --- | --- |
| O1 | 2 | 2.79 2.79 7.92 | 218 218 367 |
| O2 | 2 | 3.92 3.92 8.15 | 258 258 372 |
| O3 | 2 | 3.91 3.91 8.23 | 258 258 374 |
| Na1 | 2 | 3.57 3.57 4.95 | 205 205 242 |
| Na2 | 2 | 3.57 3.57 4.95 | 206 206 242 |
| Na3 | 2 | 3.57 3.57 4.95 | 205 205 242 |
| Na4 | 2 | 3.51 3.51 4.85 | 204 204 239 |
| Na5 | 2 | 3.07 3.07 5.45 | 191 191 254 |
| Cs1 | 2 | 1.33 1.33 5.27 | 52 52 104 |

### The modes

Dividing Φ by the square roots of the two masses gives the dynamical matrix, whose eigenvalues are the squared frequencies. Three are the crystal's rigid translations, which leaves 51 optical modes. The matrix was first split by the point group's representations, so that each mode has a label however close two frequencies lie. By symmetry the optical modes are 9A1g + 9Eg, allowed in Raman spectra alone; 8A2u + 8Eu, allowed in infrared spectra alone.

For the highest mode the eigenvalue is 0.7319 eV/Å²/amu, and 521.47 × √0.7319 = 446.1 cm⁻¹. These are transverse frequencies, without the field of a long polar wave. The number of atoms that take part is the inverse of the sum of the squares of their shares of the kinetic energy.

| Mode | cm⁻¹ | THz | Symmetry | Allowed in | Atoms taking part | Kinetic energy and motion |
| --- | --- | --- | --- | --- | --- | --- |
| 1 | 25.3 | 0.76 | Eg | Raman | 3.6 | Cs 74%, Na 17% |
| 2 | 45.7 | 1.37 | A1g | Raman | 4.2 | Cs 68%, Na 21% |
| 3 | 46.2 | 1.39 | Eu | infrared | 7.7 | Cs 44%, Na 42% |
| 4 | 73.1 | 2.19 | Eg | Raman | 12.4 | Na 59%, Cs 21%, O 20% |
| 5 | 77.6 | 2.33 | A2u | infrared | 8.2 | Na 44%, Cs 40%, O 16% |
| 6 | 102.4 | 3.07 | Eu | infrared | 14.3 | Na 68%, O 24% |
| 7 | 125.1 | 3.75 | A1g | Raman | 11.4 | Na 59%, Cs 23%, O 18% |
| 8 | 130.8 | 3.92 | Eg | Raman | 10.8 | Na 69%, O 27% |
| 9 | 155.8 | 4.67 | Eu | infrared | 8.9 | Na 65%, O 32% |
| 10 | 164.3 | 4.92 | Eg | Raman | 14.9 | Na 66%, O 33% |
| 11 | 168.8 | 5.06 | A2u | infrared | 11.0 | Na 71%, O 19% |
| 12 | 209.9 | 6.29 | A1g | Raman | 10.7 | Na 80% |
| 13 | 216.9 | 6.50 | Eu | infrared | 7.3 | Na 97% |
| 14 | 228.1 | 6.84 | Eg | Raman | 6.8 | Na 95% |
| 15 | 237.4 | 7.12 | Eu | infrared | 7.1 | Na 97% |
| 16 | 240.8 | 7.22 | A2u | infrared | 6.1 | Na 88% |
| 17 | 243.0 | 7.29 | Eg | Raman | 6.3 | Na 99% |
| 18 | 245.0 | 7.34 | A1g | Raman | 7.2 | Na 95% |
| 19 | 247.2 | 7.41 | A1g | Raman | 6.1 | Na 100% |
| 20 | 248.5 | 7.45 | A2u | infrared | 7.9 | Na 99% |
| 21 | 250.6 | 7.51 | A1g | Raman | 6.8 | Na 100% |
| 22 | 253.8 | 7.61 | A2u | infrared | 6.3 | Na 100% |
| 23 | 255.6 | 7.66 | Eg | Raman | 4.0 | O 59%, Na 41%; stretches Na–O |
| 24 | 256.0 | 7.67 | Eu | infrared | 4.0 | O 59%, Na 41%; stretches Na–O |
| 25 | 292.0 | 8.75 | Eg | Raman | 7.1 | O 73%, Na 27%; stretches Na–O |
| 26 | 292.4 | 8.77 | Eu | infrared | 4.6 | O 73%, Na 27%; stretches Na–O |
| 27 | 293.3 | 8.79 | Eg | Raman | 6.9 | O 74%, Na 26%; stretches Na–O |
| 28 | 294.1 | 8.82 | Eu | infrared | 4.6 | O 74%, Na 26%; stretches Na–O |
| 29 | 324.9 | 9.74 | A2u | infrared | 9.4 | O 74%, Na 26%; stretches Na–O |
| 30 | 390.5 | 11.71 | A1g | Raman | 6.5 | O 95%; stretches Na–O |
| 31 | 401.7 | 12.04 | A2u | infrared | 4.8 | O 89%; stretches Na–O |
| 32 | 414.1 | 12.41 | A1g | Raman | 5.7 | O 82%, Na 17%; stretches Na–O |
| 33 | 434.2 | 13.02 | A2u | infrared | 6.0 | O 77%, Na 22%; stretches Na–O |
| 34 | 446.1 | 13.37 | A1g | Raman | 6.3 | O 75%, Na 24%; stretches Na–O |

The eigenvectors of the lowest and highest modes follow, weighted by mass and of unit length, with one partner of any degenerate set:

| Atom | 25 cm⁻¹ (Eg) | 46 cm⁻¹ (A1g) | 46 cm⁻¹ (Eu) | 434 cm⁻¹ (A2u) | 446 cm⁻¹ (A1g) |
| --- | --- | --- | --- | --- | --- |
| O1 | 0.033 -0.174 0.000 | 0.000 0.000 0.191 | 0.005 0.046 0.000 | 0.001 0.000 -0.284 | -0.001 0.000 0.234 |
| O2 | 0.008 -0.040 0.000 | 0.000 0.000 0.047 | -0.024 -0.235 0.000 | -0.001 0.000 0.514 | -0.001 0.000 0.244 |
| O3 | 0.022 -0.114 0.000 | 0.000 0.000 0.133 | -0.013 -0.126 0.000 | 0.001 0.000 -0.206 | -0.001 0.000 0.513 |
| O4 | -0.008 0.040 0.000 | 0.000 0.000 -0.047 | -0.024 -0.235 0.000 | -0.001 0.000 0.514 | 0.001 0.000 -0.244 |
| O5 | -0.033 0.174 0.000 | 0.000 0.000 -0.191 | 0.005 0.046 0.000 | 0.001 0.000 -0.284 | 0.001 0.000 -0.234 |
| O6 | -0.022 0.114 0.000 | 0.000 0.000 -0.133 | -0.013 -0.126 0.000 | 0.001 0.000 -0.206 | 0.001 0.000 -0.513 |
| Na1 | 0.005 -0.028 0.000 | 0.000 0.000 0.017 | -0.030 -0.295 0.000 | 0.001 0.000 -0.248 | 0.000 0.000 -0.023 |
| Na2 | 0.013 -0.068 0.000 | 0.000 0.000 0.096 | -0.027 -0.265 0.000 | 0.000 0.000 -0.105 | 0.000 0.000 -0.160 |
| Na3 | 0.023 -0.120 0.000 | 0.000 0.000 0.126 | -0.019 -0.188 0.000 | 0.000 0.000 -0.029 | 0.000 0.000 -0.185 |
| Na4 | 0.029 -0.154 0.000 | 0.000 0.000 0.189 | -0.012 -0.114 0.000 | 0.000 0.000 0.130 | 0.000 0.000 -0.183 |
| Na5 | 0.037 -0.195 0.000 | -0.001 0.000 0.211 | 0.001 0.007 0.000 | 0.000 0.000 0.145 | 0.000 0.000 -0.168 |
| Na6 | -0.037 0.195 0.000 | 0.001 0.000 -0.211 | 0.001 0.007 0.000 | 0.000 0.000 0.145 | 0.000 0.000 0.168 |
| Na7 | -0.029 0.154 0.000 | 0.000 0.000 -0.189 | -0.012 -0.114 0.000 | 0.000 0.000 0.130 | 0.000 0.000 0.183 |
| Na8 | -0.023 0.120 0.000 | 0.000 0.000 -0.126 | -0.019 -0.188 0.000 | 0.000 0.000 -0.029 | 0.000 0.000 0.185 |
| Na9 | -0.013 0.068 0.000 | 0.000 0.000 -0.096 | -0.027 -0.265 0.000 | 0.000 0.000 -0.105 | 0.000 0.000 0.160 |
| Na10 | -0.005 0.028 0.000 | 0.000 0.000 -0.017 | -0.030 -0.295 0.000 | 0.001 0.000 -0.248 | 0.000 0.000 0.023 |
| Cs1 | 0.113 -0.597 0.000 | -0.001 0.000 0.581 | 0.048 0.465 0.000 | 0.000 0.000 0.036 | 0.000 0.000 -0.026 |
| Cs2 | -0.113 0.597 0.000 | 0.001 0.000 -0.581 | 0.048 0.465 0.000 | 0.000 0.000 0.036 | 0.000 0.000 0.026 |

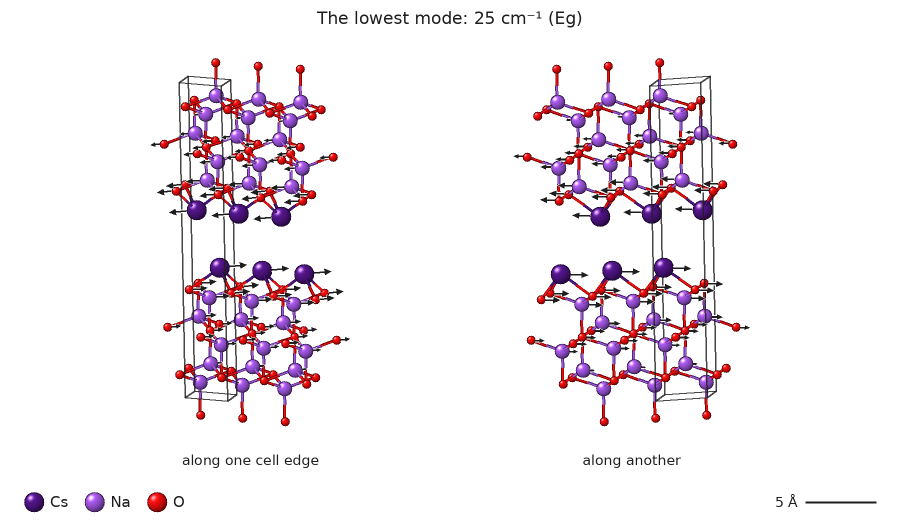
The lowest mode of polymorph S5 of CsNa5O3, at 25 cm⁻¹ (Eg). Its kinetic energy and motion: Cs 74%, Na 17%. One of its partners is drawn. The arrows give the atoms' displacements, much enlarged and seen along two edges of the cell. Those under 15% of the largest are left out.

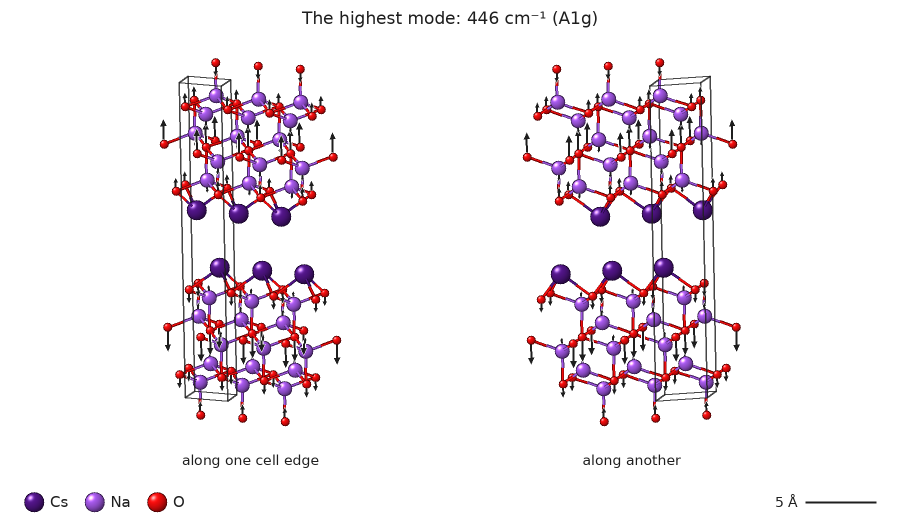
The highest mode of polymorph S5 of CsNa5O3, at 446 cm⁻¹ (A1g). Its kinetic energy and motion: O 75%, Na 24%; stretches Na–O. The arrows give the atoms' displacements, much enlarged and seen along two edges of the cell. Those under 15% of the largest are left out.

### Convergence and error bars

To test the settings, a mode was frozen in, by 0.03 Å for the atom that moves most, in both senses. The table has its normal coordinate Q in Å √amu, and the returned forces projected on it, in eV/(Å √amu). The frequency is 521.47 times the root of (F₋ − F₊)/2Q.

| Mode | k-mesh | Cutoff (eV) | Q | F₊ | F₋ | cm⁻¹ |
| --- | --- | --- | --- | --- | --- | --- |
| 294 cm⁻¹ (Eu) | 7×7×1 | 500 | 0.21318 | -0.068039 | 0.068039 | 294.60 |
| 294 cm⁻¹ (Eu) | 13×13×2 | 500 | 0.21318 | -0.068039 | 0.068039 | 294.60 |
| 294 cm⁻¹ (Eu) | 7×7×1 | 650 | 0.21318 | -0.068107 | 0.068107 | 294.75 |
| 446 cm⁻¹ (A1g) | 7×7×1 | 500 | 0.23387 | -0.171190 | 0.171363 | 446.26 |
| 446 cm⁻¹ (A1g) | 13×13×2 | 500 | 0.23387 | -0.171063 | 0.171404 | 446.21 |
| 446 cm⁻¹ (A1g) | 7×7×1 | 650 | 0.23387 | -0.171239 | 0.171351 | 446.29 |

So the mode at 294 cm⁻¹ (Eu) moves by 0.00 for the finer mesh, 0.15 for the higher cutoff, 0.46 for freezing the mode in place of single atoms and 0.00 for the noise in the force constants, which add in quadrature to ±0.5 cm⁻¹.

So the mode at 446 cm⁻¹ (A1g) moves by 0.06 for the finer mesh, 0.02 for the higher cutoff, 0.13 for freezing the mode in place of single atoms and 0.00 for the noise in the force constants, which add in quadrature to ±0.2 cm⁻¹.

The error bars are numerical, and rounded up. They leave out the functional's own error, which is usually the larger, and all effects of temperature.

### Against the learned potential

The search for structures calculated the same modes in its learned interatomic potential, which is neither PET-MAD nor PET-OMat, and returned the frequencies in the last column.

| Place | DFT (cm⁻¹) | Potential (cm⁻¹) |
| --- | --- | --- |
| 1 | 25 | 25 |
| 2 | 25 | 25 |
| 3 | 46 | 45 |
| 4 | 46 | 47 |
| 5 | 46 | 47 |
| 6 | 73 | 74 |
| 7 | 73 | 74 |
| 8 | 78 | 77 |
| 9 | 102 | 104 |
| 10 | 102 | 104 |
| 11 | 125 | 124 |
| 12 | 131 | 133 |
| 13 | 131 | 133 |
| 14 | 156 | 158 |
| 15 | 156 | 158 |
| 16 | 164 | 168 |
| 17 | 164 | 168 |
| 18 | 169 | 168 |
| 19 | 210 | 208 |
| 20 | 217 | 215 |
| 21 | 217 | 215 |
| 22 | 228 | 226 |
| 23 | 228 | 226 |
| 24 | 237 | 235 |
| 25 | 237 | 235 |
| 26 | 241 | 239 |
| 27 | 243 | 241 |
| 28 | 243 | 241 |
| 29 | 245 | 243 |
| 30 | 247 | 245 |
| 31 | 249 | 247 |
| 32 | 251 | 249 |
| 33 | 254 | 250 |
| 34 | 256 | 250 |
| 35 | 256 | 250 |
| 36 | 256 | 250 |
| 37 | 256 | 254 |
| 38 | 292 | 284 |
| 39 | 292 | 284 |
| 40 | 292 | 284 |
| 41 | 292 | 284 |
| 42 | 293 | 285 |
| 43 | 293 | 285 |
| 44 | 294 | 286 |
| 45 | 294 | 286 |
| 46 | 325 | 322 |
| 47 | 390 | 397 |
| 48 | 402 | 409 |
| 49 | 414 | 418 |
| 50 | 434 | 441 |
| 51 | 446 | 453 |

Paired in order of frequency, the learned potential's 51 optical modes differ from DFT's by 4 cm⁻¹ in root mean square, and by 9 at most. Above 100 cm⁻¹ the potential is 0.9% lower at the median. Its lowest is 25 cm⁻¹ and its highest 453. Each method is on its own relaxed cell.

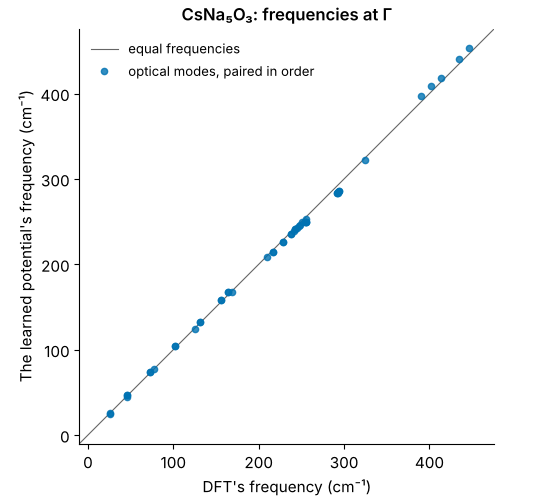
The optical frequencies at Γ of polymorph S5 of CsNa5O3, in the learned potential against DFT, paired in order of frequency and not by symmetry. An imaginary frequency is drawn as negative.


```
Our DFT code, r²SCAN+rVV10, a relaxation of the cell and the atoms: 18 atoms (P-3m1 at rest), 7×7×1 k-points, 500 eV, 4 s on one NVIDIA H100 GPU
Our DFT code, r²SCAN+rVV10, the forces and stress at rest: 18 atoms (P-3m1 at rest), 7×7×1 k-points, 500 eV, 3 s on one NVIDIA H100 GPU
Our DFT code, r²SCAN+rVV10, the forces of a displaced cell: 18 atoms (P-3m1 at rest), 7×7×1 k-points, 500 eV, 3 s (median of 18 runs) on one NVIDIA H100 GPU
Our DFT code, r²SCAN+rVV10, the forces of a frozen mode: 18 atoms (P-3m1 at rest), 7×7×1 k-points, 500 eV, 3 s (median of 4 runs) on one NVIDIA H100 GPU
Our DFT code, r²SCAN+rVV10, the forces of a frozen mode: 18 atoms (P-3m1 at rest), 13×13×2 k-points, 500 eV, 4 s (median of 4 runs) on one NVIDIA H100 GPU
Our DFT code, r²SCAN+rVV10, the forces of a frozen mode: 18 atoms (P-3m1 at rest), 7×7×1 k-points, 650 eV, 3 s (median of 4 runs) on one NVIDIA H100 GPU
```

### Limits

Only Γ was calculated, so these modes say nothing of distortions that enlarge the cell. They are harmonic, at 0 K.

## Permittivity and Born charges: polymorph S5 of CsNa5O3

The state of this polymorph that was run is S13.

### The electrons' response

A steady field polarises the electrons while the nuclei stay where they are. Density-functional perturbation theory gives that response, local fields included, here in r²SCAN in our DFT code, starting from a mesh of 7×7×1 k-points. The cell is the one that was relaxed for the vibrations, in r²SCAN+rVV10, and the axes are its Cartesian ones. The gap in this run is 2.07 eV.

It returned the following, as our script lays it out, with the sites numbered from 0 in the order O1, O2, O3, O4, O5, O6, Na1, Na2, Na3, Na4, Na5, Na6, Na7, Na8, Na9, Na10, Cs1, Cs2.

```
  ε∞ (high-frequency dielectric tensor):
        3.336224     0.000000     0.000524
        0.000000     3.336225    -0.000000
        0.000524    -0.000000     3.123339
  Born effective charges Z* (e; rows j = field, columns β = displacement):
    site 0:
         -2.383909     0.000000    -0.001459
          0.000000    -2.383913     0.000000
         -0.001459     0.000000    -1.791179
    site 1:
         -1.796655    -0.000000     0.000427
         -0.000000    -1.796654     0.000000
          0.000427     0.000000    -1.970241
    site 2:
         -1.799232     0.000000     0.000461
         -0.000000    -1.799231     0.000000
          0.000461     0.000000    -1.986721
    site 3:
         -1.796655    -0.000000     0.000427
         -0.000000    -1.796654     0.000000
          0.000427     0.000000    -1.970241
    site 4:
         -2.383909     0.000000    -0.001459
          0.000000    -2.383913     0.000000
         -0.001459     0.000000    -1.791179
    site 5:
         -1.799232     0.000000     0.000461
         -0.000000    -1.799231     0.000000
          0.000461     0.000000    -1.986721
    site 6:
          0.898187     0.000000    -0.000213
         -0.000000     0.898187     0.000000
         -0.000213    -0.000000     0.984895
    site 7:
          0.898415     0.000000    -0.000216
         -0.000000     0.898414    -0.000000
         -0.000216     0.000000     0.986368
    site 8:
          0.898444     0.000000    -0.000225
         -0.000000     0.898443    -0.000000
         -0.000225    -0.000000     0.989968
    site 9:
          0.895750     0.000000    -0.000363
         -0.000000     0.895749     0.000000
         -0.000363    -0.000000     1.043325
    site 10:
          0.931262     0.000000    -0.000103
         -0.000000     0.931262    -0.000000
         -0.000103    -0.000000     0.973126
    site 11:
          0.931262     0.000000    -0.000103
         -0.000000     0.931262    -0.000000
         -0.000103    -0.000000     0.973126
    site 12:
          0.895750     0.000000    -0.000363
         -0.000000     0.895749     0.000000
         -0.000363    -0.000000     1.043325
    site 13:
          0.898444     0.000000    -0.000225
         -0.000000     0.898443    -0.000000
         -0.000225    -0.000000     0.989968
    site 14:
          0.898415     0.000000    -0.000216
         -0.000000     0.898414    -0.000000
         -0.000216     0.000000     0.986368
    site 15:
          0.898187     0.000000    -0.000213
         -0.000000     0.898187     0.000000
         -0.000213    -0.000000     0.984895
    site 16:
          1.457739    -0.000000     0.001691
         -0.000000     1.457743     0.000000
          0.001691     0.000000     0.770460
    site 17:
          1.457739    -0.000000     0.001691
         -0.000000     1.457743     0.000000
          0.001691     0.000000     0.770460
  Z* charge neutrality: 0.00499327 e pre-enforcement
  ε∞ is read to err by 0.014191, Z* by 0.002596 e
```

This build chooses its own k-points for the field. Its relative estimates, times the values, put the error of ε∞ at 0.0142 and that of the charges at 0.0026 e.

The principal values of the electronic permittivity ε∞ are 3.123, 3.336 and 3.336, with a mean of 3.265. Their square roots, 1.767, 1.827 and 1.827, are the refractive indices well below the gap and above the vibrations.

### Born charges

A Born charge Z*(αβ) is the dipole along α that appears for each Å that the atom moves along β, which is also the force along β in a field along α. The charges have to sum to zero over the cell. Our DFT code's raw ones missed that by 0.005 e, which it took off itself. The printed tensors come to the following in e, for one atom of each site:

| Site | Atoms | Mean | Principal values of the symmetric part |
| --- | --- | --- | --- |
| O1 | 2 | -2.186 | -2.38 -2.38 -1.79 |
| O2 | 2 | -1.855 | -1.97 -1.80 -1.80 |
| O3 | 2 | -1.862 | -1.99 -1.80 -1.80 |
| Na1 | 2 | 0.927 | 0.90 0.90 0.98 |
| Na2 | 2 | 0.928 | 0.90 0.90 0.99 |
| Na3 | 2 | 0.929 | 0.90 0.90 0.99 |
| Na4 | 2 | 0.945 | 0.90 0.90 1.04 |
| Na5 | 2 | 0.945 | 0.93 0.93 0.97 |
| Cs1 | 2 | 1.229 | 0.77 1.46 1.46 |

The mean Born charges are -1.97 on O (nominally -2), +0.93 on Na (nominally +1) and +1.23 on Cs (nominally +1). A Born charge differs from the ion's own charge because electrons shift along the bonds as their lengths change. The nominal charges are only those assumed for the formula, and needn't be the ions' own.

### The lattice's part

In a slow field the ions move too, along the modes that were calculated for the vibrations at Γ. A mode with the mass-weighted eigenvector e has the dipole p(α) = Σ Z*(αβ) e(β)/√m, summed over the atoms, and adds 4π(e²/4πε₀) p(α) p(β)/(V ω²) to the permittivity, where e²/4πε₀ = 14.400 eV Å.

For the mode that adds most, at 294 cm⁻¹ (Eu), |p|² is 1.88189 e²/amu, summed over its partners, ω² is 0.31816 eV/Å²/amu and V is 298.11 Å³. So it adds 4π × 14.400 × 1.88189/(298.11 × 0.31816) = 3.590 to the trace, or 1.197 to the mean. All the real modes that carry a dipole follow.

| cm⁻¹ | Symmetry | Dipole p (e/√amu) | Δε xx | yy | zz | yz | xz | xy | Mean |
| --- | --- | --- | --- | --- | --- | --- | --- | --- | --- |
| 46.2 | Eu | 0.0069 0.0676 0.0000; 0.0676 -0.0069 0.0002 | 0.357 | 0.357 | 0.000 | 0.000 | 0.001 | 0.000 | 0.238 |
| 77.6 | A2u | 0.0000 0.0000 0.0070 | 0.000 | 0.000 | 0.001 | 0.000 | 0.000 | 0.000 | 0.000 |
| 102.4 | Eu | -0.1516 -0.0531 -0.0004; 0.0531 -0.1516 0.0001 | 0.406 | 0.406 | 0.000 | 0.000 | 0.001 | 0.000 | 0.271 |
| 155.8 | Eu | 0.1991 -0.1806 0.0005; 0.1806 0.1991 0.0004 | 0.491 | 0.491 | 0.000 | 0.000 | 0.001 | 0.000 | 0.328 |
| 168.8 | A2u | -0.0001 0.0000 0.0380 | 0.000 | 0.000 | 0.008 | 0.000 | 0.000 | 0.000 | 0.003 |
| 216.9 | Eu | -0.1137 -0.0270 -0.0003; -0.0270 0.1137 -0.0001 | 0.048 | 0.048 | 0.000 | 0.000 | 0.000 | 0.000 | 0.032 |
| 237.4 | Eu | 0.1332 0.0313 0.0003; -0.0313 0.1332 -0.0001 | 0.055 | 0.055 | 0.000 | 0.000 | 0.000 | 0.000 | 0.037 |
| 240.8 | A2u | -0.0003 0.0000 0.1328 | 0.000 | 0.000 | 0.050 | 0.000 | 0.000 | 0.000 | 0.017 |
| 248.5 | A2u | -0.0002 0.0000 0.0664 | 0.000 | 0.000 | 0.012 | 0.000 | 0.000 | 0.000 | 0.004 |
| 253.8 | A2u | -0.0001 0.0000 0.0375 | 0.000 | 0.000 | 0.004 | 0.000 | 0.000 | 0.000 | 0.001 |
| 256.0 | Eu | 0.8080 -0.0458 0.0020; 0.0458 0.8080 0.0001 | 1.650 | 1.650 | 0.000 | 0.000 | 0.004 | 0.000 | 1.100 |
| 292.4 | Eu | -0.4009 -0.1218 -0.0010; 0.1218 -0.4009 0.0003 | 0.339 | 0.339 | 0.000 | 0.000 | 0.001 | 0.000 | 0.226 |
| 294.1 | Eu | -0.9656 0.0927 -0.0024; 0.0927 0.9656 0.0002 | 1.795 | 1.795 | 0.000 | 0.000 | 0.004 | 0.000 | 1.197 |
| 324.9 | A2u | 0.0032 0.0000 -1.3174 | 0.000 | 0.000 | 2.714 | 0.000 | -0.007 | 0.000 | 0.905 |
| 401.7 | A2u | 0.0006 0.0000 -0.2289 | 0.000 | 0.000 | 0.054 | 0.000 | 0.000 | 0.000 | 0.018 |
| 434.2 | A2u | 0.0002 0.0000 -0.0842 | 0.000 | 0.000 | 0.006 | 0.000 | 0.000 | 0.000 | 0.002 |

With ε∞, the static permittivity is:

```
8.478  0.000  0.006
0.000  8.478  0.000
0.006  0.000  5.973
```

Its principal values are 5.97, 8.48 and 8.48, with a mean of 7.64, of which the lattice gives 57%. It is the value at fixed cell shape, harmonic and at 0 K.

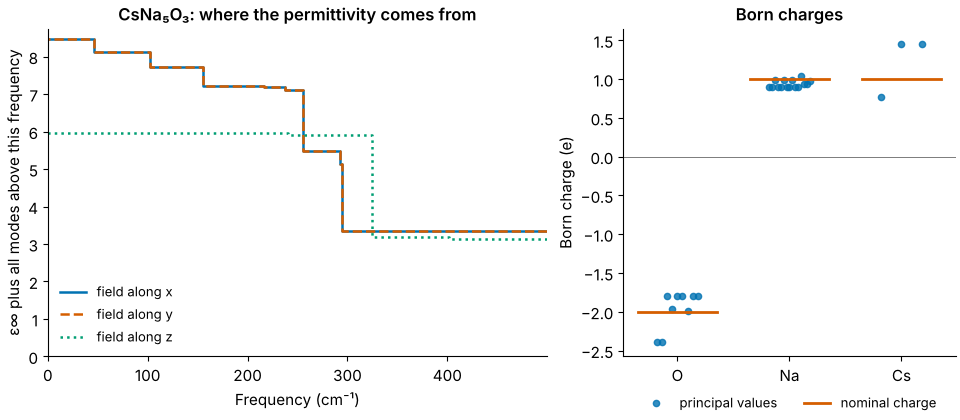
Left: the diagonal entries of the permittivity of polymorph S5 of CsNa5O3, as ε∞ plus what each real polar mode adds, summed from the highest mode down, so that they reach the static values at zero frequency. Right: the three principal values of the Born charge of each site, by element.

### Longitudinal modes

A long longitudinal wave of polarisation carries its own field, which stiffens it. For a wave along the unit vector q, the dynamical matrix gains 4π(e²/4πε₀) (q·p)(q·p)′/(V q·ε∞·q) between any two polar modes. The table has the polar modes' frequencies in cm⁻¹, in order, without that field and for waves along each axis. A row needn't be one mode throughout, since the field mixes them.

| No field | q along x | q along y | q along z |
| --- | --- | --- | --- |
| 46.2 | 46.2 | 46.2 | 46.2 |
| 46.2 | 47.2 | 47.2 | 46.2 |
| 77.6 | 77.6 | 77.6 | 77.6 |
| 102.4 | 102.4 | 102.4 | 102.4 |
| 102.4 | 104.7 | 104.7 | 102.4 |
| 155.8 | 155.8 | 155.8 | 155.8 |
| 155.8 | 160.0 | 160.0 | 155.8 |
| 168.8 | 168.8 | 168.8 | 168.9 |
| 216.9 | 216.9 | 216.9 | 216.9 |
| 216.9 | 217.3 | 217.3 | 216.9 |
| 237.4 | 237.4 | 237.4 | 237.4 |
| 237.4 | 237.7 | 237.7 | 237.4 |
| 240.8 | 240.8 | 240.8 | 241.4 |
| 248.5 | 248.5 | 248.5 | 248.7 |
| 253.8 | 253.8 | 253.8 | 253.9 |
| 256.0 | 256.0 | 256.0 | 256.0 |
| 256.0 | 268.9 | 268.9 | 256.0 |
| 292.4 | 292.4 | 292.4 | 292.4 |
| 292.4 | 292.7 | 292.7 | 292.4 |
| 294.1 | 294.1 | 294.1 | 294.1 |
| 294.1 | 324.9 | 324.9 | 294.1 |
| 324.9 | 401.7 | 401.7 | 397.1 |
| 401.7 | 414.3 | 414.3 | 432.4 |
| 434.2 | 434.2 | 434.2 | 454.4 |

The Lyddane–Sachs–Teller relation checks the bookkeeping: the product of the squared frequencies with the field, over that without it, has to equal ε(0)/ε∞ along q. Along x the product is 2.541, and 8.478/3.336 = 2.541. Along y the product is 2.541, and 8.478/3.336 = 2.541. Along z the product is 1.912, and 5.973/3.123 = 1.912.

Over all directions the highest polar vibration reaches 454 cm⁻¹, against 434 without the field.

### Error bars

The response was calculated again on the same structure in HSE06, from a mesh of 5×5×1, to see how much rests on the functional. That run printed:

```
  ε∞ (high-frequency dielectric tensor):
        3.065044     0.000000     0.000391
        0.000000     3.065045    -0.000000
        0.000391    -0.000000     2.906012
  Born effective charges Z* (e; rows j = field, columns β = displacement):
    site 0:
        -2.36413   -0.00000   -0.00140
        -0.00000   -2.36413    0.00000
        -0.00140    0.00000   -1.79367
    site 1:
        -1.82698    0.00000    0.00030
         0.00000   -1.82698   -0.00000
         0.00030   -0.00000   -1.95041
    site 2:
        -1.82554   -0.00000    0.00032
         0.00000   -1.82554    0.00000
         0.00032    0.00000   -1.95504
    site 3:
        -1.82698    0.00000    0.00030
         0.00000   -1.82698   -0.00000
         0.00030   -0.00000   -1.95041
    site 4:
        -2.36413   -0.00000   -0.00140
        -0.00000   -2.36413    0.00000
        -0.00140    0.00000   -1.79367
    site 5:
        -1.82554   -0.00000    0.00032
         0.00000   -1.82554    0.00000
         0.00032    0.00000   -1.95504
    site 6:
         0.90954   -0.00000   -0.00014
         0.00000    0.90954    0.00000
        -0.00014    0.00000    0.96566
    site 7:
         0.90882   -0.00000   -0.00014
         0.00000    0.90882    0.00000
        -0.00014    0.00000    0.96488
    site 8:
         0.91013   -0.00000   -0.00014
         0.00000    0.91013   -0.00000
        -0.00014    0.00000    0.96716
    site 9:
         0.90891   -0.00000   -0.00025
         0.00000    0.90891    0.00000
        -0.00025   -0.00000    1.01041
    site 10:
         0.94502   -0.00000   -0.00003
         0.00000    0.94502    0.00000
        -0.00003    0.00000    0.95648
    site 11:
         0.94502   -0.00000   -0.00003
         0.00000    0.94502    0.00000
        -0.00003    0.00000    0.95648
    site 12:
         0.90891   -0.00000   -0.00025
         0.00000    0.90891    0.00000
        -0.00025   -0.00000    1.01041
    site 13:
         0.91013   -0.00000   -0.00014
         0.00000    0.91013   -0.00000
        -0.00014    0.00000    0.96716
    site 14:
         0.90882   -0.00000   -0.00014
         0.00000    0.90882    0.00000
        -0.00014    0.00000    0.96488
    site 15:
         0.90954   -0.00000   -0.00014
         0.00000    0.90954    0.00000
        -0.00014    0.00000    0.96566
    site 16:
         1.43422    0.00000    0.00148
         0.00000    1.43423    0.00000
         0.00148    0.00000    0.83452
    site 17:
         1.43422    0.00000    0.00148
         0.00000    1.43423    0.00000
         0.00148    0.00000    0.83452
  Z* charge neutrality: 2.516e-1 e pre-enforcement
  solved inside a basis spanned on kpoints, on 10×10×1 k-points, which do not settle them: ε∞ is read to err by 3.6e-2, Z* by 1.1e-1 e
```

Its mean ε∞ is 3.0120, and its Born charges differ from the first run's by at most 0.065 e. Our DFT code puts this run's own error in ε∞ at 0.036.

The mean of ε∞ is 3.27 ± 0.02. Worked out again, it changes by 0.014 with ε∞ raised by the program's estimate of its error. With the field's response in HSE06 instead it is 3.01, which the error bar leaves out.

The mean static permittivity is 7.64 ± 0.03. Worked out again, it changes by 0.015 with every frequency raised by 0.16%, as the tests moved the first frozen mode, with its noise added in quadrature; by 0.010 with the Born charges raised by the program's estimate of their error; by 0.014 with ε∞ raised by the program's estimate of its error. In quadrature those give 0.023. With the field's response in HSE06 instead it is 7.37, which the error bar leaves out.

The error bars are numerical, and rounded up. They leave out the functional's own error, which is usually the larger, and all effects of temperature.


```
Our DFT code, r²SCAN, ε∞ and the Born charges: 18 atoms (P-3m1 at rest), 7×7×1 k-points, 500 eV, 3 s on one NVIDIA H100 GPU
Our DFT code, HSE06, ε∞ and the Born charges: 18 atoms (P-3m1 at rest), 5×5×1 k-points, 500 eV, 4.6 min on one NVIDIA H100 GPU
```

### Limits

The static value is harmonic, at 0 K and fixed cell shape, and leaves out any conduction by ions or electrons.

## Infrared spectrum and reflectivity: polymorph S5 of CsNa5O3

The state of this polymorph that was run is S13.

### The lines

A vibration absorbs infrared light if it moves charge. Its dipole p is the sum over the atoms of the Born charge times the mass-weighted eigenvector over the root of the mass. The modes are from r²SCAN+rVV10 and the Born charges from r²SCAN, both in our DFT code. A line's strength, averaged over directions, is 974.88 |p|² in km/mol of cells, with p in e/√amu. For the strongest, at 294 cm⁻¹ (Eu), that is 974.88 × 1.88189 = 1834.6 km/mol, or 917.3 for each of the cell's 2 formula units.

| cm⁻¹ | µm | Symmetry | Strength (km/mol per formula unit) | Share of all (%) | Share along x, y, z (%) | Kinetic energy and motion |
| --- | --- | --- | --- | --- | --- | --- |
| 46.2 | 216.4 | Eu (⊥ c) | 4.50 | 0.2 | 50 50 0 | Cs 44%, Na 42% |
| 77.6 | 128.9 | A2u (∥ c) | 0.0236 | 0.0 | 0 0 100 | Na 44%, Cs 40%, O 16% |
| 102.4 | 97.7 | Eu (⊥ c) | 25.2 | 0.9 | 50 50 0 | Na 68%, O 24% |
| 155.8 | 64.2 | Eu (⊥ c) | 70.4 | 2.6 | 50 50 0 | Na 65%, O 32% |
| 168.8 | 59.2 | A2u (∥ c) | 0.703 | 0.0 | 0 0 100 | Na 71%, O 19% |
| 216.9 | 46.1 | Eu (⊥ c) | 13.3 | 0.5 | 50 50 0 | Na 97% |
| 237.4 | 42.1 | Eu (⊥ c) | 18.2 | 0.7 | 50 50 0 | Na 97% |
| 240.8 | 41.5 | A2u (∥ c) | 8.59 | 0.3 | 0 0 100 | Na 88% |
| 248.5 | 40.2 | A2u (∥ c) | 2.15 | 0.1 | 0 0 100 | Na 99% |
| 253.8 | 39.4 | A2u (∥ c) | 0.684 | 0.0 | 0 0 100 | Na 100% |
| 256.0 | 39.1 | Eu (⊥ c) | 639 | 23.3 | 50 50 0 | O 59%, Na 41%; stretches Na–O |
| 292.4 | 34.2 | Eu (⊥ c) | 171 | 6.2 | 50 50 0 | O 73%, Na 27%; stretches Na–O |
| 294.1 | 34.0 | Eu (⊥ c) | 917 | 33.4 | 50 50 0 | O 74%, Na 26%; stretches Na–O |
| 324.9 | 30.8 | A2u (∥ c) | 846 | 30.8 | 0 0 100 | O 74%, Na 26%; stretches Na–O |
| 401.7 | 24.9 | A2u (∥ c) | 25.5 | 0.9 | 0 0 100 | O 89%; stretches Na–O |
| 434.2 | 23.0 | A2u (∥ c) | 3.45 | 0.1 | 0 0 100 | O 77%, Na 22%; stretches Na–O |

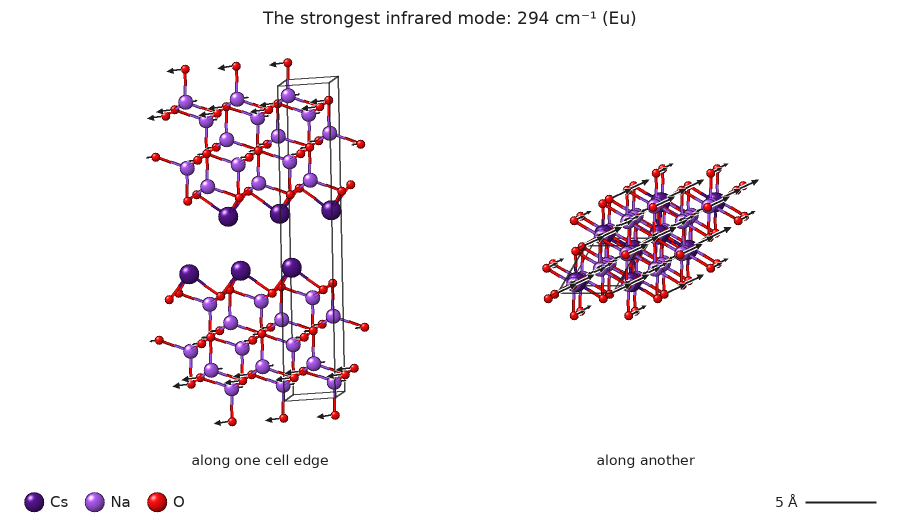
The strongest infrared mode of polymorph S5 of CsNa5O3, at 294 cm⁻¹ (Eu). Its kinetic energy and motion: O 74%, Na 26%; stretches Na–O. One of its partners is drawn. The arrows give the atoms' displacements, much enlarged and seen along two edges of the cell. Those under 15% of the largest are left out.

### The spectrum

A line's oscillator tensor is S(αβ) = 4π(e²/4πε₀) p(α) p(β)/V, with e²/4πε₀ = 14.400 eV Å and V = 298.11 Å³, times 521.47² to put it in cm⁻². With ε∞, from the permittivity's run, in the last row:

| cm⁻¹ | S xx | yy | zz | yz | xz | xy |
| --- | --- | --- | --- | --- | --- | --- |
| 46.2 | 761 | 761 | 0 | 0 | 2 | 0 |
| 77.6 | 0 | 0 | 8 | 0 | 0 | 0 |
| 102.4 | 4259 | 4259 | 0 | 0 | 10 | 0 |
| 155.8 | 11922 | 11922 | 0 | 0 | 29 | 0 |
| 168.8 | 0 | 0 | 238 | 0 | -1 | 0 |
| 216.9 | 2253 | 2253 | 0 | 0 | 6 | 0 |
| 237.4 | 3089 | 3089 | 0 | 0 | 8 | 0 |
| 240.8 | 0 | 0 | 2909 | 0 | -7 | 0 |
| 248.5 | 0 | 0 | 728 | 0 | -2 | 0 |
| 253.8 | 0 | 0 | 232 | 0 | -1 | 0 |
| 256.0 | 108115 | 108116 | 1 | 0 | 266 | 0 |
| 292.4 | 28972 | 28972 | 0 | 0 | 71 | 0 |
| 294.1 | 155315 | 155316 | 1 | 0 | 382 | 0 |
| 324.9 | 2 | 0 | 286485 | 0 | -705 | 0 |
| 401.7 | 0 | 0 | 8651 | 0 | -21 | 0 |
| 434.2 | 0 | 0 | 1169 | 0 | -3 | 0 |
| ε∞ | 3.336 | 3.336 | 3.123 | 0.000 | 0.001 | 0.000 |

Each line is a damped oscillator, which adds S/(ω₀² − ω² − iγω) to ε∞. A harmonic calculation gives no γ, so for drawing and tabulating the curves it is set to 3 cm⁻¹ plus 2% of ω₀, which is a setting and not a result. The peaks' heights rest on that, and their areas don't. With the complex index N = √ε, the reflectivity at normal incidence is |(N − 1)/(N + 1)|² and the absorption coefficient is 4πω Im N, with ω in cm⁻¹. Where a line is strong enough for its longitudinal frequency to lie well above it compared with the damping, the real part of the permittivity along its polarisation is negative over much of the range between the two, so light of that polarisation is strongly reflected there (a reststrahlen band), with a peak reflectivity that depends on the assumed damping. The permittivity has off-diagonal entries, which mix the polarisations, so these curves from its diagonal are approximate.

| cm⁻¹ | ε xx (real, imaginary) | ε yy (real, imaginary) | ε zz (real, imaginary) | Reflectivity along x, y, z (%) | Mean absorption (cm⁻¹) |
| --- | --- | --- | --- | --- | --- |
| 5 | 8.48, 0.01 | 8.48, 0.01 | 5.97, 0.00 | 23.9 23.9 17.6 | 0.0570 |
| 10 | 8.51, 0.01 | 8.51, 0.01 | 5.98, 0.00 | 23.9 23.9 17.6 | 0.236 |
| 15 | 8.54, 0.02 | 8.54, 0.02 | 5.98, 0.00 | 24.0 24.0 17.6 | 0.563 |
| 20 | 8.60, 0.04 | 8.60, 0.04 | 5.98, 0.01 | 24.2 24.2 17.6 | 1.10 |
| 25 | 8.69, 0.05 | 8.69, 0.05 | 5.99, 0.01 | 24.4 24.4 17.6 | 2.01 |
| 30 | 8.84, 0.08 | 8.84, 0.08 | 6.00, 0.01 | 24.7 24.7 17.7 | 3.70 |
| 35 | 9.08, 0.15 | 9.08, 0.15 | 6.01, 0.01 | 25.2 25.2 17.7 | 7.71 |
| 40 | 9.62, 0.42 | 9.62, 0.42 | 6.02, 0.01 | 26.3 26.3 17.7 | 23.0 |
| 45 | 10.31, 3.14 | 10.31, 3.14 | 6.03, 0.01 | 28.9 28.9 17.7 | 183 |
| 50 | 6.82, 0.92 | 6.82, 0.92 | 6.04, 0.01 | 20.2 20.2 17.8 | 74.2 |
| 55 | 7.71, 0.25 | 7.71, 0.25 | 6.06, 0.02 | 22.1 22.1 17.8 | 21.7 |
| 60 | 8.11, 0.15 | 8.11, 0.15 | 6.08, 0.02 | 23.1 23.1 17.9 | 13.9 |
| 65 | 8.37, 0.12 | 8.37, 0.12 | 6.10, 0.02 | 23.7 23.7 17.9 | 12.7 |
| 70 | 8.60, 0.12 | 8.60, 0.12 | 6.12, 0.02 | 24.1 24.1 18.0 | 13.7 |
| 75 | 8.83, 0.14 | 8.83, 0.14 | 6.15, 0.03 | 24.7 24.7 18.1 | 16.9 |
| 80 | 9.11, 0.18 | 9.11, 0.18 | 6.15, 0.03 | 25.2 25.2 18.1 | 21.8 |
| 85 | 9.48, 0.25 | 9.48, 0.25 | 6.18, 0.03 | 26.0 26.0 18.2 | 30.5 |
| 90 | 10.03, 0.41 | 10.03, 0.41 | 6.21, 0.03 | 27.1 27.1 18.3 | 51.2 |
| 95 | 11.07, 0.96 | 11.07, 0.96 | 6.24, 0.03 | 29.0 29.0 18.3 | 117 |
| 100 | 12.78, 4.53 | 12.78, 4.53 | 6.27, 0.03 | 33.5 33.5 18.4 | 526 |
| 105 | 4.69, 4.02 | 4.69, 4.02 | 6.31, 0.03 | 21.2 21.2 18.5 | 761 |
| 110 | 6.52, 0.93 | 6.52, 0.93 | 6.35, 0.04 | 19.4 19.4 18.6 | 171 |
| 115 | 7.58, 0.46 | 7.58, 0.46 | 6.39, 0.04 | 21.9 21.9 18.8 | 84.3 |
| 120 | 8.23, 0.34 | 8.23, 0.34 | 6.43, 0.04 | 23.4 23.4 18.9 | 63.3 |
| 125 | 8.75, 0.31 | 8.75, 0.31 | 6.48, 0.05 | 24.5 24.5 19.0 | 59.9 |
| 130 | 9.26, 0.34 | 9.26, 0.34 | 6.53, 0.05 | 25.5 25.5 19.1 | 65.8 |
| 135 | 9.83, 0.42 | 9.83, 0.42 | 6.59, 0.05 | 26.7 26.7 19.3 | 81.6 |
| 140 | 10.58, 0.61 | 10.58, 0.61 | 6.65, 0.06 | 28.1 28.1 19.5 | 116 |
| 145 | 11.74, 1.09 | 11.74, 1.09 | 6.71, 0.06 | 30.2 30.2 19.6 | 201 |
| 150 | 13.85, 2.93 | 13.85, 2.93 | 6.79, 0.07 | 33.9 33.9 19.8 | 501 |
| 155 | 11.71, 12.01 | 11.71, 12.01 | 6.87, 0.08 | 40.4 40.4 20.0 | 2076 |
| 160 | 3.16, 4.43 | 3.16, 4.43 | 6.96, 0.10 | 21.7 21.7 20.3 | 1445 |
| 165 | 5.60, 1.43 | 5.60, 1.43 | 7.08, 0.17 | 17.4 17.4 20.6 | 436 |
| 170 | 7.02, 0.77 | 7.02, 0.77 | 6.99, 0.28 | 20.6 20.6 20.4 | 244 |
| 175 | 7.93, 0.55 | 7.93, 0.55 | 7.07, 0.14 | 22.7 22.7 20.6 | 163 |
| 180 | 8.63, 0.47 | 8.63, 0.47 | 7.20, 0.12 | 24.3 24.3 20.9 | 137 |
| 185 | 9.24, 0.45 | 9.24, 0.45 | 7.33, 0.12 | 25.5 25.5 21.2 | 130 |
| 190 | 9.83, 0.46 | 9.83, 0.46 | 7.46, 0.12 | 26.7 26.7 21.5 | 134 |
| 195 | 10.44, 0.50 | 10.44, 0.50 | 7.60, 0.13 | 27.8 27.8 21.9 | 145 |
| 200 | 11.10, 0.57 | 11.10, 0.57 | 7.75, 0.15 | 29.0 29.0 22.2 | 165 |
| 205 | 11.87, 0.69 | 11.87, 0.69 | 7.92, 0.16 | 30.3 30.3 22.6 | 198 |
| 210 | 12.81, 0.98 | 12.81, 0.98 | 8.11, 0.18 | 31.8 31.8 23.1 | 270 |
| 215 | 13.68, 1.94 | 13.68, 1.94 | 8.32, 0.21 | 33.3 33.3 23.5 | 503 |
| 220 | 13.49, 1.83 | 13.49, 1.83 | 8.56, 0.25 | 33.0 33.0 24.1 | 496 |
| 225 | 15.04, 1.58 | 15.04, 1.58 | 8.86, 0.31 | 35.0 35.0 24.7 | 432 |
| 230 | 17.04, 2.07 | 17.04, 2.07 | 9.24, 0.43 | 37.4 37.4 25.5 | 550 |
| 235 | 19.39, 3.59 | 19.39, 3.59 | 9.75, 0.78 | 40.2 40.2 26.6 | 922 |
| 240 | 21.15, 4.83 | 21.15, 4.83 | 9.63, 1.86 | 42.1 42.1 26.8 | 1349 |
| 245 | 26.44, 7.27 | 26.44, 7.27 | 8.96, 1.26 | 46.5 46.5 25.2 | 1652 |
| 250 | 34.67, 17.52 | 34.67, 17.52 | 9.24, 0.98 | 53.3 53.3 25.7 | 3195 |
| 255 | 22.68, 50.49 | 22.68, 50.49 | 9.69, 0.74 | 63.7 63.7 26.5 | 8760 |
| 260 | -13.33, 27.15 | -13.33, 27.15 | 10.29, 0.63 | 68.6 68.6 27.6 | 10273 |
| 265 | -5.11, 10.35 | -5.12, 10.35 | 10.94, 0.65 | 55.5 55.5 28.8 | 6517 |
| 270 | 2.57, 6.40 | 2.57, 6.40 | 11.67, 0.73 | 28.9 28.9 30.0 | 3448 |
| 275 | 8.94, 6.01 | 8.94, 6.01 | 12.50, 0.87 | 30.4 30.4 31.3 | 2345 |
| 280 | 15.82, 8.08 | 15.82, 8.08 | 13.48, 1.05 | 39.2 39.2 32.8 | 2482 |
| 285 | 25.03, 15.38 | 25.03, 15.38 | 14.70, 1.32 | 48.9 48.9 34.5 | 3726 |
| 290 | 32.04, 41.45 | 32.04, 41.45 | 16.23, 1.71 | 60.8 60.8 36.4 | 8007 |
| 295 | -17.89, 66.02 | -17.89, 66.02 | 18.23, 2.30 | 74.7 74.7 38.7 | 16567 |
| 300 | -34.34, 24.81 | -34.34, 24.81 | 20.95, 3.28 | 83.1 83.1 41.5 | 16013 |
| 305 | -24.69, 10.06 | -24.69, 10.06 | 24.85, 5.04 | 86.6 86.6 44.9 | 13589 |
| 310 | -18.06, 5.27 | -18.06, 5.27 | 30.79, 8.62 | 88.3 88.3 49.3 | 12150 |
| 315 | -13.87, 3.23 | -13.87, 3.23 | 40.19, 17.52 | 89.3 89.3 55.1 | 11677 |
| 320 | -11.04, 2.19 | -11.04, 2.19 | 50.29, 45.45 | 89.8 89.8 63.5 | 12915 |
| 325 | -9.01, 1.59 | -9.01, 1.59 | 0.97, 92.77 | 90.1 90.1 74.5 | 17426 |
| 330 | -7.47, 1.21 | -7.47, 1.21 | -42.38, 42.69 | 90.2 90.2 82.2 | 17480 |
| 335 | -6.28, 0.95 | -6.28, 0.95 | -31.74, 16.69 | 90.2 90.2 85.5 | 15210 |
| 340 | -5.32, 0.77 | -5.32, 0.77 | -22.58, 8.32 | 90.1 90.1 87.1 | 13463 |
| 345 | -4.52, 0.64 | -4.52, 0.64 | -16.80, 4.90 | 89.8 89.8 88.0 | 12147 |
| 350 | -3.86, 0.54 | -3.86, 0.54 | -12.98, 3.22 | 89.5 89.5 88.4 | 11097 |
| 355 | -3.30, 0.46 | -3.30, 0.46 | -10.30, 2.27 | 89.0 89.0 88.5 | 10214 |
| 360 | -2.81, 0.40 | -2.81, 0.40 | -8.32, 1.70 | 88.4 88.4 88.4 | 9441 |
| 365 | -2.39, 0.35 | -2.39, 0.35 | -6.80, 1.32 | 87.7 87.7 88.0 | 8743 |
| 370 | -2.02, 0.30 | -2.02, 0.30 | -5.59, 1.07 | 86.8 86.8 87.3 | 8093 |
| 375 | -1.69, 0.27 | -1.69, 0.27 | -4.59, 0.91 | 85.8 85.8 86.2 | 7472 |
| 380 | -1.39, 0.24 | -1.39, 0.24 | -3.73, 0.80 | 84.4 84.4 84.2 | 6860 |
| 385 | -1.13, 0.22 | -1.13, 0.22 | -2.96, 0.77 | 82.7 82.7 80.3 | 6238 |
| 390 | -0.89, 0.20 | -0.89, 0.20 | -2.24, 0.85 | 80.4 80.4 71.7 | 5583 |
| 395 | -0.67, 0.18 | -0.67, 0.18 | -1.55, 1.22 | 77.4 77.4 52.8 | 4935 |
| 400 | -0.47, 0.16 | -0.47, 0.16 | -1.57, 2.17 | 73.1 73.1 42.3 | 4780 |
| 405 | -0.29, 0.15 | -0.29, 0.15 | -2.60, 1.75 | 66.5 66.5 60.0 | 4767 |
| 410 | -0.13, 0.14 | -0.13, 0.14 | -2.31, 0.89 | 54.8 54.8 71.6 | 4017 |
| 415 | 0.03, 0.13 | 0.03, 0.13 | -1.80, 0.56 | 33.9 33.9 75.1 | 3154 |
| 420 | 0.17, 0.12 | 0.17, 0.12 | -1.38, 0.42 | 16.6 16.6 74.6 | 2572 |
| 425 | 0.30, 0.11 | 0.30, 0.11 | -1.03, 0.38 | 8.5 8.5 70.5 | 2187 |
| 430 | 0.42, 0.10 | 0.42, 0.10 | -0.75, 0.41 | 4.6 4.6 60.5 | 1895 |
| 435 | 0.53, 0.09 | 0.53, 0.09 | -0.66, 0.45 | 2.5 2.5 54.7 | 1785 |
| 440 | 0.64, 0.09 | 0.64, 0.09 | -0.53, 0.31 | 1.3 1.3 59.5 | 1596 |
| 445 | 0.74, 0.08 | 0.74, 0.08 | -0.32, 0.23 | 0.6 0.6 57.6 | 1296 |
| 450 | 0.83, 0.08 | 0.83, 0.08 | -0.13, 0.18 | 0.2 0.2 48.1 | 963 |
| 455 | 0.92, 0.07 | 0.92, 0.07 | 0.03, 0.16 | 0.1 0.1 30.2 | 629 |
| 460 | 1.00, 0.07 | 1.00, 0.07 | 0.18, 0.14 | 0.0 0.0 15.1 | 430 |
| 465 | 1.08, 0.06 | 1.08, 0.06 | 0.32, 0.13 | 0.1 0.1 7.8 | 336 |
| 470 | 1.16, 0.06 | 1.16, 0.06 | 0.44, 0.12 | 0.2 0.2 4.2 | 282 |
| 475 | 1.23, 0.06 | 1.23, 0.06 | 0.55, 0.11 | 0.3 0.3 2.3 | 245 |
| 480 | 1.29, 0.05 | 1.29, 0.05 | 0.66, 0.10 | 0.4 0.4 1.2 | 218 |
| 485 | 1.35, 0.05 | 1.35, 0.05 | 0.75, 0.09 | 0.6 0.6 0.6 | 197 |
| 490 | 1.41, 0.05 | 1.41, 0.05 | 0.84, 0.08 | 0.8 0.8 0.2 | 179 |
| 495 | 1.47, 0.05 | 1.47, 0.05 | 0.93, 0.08 | 0.9 0.9 0.1 | 165 |
| 500 | 1.52, 0.04 | 1.52, 0.04 | 1.00, 0.07 | 1.1 1.1 0.0 | 153 |
| 505 | 1.58, 0.04 | 1.58, 0.04 | 1.08, 0.07 | 1.3 1.3 0.1 | 142 |
| 510 | 1.62, 0.04 | 1.62, 0.04 | 1.15, 0.06 | 1.5 1.5 0.1 | 133 |
| 515 | 1.67, 0.04 | 1.67, 0.04 | 1.21, 0.06 | 1.6 1.6 0.3 | 125 |
| 520 | 1.72, 0.04 | 1.72, 0.04 | 1.27, 0.06 | 1.8 1.8 0.4 | 117 |
| 525 | 1.76, 0.04 | 1.76, 0.04 | 1.33, 0.05 | 2.0 2.0 0.5 | 111 |

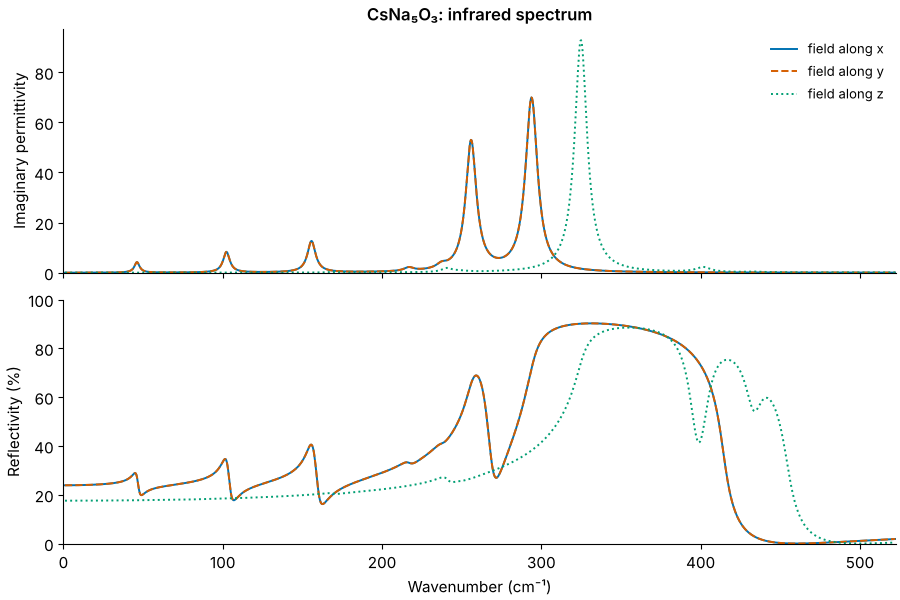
The imaginary permittivity (top) and the reflectivity at normal incidence (bottom) of polymorph S5 of CsNa5O3, for light polarised along each Cartesian axis. Each line has an assumed width of 3 cm⁻¹ plus 2% of its frequency.

Without damping, the widest bands of negative permittivity are 294–414 cm⁻¹ along x and y; 325–397 cm⁻¹ along z.

### Error bars

The whole strength is 2746 ± 6 km/mol per formula unit. Worked out again, it changes by 6.0 with the Born charges raised by the program's estimate of their error. With the field's response in HSE06 instead it is 2747 km/mol per formula unit, which the error bar leaves out.

The error bars are numerical, and rounded up. They leave out the functional's own error, which is usually the larger, and all effects of temperature.

### Limits

Widths are assumed. Overtones, combinations, free carriers and the shifts that a powder's grains cause are left out.

## Phonon polaritons: polymorph S5 of CsNa5O3

The state of this polymorph that was run is S13.

The modes are from r²SCAN+rVV10, and the response to a field from r²SCAN, in our DFT code.

Light and a polar vibration of the same frequency mix into a phonon polariton. Its wave vector is k = 2πν√ε(ν), where ε(ν) is ε∞ plus each mode's S/(ν₀² − ν²). The strengths S follow from the Born charges and the modes, and are printed in the log of the infrared spectrum.

With ε∞ of 3.336, 3.336 and 3.123 along x, y and z, and without damping, these give the following. A dash marks a negative permittivity, at which no wave travels. Only the diagonal is used, which is approximate in a crystal of this low symmetry.

| cm⁻¹ | ε xx | ε yy | ε zz | k/2π along x, y, z's fields (cm⁻¹) |
| --- | --- | --- | --- | --- |
| 5.4 | 8.49 | 8.49 | 5.97 | 16 16 13 |
| 10.4 | 8.51 | 8.51 | 5.98 | 30 30 25 |
| 15.4 | 8.55 | 8.55 | 5.98 | 45 45 38 |
| 20.4 | 8.61 | 8.61 | 5.98 | 60 60 50 |
| 25.4 | 8.71 | 8.71 | 5.99 | 75 75 62 |
| 30.4 | 8.86 | 8.86 | 6.00 | 90 90 74 |
| 35.4 | 9.13 | 9.13 | 6.01 | 107 107 87 |
| 40.4 | 9.83 | 9.83 | 6.02 | 127 127 99 |
| 45.4 | 18.63 | 18.63 | 6.03 | 196 196 111 |
| 50.4 | 6.56 | 6.56 | 6.05 | 129 129 124 |
| 55.4 | 7.71 | 7.71 | 6.06 | 154 154 136 |
| 60.4 | 8.12 | 8.12 | 6.08 | 172 172 149 |
| 65.4 | 8.39 | 8.39 | 6.10 | 189 189 162 |
| 70.4 | 8.62 | 8.62 | 6.12 | 207 207 174 |
| 75.4 | 8.86 | 8.86 | 6.16 | 224 224 187 |
| 80.4 | 9.15 | 9.15 | 6.14 | 243 243 199 |
| 85.4 | 9.54 | 9.54 | 6.18 | 264 264 212 |
| 90.4 | 10.16 | 10.16 | 6.21 | 288 288 225 |
| 95.4 | 11.53 | 11.53 | 6.24 | 324 324 238 |
| 100.4 | 19.23 | 19.23 | 6.28 | 440 440 252 |
| 105.4 | 1.96 | 1.96 | 6.31 | 147 147 265 |
| 110.4 | 6.40 | 6.40 | 6.35 | 279 279 278 |
| 115.4 | 7.59 | 7.59 | 6.39 | 318 318 292 |
| 120.4 | 8.26 | 8.26 | 6.44 | 346 346 306 |
| 125.4 | 8.79 | 8.79 | 6.49 | 372 372 319 |
| 130.4 | 9.31 | 9.31 | 6.54 | 398 398 333 |
| 135.4 | 9.92 | 9.92 | 6.59 | 426 426 348 |
| 140.4 | 10.74 | 10.74 | 6.65 | 460 460 362 |
| 145.4 | 12.15 | 12.15 | 6.72 | 507 507 377 |
| 150.4 | 15.80 | 15.80 | 6.79 | 598 598 392 |
| 155.4 | 113.88 | 113.88 | 6.88 | 1658 1658 408 |
| 160.4 | 0.85 | 0.85 | 6.99 | 148 148 424 |
| 165.4 | 5.38 | 5.38 | 7.19 | 384 384 444 |
| 170.4 | 7.00 | 7.00 | 6.63 | 451 451 439 |
| 175.4 | 7.95 | 7.95 | 7.06 | 495 495 466 |
| 180.4 | 8.67 | 8.67 | 7.21 | 531 531 484 |
| 185.4 | 9.29 | 9.29 | 7.34 | 565 565 502 |
| 190.4 | 9.89 | 9.89 | 7.47 | 599 599 521 |
| 195.4 | 10.51 | 10.51 | 7.62 | 633 633 539 |
| 200.4 | 11.20 | 11.20 | 7.77 | 671 671 559 |
| 205.4 | 12.01 | 12.01 | 7.94 | 712 712 579 |
| 210.4 | 13.13 | 13.13 | 8.13 | 763 763 600 |
| 215.4 | 16.78 | 16.78 | 8.35 | 882 882 622 |
| 220.4 | 12.92 | 12.92 | 8.60 | 792 792 647 |
| 225.4 | 15.26 | 15.26 | 8.92 | 881 881 673 |
| 230.4 | 17.62 | 17.62 | 9.36 | 967 967 705 |
| 235.4 | 22.58 | 22.58 | 10.20 | 1119 1119 752 |
| 240.4 | 21.00 | 21.00 | 26.38 | 1102 1102 1235 |
| 245.4 | 29.42 | 29.42 | 8.77 | 1331 1331 727 |
| 250.4 | 48.54 | 48.54 | 8.65 | 1745 1745 736 |
| 255.4 | 393.07 | 393.08 | 9.43 | 5064 5064 784 |
| 260.4 | -34.56 | -34.56 | 10.33 | – – 837 |
| 265.4 | -7.69 | -7.69 | 11.03 | – – 881 |
| 270.4 | 2.45 | 2.45 | 11.78 | 423 423 928 |
| 275.4 | 9.88 | 9.88 | 12.64 | 866 866 979 |
| 280.4 | 18.47 | 18.47 | 13.67 | 1205 1205 1037 |
| 285.4 | 33.88 | 33.88 | 14.95 | 1661 1661 1104 |
| 290.4 | 92.68 | 92.68 | 16.59 | 2796 2796 1183 |
| 295.4 | -227.77 | -227.77 | 18.77 | – – 1280 |
| 300.4 | -49.29 | -49.29 | 21.84 | – – 1404 |
| 305.4 | -27.67 | -27.67 | 26.47 | – – 1571 |
| 310.4 | -18.99 | -18.99 | 34.29 | – – 1818 |
| 315.4 | -14.24 | -14.24 | 50.35 | – – 2238 |
| 320.4 | -11.20 | -11.20 | 102.17 | – – 3239 |
| 325.4 | -9.09 | -9.08 | -853.04 | – – – |
| 330.4 | -7.51 | -7.51 | -76.06 | – – – |
| 335.4 | -6.29 | -6.29 | -38.02 | – – – |
| 340.4 | -5.32 | -5.32 | -24.50 | – – – |
| 345.4 | -4.52 | -4.52 | -17.56 | – – – |
| 350.4 | -3.85 | -3.85 | -13.33 | – – – |
| 355.4 | -3.29 | -3.29 | -10.47 | – – – |
| 360.4 | -2.80 | -2.80 | -8.41 | – – – |
| 365.4 | -2.38 | -2.38 | -6.84 | – – – |
| 370.4 | -2.01 | -2.01 | -5.60 | – – – |
| 375.4 | -1.68 | -1.68 | -4.58 | – – – |
| 380.4 | -1.38 | -1.38 | -3.69 | – – – |
| 385.4 | -1.12 | -1.12 | -2.88 | – – – |
| 390.4 | -0.88 | -0.88 | -2.03 | – – – |
| 395.4 | -0.66 | -0.66 | -0.79 | – – – |
| 400.4 | -0.47 | -0.47 | 6.33 | – – 1008 |
| 405.4 | -0.29 | -0.29 | -4.62 | – – – |
| 410.4 | -0.12 | -0.12 | -2.63 | – – – |
| 415.4 | 0.03 | 0.03 | -1.89 | 75 75 – |
| 420.4 | 0.17 | 0.17 | -1.40 | 175 175 – |
| 425.4 | 0.30 | 0.30 | -1.00 | 235 235 – |
| 430.4 | 0.43 | 0.43 | -0.51 | 281 281 – |
| 435.4 | 0.54 | 0.54 | -1.76 | 320 320 – |
| 440.4 | 0.65 | 0.65 | -0.63 | 354 354 – |
| 445.4 | 0.75 | 0.75 | -0.34 | 385 385 – |
| 450.4 | 0.84 | 0.84 | -0.14 | 413 413 – |
| 455.4 | 0.93 | 0.93 | 0.03 | 438 438 82 |
| 460.4 | 1.01 | 1.01 | 0.18 | 462 462 197 |
| 465.4 | 1.09 | 1.09 | 0.32 | 485 485 263 |
| 470.4 | 1.16 | 1.16 | 0.44 | 507 507 313 |
| 475.4 | 1.23 | 1.23 | 0.56 | 527 527 354 |
| 480.4 | 1.30 | 1.30 | 0.66 | 547 547 390 |
| 485.4 | 1.36 | 1.36 | 0.76 | 566 566 422 |
| 490.4 | 1.42 | 1.42 | 0.85 | 584 584 451 |
| 495.4 | 1.47 | 1.47 | 0.93 | 601 601 478 |
| 500.4 | 1.53 | 1.53 | 1.01 | 618 618 502 |
| 505.4 | 1.58 | 1.58 | 1.08 | 635 635 526 |
| 510.4 | 1.63 | 1.63 | 1.15 | 651 651 548 |
| 515.4 | 1.67 | 1.67 | 1.22 | 667 667 568 |
| 520.4 | 1.72 | 1.72 | 1.28 | 682 682 588 |
| 525.4 | 1.76 | 1.76 | 1.34 | 697 697 607 |
| 530.4 | 1.80 | 1.80 | 1.39 | 712 712 625 |
| 535.4 | 1.84 | 1.84 | 1.44 | 726 726 643 |
| 540.4 | 1.88 | 1.88 | 1.49 | 741 741 660 |
| 545.4 | 1.91 | 1.91 | 1.54 | 755 755 677 |
| 550.4 | 1.95 | 1.95 | 1.58 | 768 768 693 |
| 555.4 | 1.98 | 1.98 | 1.63 | 782 782 708 |
| 560.4 | 2.01 | 2.01 | 1.67 | 795 795 724 |
| 565.4 | 2.04 | 2.04 | 1.71 | 808 808 739 |

Where some of the whole tensor's principal values are negative and others positive the crystal is hyperbolic, and guides light on cones. These are the ranges over which the number of negative values stays the same, leaving out those narrower than 3 cm⁻¹:

| From (cm⁻¹) | To (cm⁻¹) | Signs |
| --- | --- | --- |
| 156 | 160 | two negative |
| 256 | 269 | two negative |
| 294 | 325 | two negative |
| 325 | 397 | all three negative |
| 397 | 402 | two negative |
| 402 | 414 | all three negative |
| 414 | 432 | one principal value negative |
| 434 | 454 | one principal value negative |

A flat face binds a surface polariton near where ε rises through −1, and a small sphere resonates where it rises through −2. Taking each axis as if it were isotropic, and leaving out crossings that lie within 1 cm⁻¹ of a mode with strength along that axis:

| Axis | ε = −1 (cm⁻¹) | ε = −2 (cm⁻¹) |
| --- | --- | --- |
| x | 104, 160, 268, 388 | 104, 159, 268, 370 |
| y | 104, 160, 268, 388 | 104, 159, 268, 370 |
| z | 395, 425, 437 | 391, 414 |

With a break of under 0.5 cm⁻¹ taken as none, the widest band in which ε is under −1 is 294.1–387.8 cm⁻¹ along x, 294.1–387.8 cm⁻¹ along y and 324.9–394.8 cm⁻¹ along z. Such a band can end within 1 cm⁻¹ of a mode, and so at a crossing that the table leaves out.

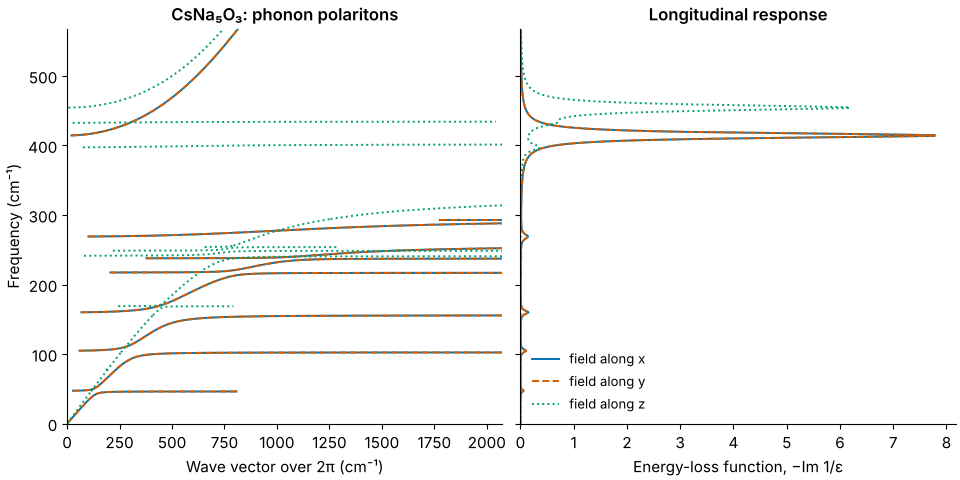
Left: the dispersion of light in polymorph S5 of CsNa5O3, without damping, for a field along each Cartesian axis. No wave travels where a curve is missing. Right: the energy-loss function with the assumed widths, which peaks at the longitudinal frequencies.

The widest ranges over which it is hyperbolic without a break, on a grid with steps of 0.09 cm⁻¹, are 294–325, 434–454 and 414–432 cm⁻¹.

## Raman spectrum: polymorph S5 of CsNa5O3

The state of this polymorph that was run is S13.

### The Raman tensors

A vibration scatters light if it changes the polarisability. The modes are from r²SCAN+rVV10. Third-order perturbation theory in r²SCAN, in our DFT code, gives how a shift of each atom changes the cell's polarisability. It also gives an estimate of its own error.

It returned these slopes of the polarisability in Å², for a shift of each atom along each axis, and 0.0821 Å² as its estimate of any one's error. They were then made to sum to zero over the atoms, and averaged over the symmetry.

| Atom | Shift | xx | yy | zz | yz | xz | xy |
| --- | --- | --- | --- | --- | --- | --- | --- |
| O1 | x | 7.7742 | -7.8122 | -0.0447 | 0.0000 | -4.7535 | 0.0000 |
| O1 | y | 0.0000 | 0.0000 | 0.0000 | -4.7918 | 0.0000 | -7.7697 |
| O1 | z | 12.5036 | 12.4653 | 8.6510 | 0.0000 | -0.0023 | 0.0000 |
| O2 | x | 0.0017 | -0.0018 | -0.0002 | 0.0000 | -0.0033 | 0.0000 |
| O2 | y | 0.0000 | 0.0000 | 0.0000 | -0.0033 | 0.0000 | -0.0017 |
| O2 | z | 0.0335 | 0.0335 | 0.0684 | 0.0000 | -0.0001 | 0.0000 |
| O3 | x | 0.1057 | -0.1074 | -0.0018 | 0.0000 | -0.0878 | 0.0000 |
| O3 | y | 0.0000 | 0.0000 | 0.0000 | -0.0884 | 0.0000 | -0.1061 |
| O3 | z | 0.4329 | 0.4324 | 0.5665 | 0.0000 | -0.0005 | 0.0000 |
| O4 | x | -0.0017 | 0.0018 | 0.0002 | 0.0000 | 0.0033 | 0.0000 |
| O4 | y | 0.0000 | 0.0000 | 0.0000 | 0.0033 | 0.0000 | 0.0017 |
| O4 | z | -0.0335 | -0.0335 | -0.0684 | 0.0000 | 0.0001 | 0.0000 |
| O5 | x | -7.7742 | 7.8122 | 0.0447 | 0.0000 | 4.7535 | 0.0000 |
| O5 | y | 0.0000 | 0.0000 | 0.0000 | 4.7918 | 0.0000 | 7.7697 |
| O5 | z | -12.5036 | -12.4653 | -8.6510 | 0.0000 | 0.0023 | 0.0000 |
| O6 | x | -0.1057 | 0.1074 | 0.0018 | 0.0000 | 0.0878 | 0.0000 |
| O6 | y | 0.0000 | 0.0000 | 0.0000 | 0.0884 | 0.0000 | 0.1061 |
| O6 | z | -0.4329 | -0.4324 | -0.5665 | 0.0000 | 0.0005 | 0.0000 |
| Na1 | x | -0.9749 | 0.9680 | 0.0079 | 0.0000 | 0.7478 | 0.0000 |
| Na1 | y | 0.0000 | 0.0000 | 0.0000 | 0.7526 | 0.0000 | 0.9677 |
| Na1 | z | 0.6414 | 0.6462 | -1.7146 | 0.0000 | 0.0076 | 0.0000 |
| Na2 | x | 0.9789 | -0.9718 | -0.0076 | 0.0000 | -0.7462 | 0.0000 |
| Na2 | y | 0.0000 | 0.0000 | 0.0000 | -0.7510 | 0.0000 | -0.9717 |
| Na2 | z | -0.6993 | -0.7041 | 1.6074 | 0.0000 | -0.0075 | 0.0000 |
| Na3 | x | -0.9676 | 0.9613 | 0.0084 | 0.0000 | 0.7505 | 0.0000 |
| Na3 | y | 0.0000 | 0.0000 | 0.0000 | 0.7552 | 0.0000 | 0.9608 |
| Na3 | z | 0.5108 | 0.5155 | -1.9193 | 0.0000 | 0.0078 | 0.0000 |
| Na4 | x | 1.1987 | -1.1908 | -0.0065 | 0.0000 | -0.8595 | 0.0000 |
| Na4 | y | 0.0000 | 0.0000 | 0.0000 | -0.8654 | 0.0000 | -1.1906 |
| Na4 | z | -0.7408 | -0.7467 | 0.9195 | 0.0000 | -0.0062 | 0.0000 |
| Na5 | x | -1.0917 | 1.1039 | 0.0100 | 0.0000 | 0.8616 | 0.0000 |
| Na5 | y | 0.0000 | 0.0000 | 0.0000 | 0.8670 | 0.0000 | 1.0936 |
| Na5 | z | -3.3408 | -3.3354 | -2.3199 | 0.0000 | -0.0004 | 0.0000 |
| Na6 | x | 1.0917 | -1.1039 | -0.0100 | 0.0000 | -0.8616 | 0.0000 |
| Na6 | y | 0.0000 | 0.0000 | 0.0000 | -0.8670 | 0.0000 | -1.0936 |
| Na6 | z | 3.3408 | 3.3354 | 2.3199 | 0.0000 | 0.0004 | 0.0000 |
| Na7 | x | -1.1987 | 1.1908 | 0.0065 | 0.0000 | 0.8595 | 0.0000 |
| Na7 | y | 0.0000 | 0.0000 | 0.0000 | 0.8654 | 0.0000 | 1.1906 |
| Na7 | z | 0.7408 | 0.7467 | -0.9195 | 0.0000 | 0.0062 | 0.0000 |
| Na8 | x | 0.9676 | -0.9613 | -0.0084 | 0.0000 | -0.7505 | 0.0000 |
| Na8 | y | 0.0000 | 0.0000 | 0.0000 | -0.7552 | 0.0000 | -0.9608 |
| Na8 | z | -0.5108 | -0.5155 | 1.9193 | 0.0000 | -0.0078 | 0.0000 |
| Na9 | x | -0.9789 | 0.9718 | 0.0076 | 0.0000 | 0.7462 | 0.0000 |
| Na9 | y | 0.0000 | 0.0000 | 0.0000 | 0.7510 | 0.0000 | 0.9717 |
| Na9 | z | 0.6993 | 0.7041 | -1.6074 | 0.0000 | 0.0075 | 0.0000 |
| Na10 | x | 0.9749 | -0.9680 | -0.0079 | 0.0000 | -0.7478 | 0.0000 |
| Na10 | y | 0.0000 | 0.0000 | 0.0000 | -0.7526 | 0.0000 | -0.9677 |
| Na10 | z | -0.6414 | -0.6462 | 1.7146 | 0.0000 | -0.0076 | 0.0000 |
| Cs1 | x | -6.7597 | 6.7743 | 0.0449 | 0.0000 | 4.7626 | 0.0000 |
| Cs1 | y | 0.0000 | 0.0000 | 0.0000 | 4.7959 | 0.0000 | 6.7435 |
| Cs1 | z | -7.7608 | -7.7275 | -8.7025 | 0.0000 | 0.0141 | 0.0000 |
| Cs2 | x | 6.7597 | -6.7743 | -0.0449 | 0.0000 | -4.7626 | 0.0000 |
| Cs2 | y | 0.0000 | 0.0000 | 0.0000 | -4.7959 | 0.0000 | -6.7435 |
| Cs2 | z | 7.7608 | 7.7275 | 8.7025 | 0.0000 | -0.0141 | 0.0000 |

Summing over the atoms with a mode's eigenvector, over the roots of the masses, gives its Raman tensor, in Å²/√amu. A degenerate mode has one for each partner.

| cm⁻¹ | Symmetry | xx | yy | zz | yz | xz | xy |
| --- | --- | --- | --- | --- | --- | --- | --- |
| 25.3 | Eg | -0.011 | 0.011 | 0.000 | -0.114 | 0.021 | -0.059 |
| 25.3 | Eg | 0.060 | -0.059 | -0.001 | -0.022 | -0.114 | -0.011 |
| 45.7 | A1g | 0.091 | 0.091 | -0.193 | 0.000 | 0.001 | 0.000 |
| 73.1 | Eg | -0.231 | 0.230 | 0.001 | -0.455 | 0.149 | -0.695 |
| 73.1 | Eg | -0.699 | 0.697 | 0.002 | 0.150 | 0.451 | 0.230 |
| 125.1 | A1g | 0.406 | 0.406 | 0.552 | 0.000 | 0.000 | 0.000 |
| 130.8 | Eg | -1.072 | 1.069 | 0.003 | -0.049 | 0.647 | -0.080 |
| 130.8 | Eg | 0.081 | -0.080 | 0.000 | -0.653 | -0.049 | -1.067 |
| 164.3 | Eg | -0.883 | 0.880 | 0.003 | 0.308 | 0.525 | 0.511 |
| 164.3 | Eg | 0.513 | -0.511 | -0.002 | 0.530 | -0.305 | 0.879 |
| 209.9 | A1g | 0.728 | 0.728 | 0.761 | 0.000 | 0.000 | 0.000 |
| 228.1 | Eg | -0.298 | 0.298 | 0.001 | 0.078 | 0.161 | 0.143 |
| 228.1 | Eg | 0.143 | -0.143 | 0.000 | 0.162 | -0.077 | 0.297 |
| 243.0 | Eg | -0.297 | 0.296 | 0.001 | 0.013 | 0.265 | 0.014 |
| 243.0 | Eg | -0.014 | 0.014 | 0.000 | -0.267 | 0.013 | -0.295 |
| 245.0 | A1g | 0.267 | 0.267 | 0.674 | 0.000 | -0.001 | 0.000 |
| 247.2 | A1g | -0.288 | -0.288 | 0.869 | 0.000 | -0.003 | 0.000 |
| 250.6 | A1g | 0.248 | 0.248 | 0.237 | 0.000 | 0.000 | 0.000 |
| 255.6 | Eg | -2.396 | 2.388 | 0.007 | -0.200 | 1.506 | -0.314 |
| 255.6 | Eg | -0.316 | 0.315 | 0.001 | 1.518 | 0.199 | 2.385 |
| 292.0 | Eg | 0.038 | -0.038 | 0.000 | -0.015 | -0.029 | -0.020 |
| 292.0 | Eg | 0.020 | -0.020 | 0.000 | 0.030 | -0.015 | 0.038 |
| 293.3 | Eg | -0.041 | 0.040 | 0.000 | 0.011 | 0.033 | 0.014 |
| 293.3 | Eg | 0.014 | -0.014 | 0.000 | 0.033 | -0.011 | 0.040 |
| 390.5 | A1g | -2.844 | -2.844 | -1.941 | 0.000 | -0.002 | 0.000 |
| 414.1 | A1g | 2.986 | 2.986 | 2.024 | 0.000 | 0.002 | 0.000 |
| 446.1 | A1g | 1.899 | 1.899 | 1.353 | 0.000 | 0.001 | 0.000 |

### The lines of a powder

A powder sees only a tensor's mean a and its anisotropy γ, summed in squares over any partners. The activity, here for each primitive cell, is 45a² + 7γ², and the depolarisation ratio is 3γ²/(45a² + 4γ²), which is 0.75 unless the mode keeps the whole symmetry. For the strongest line, at 256 cm⁻¹ (Eg), a² = 0.0000 and γ² = 48.7777 Å⁴/amu, so 45a² + 7γ² = 341.44. A line's area is the activity times (ν₀ − ν)⁴ (n + 1)/ν, where ν₀ is the laser's 18,797 cm⁻¹ and n is the mode's occupation, here 0.415 at 300 K. As the share of the light that is sent straight back, this line's is 438 × 10⁻⁹ per cm and steradian.

| cm⁻¹ | Symmetry | a² | γ² | Activity (Å⁴/amu) | Depolarisation | Area (strongest = 100) | Kinetic energy and motion |
| --- | --- | --- | --- | --- | --- | --- | --- |
| 25.3 | Eg | 0 | 0.102 | 0.717 | 0.75 | 13.7 | Cs 74%, Na 17% |
| 45.7 | A1g | 0 | 0.0807 | 0.566 | 0.75 | 3.5 | Cs 68%, Na 21% |
| 73.1 | Eg | 0 | 4.59 | 32.2 | 0.75 | 81.8 | Na 59%, Cs 21%, O 20% |
| 125.1 | A1g | 0.207 | 0.0213 | 9.45 | 0.01 | 9.1 | Na 59%, Cs 23%, O 18% |
| 130.8 | Eg | 0 | 9.44 | 66.1 | 0.75 | 58.9 | Na 69%, O 27% |
| 164.3 | Eg | 0 | 8.45 | 59.2 | 0.75 | 35.6 | Na 66%, O 33% |
| 209.9 | A1g | 0.546 | 0.0011 | 24.6 | 0.00 | 9.9 | Na 80% |
| 228.1 | Eg | 0 | 0.846 | 5.92 | 0.75 | 2.1 | Na 95% |
| 243.0 | Eg | 0 | 0.952 | 6.66 | 0.75 | 2.1 | Na 99% |
| 245.0 | A1g | 0.162 | 0.166 | 8.45 | 0.06 | 2.6 | Na 95% |
| 247.2 | A1g | 0.0095 | 1.34 | 9.79 | 0.69 | 3.0 | Na 100% |
| 250.6 | A1g | 0.0596 | 0.0001 | 2.68 | 0.00 | 0.8 | Na 100% |
| 255.6 | Eg | 0 | 48.8 | 341 | 0.75 | 100.0 | O 59%, Na 41%; stretches Na–O |
| 292.0 | Eg | 0 | 0.0178 | 0.125 | 0.75 | 0.0 | O 73%, Na 27%; stretches Na–O |
| 293.3 | Eg | 0 | 0.0180 | 0.126 | 0.75 | 0.0 | O 74%, Na 26%; stretches Na–O |
| 390.5 | A1g | 6.47 | 0.815 | 297 | 0.01 | 46.1 | O 95%; stretches Na–O |
| 414.1 | A1g | 7.10 | 0.926 | 326 | 0.01 | 46.7 | O 82%, Na 17%; stretches Na–O |
| 446.1 | A1g | 2.95 | 0.299 | 135 | 0.01 | 17.4 | O 75%, Na 24%; stretches Na–O |

The Raman tensors are static ones, which hold for a laser well below the crystal's electronic transitions. On its k-mesh, r²SCAN+rVV10 gives 2.00 eV for both the gap and the smallest direct gap. The r²SCAN run for the field gives a gap of 2.07 eV on its own mesh. HSE06 gives 2.70 eV, on the mesh of its run in a field. The laser's 2.33 eV lies within the range of these gaps, so the light may be absorbed, and the scattering may be resonant or nearly so.

These gaps are only a guide to where absorption starts, since semilocal functionals tend to make gaps too small, a k-mesh can miss the band edges, and excitons are left out. The modes' frequencies and symmetries don't depend on the laser, but the strengths are those of scattering far from resonance, and a spectrum measured with this laser may have different ones.

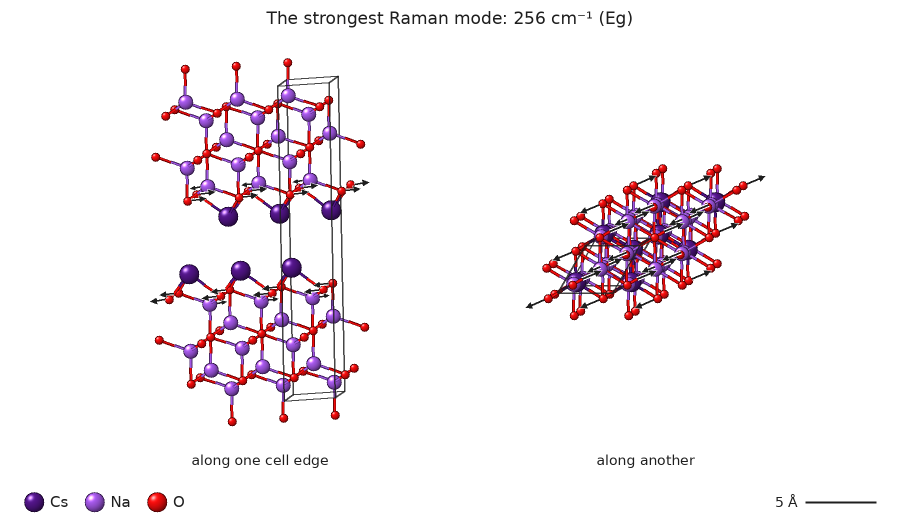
The strongest Raman mode of polymorph S5 of CsNa5O3, at 256 cm⁻¹ (Eg). Its kinetic energy and motion: O 59%, Na 41%; stretches Na–O. One of its partners is drawn. The arrows give the atoms' displacements, much enlarged and seen along two edges of the cell. Those under 15% of the largest are left out.

With each line a Lorentzian of 6 cm⁻¹, an assumed width, the spectrum's peaks are as follows, in % of the tallest.

| cm⁻¹ | Height |
| --- | --- |
| 25 | 14.1 |
| 46 | 4.8 |
| 73 | 81.3 |
| 131 | 60.9 |
| 164 | 36.1 |
| 210 | 10.6 |
| 228 | 3.9 |
| 256 | 100.0 |
| 390 | 46.6 |
| 414 | 47.2 |
| 446 | 17.8 |

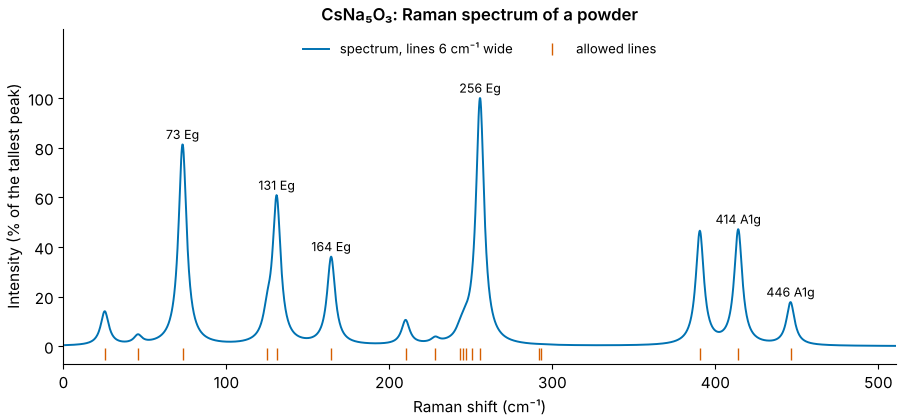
The Stokes Raman spectrum of a powder of polymorph S5 of CsNa5O3, for a laser at 532 nm and 300 K, with resonance left out, with an assumed width of 6 cm⁻¹. The ticks mark every real line that symmetry allows.

### Error bars

The program's estimate of 0.0821 Å² is 1% of the largest slope, 12.5 Å². An area goes as a slope's square, so the strongest lines' areas are within about 2%, and weak lines' less well.

The error bars are numerical, and rounded up. They leave out the functional's own error, which is usually the larger, and all effects of temperature.


```
Our DFT code, r²SCAN, the Raman tensors by third-order perturbation theory: 18 atoms (P-3m1 at rest), 7×7×1 k-points, 500 eV, 7 s on one NVIDIA H100 GPU
```

### Limits

The polarisability is the static one. Widths are assumed, and overtones and longitudinal lines are left out.

## Raman spectra of a single crystal: polymorph S5 of CsNa5O3

The state of this polymorph that was run is S13.

The modes are from r²SCAN+rVV10, and the response to a field from r²SCAN, in our DFT code.

A single crystal shows a mode's Raman tensor entry by entry. With the laser polarised along i and the analyser along j, a line's area goes as the square of the entry ij, summed over a degenerate mode's partners, times (ν₀ − ν)⁴ (n + 1)/ν, as in a powder. So turning the crystal sorts the lines by symmetry. The tensors are those calculated for the Raman spectrum, in the Cartesian axes of the relaxed cell, and are printed in its log.

The largest area is that of the mode at 256 cm⁻¹ (Eg) in the geometry xx, where the squared entry is 5.8400 Å⁴/amu. With that as 100, at 532 nm and 300 K, the areas are:

| cm⁻¹ | Symmetry | xx | yy | zz | yz | xz | xy |
| --- | --- | --- | --- | --- | --- | --- | --- |
| 25.3 | Eg | 4.2 | 4.1 | 0.0 | 15.1 | 15.0 | 4.1 |
| 45.7 | A1g | 3.0 | 3.0 | 13.4 | 0.0 | 0.0 | 0.0 |
| 73.1 | Eg | 80.6 | 80.0 | 0.0 | 34.1 | 33.6 | 79.8 |
| 125.1 | A1g | 9.3 | 9.3 | 17.2 | 0.0 | 0.0 | 0.0 |
| 130.8 | Eg | 60.2 | 59.8 | 0.0 | 22.3 | 22.0 | 59.6 |
| 164.3 | Eg | 36.7 | 36.5 | 0.0 | 13.2 | 13.0 | 36.4 |
| 209.9 | A1g | 12.4 | 12.4 | 13.6 | 0.0 | 0.0 | 0.0 |
| 228.1 | Eg | 2.2 | 2.2 | 0.0 | 0.7 | 0.7 | 2.2 |
| 243.0 | Eg | 1.6 | 1.6 | 0.0 | 1.3 | 1.3 | 1.6 |
| 245.0 | A1g | 1.3 | 1.3 | 8.3 | 0.0 | 0.0 | 0.0 |
| 247.2 | A1g | 1.5 | 1.5 | 13.6 | 0.0 | 0.0 | 0.0 |
| 250.6 | A1g | 1.1 | 1.1 | 1.0 | 0.0 | 0.0 | 0.0 |
| 255.6 | Eg | 100.0 | 99.4 | 0.0 | 40.1 | 39.5 | 99.1 |
| 292.0 | Eg | 0.0 | 0.0 | 0.0 | 0.0 | 0.0 | 0.0 |
| 293.3 | Eg | 0.0 | 0.0 | 0.0 | 0.0 | 0.0 | 0.0 |
| 390.5 | A1g | 73.5 | 73.5 | 34.2 | 0.0 | 0.0 | 0.0 |
| 414.1 | A1g | 74.6 | 74.6 | 34.3 | 0.0 | 0.0 | 0.0 |
| 446.1 | A1g | 27.2 | 27.2 | 13.8 | 0.0 | 0.0 | 0.0 |

The Raman tensors are static ones, which hold for a laser well below the crystal's electronic transitions. On its k-mesh, r²SCAN+rVV10 gives 2.00 eV for both the gap and the smallest direct gap. The r²SCAN run for the field gives a gap of 2.07 eV on its own mesh. HSE06 gives 2.70 eV, on the mesh of its run in a field. The laser's 2.33 eV lies within the range of these gaps, so the light may be absorbed, and the scattering may be resonant or nearly so.

These gaps are only a guide to where absorption starts, since semilocal functionals tend to make gaps too small, a k-mesh can miss the band edges, and excitons are left out. The modes' frequencies and symmetries don't depend on the laser, but the strengths are those of scattering far from resonance, and a spectrum measured with this laser may have different ones.

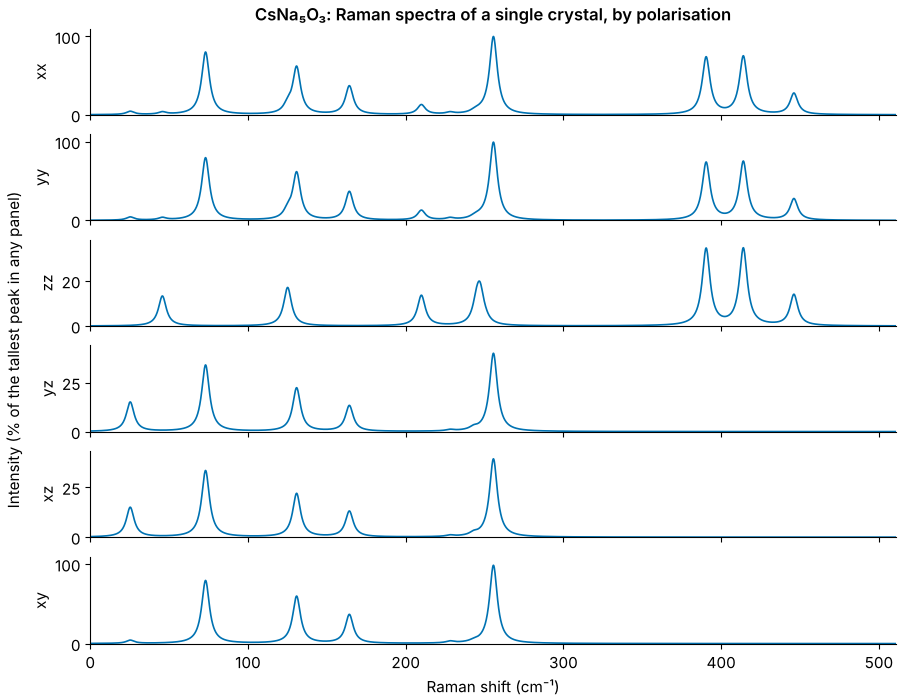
The Raman spectra of a single crystal of polymorph S5 of CsNa5O3 at 532 nm and 300 K, with resonance left out. Each panel's two letters are the Cartesian axes along which the incoming and the scattered light are polarised, and each has its own scale. Lines are drawn 6 cm⁻¹ wide.

## Isotope shifts of the vibrations: polymorph S5 of CsNa5O3

The state of this polymorph that was run is S13.

The modes are from r²SCAN+rVV10, in our DFT code.

Changing an isotope changes the masses and leaves the force constants alone, so the shifts show which atoms each line belongs to. The dynamical matrix was built again from the force constants that were calculated for the vibrations at Γ, with each of the elements below in turn given another mass, and modes were paired by the overlap of their eigenvectors. A star marks a pair whose squared overlap is under 0.7, where the new mass mixes neighbouring modes and the shift means little. The masses are physical constants.

| Element | Usual mass (amu) | Substituted mass (amu) |
| --- | --- | --- |
| O | 15.999 | 17.999 |

| cm⁻¹ | Symmetry | O's share (%), and shift with ¹⁸O (cm⁻¹) |
| --- | --- | --- |
| 25.3 | Eg | 9, -0.15 |
| 45.7 | A1g | 11, -0.32 |
| 46.2 | Eu | 15, -0.42 |
| 73.1 | Eg | 20, -0.89 |
| 77.6 | A2u | 16, -0.76 |
| 102.4 | Eu | 24, -1.51 |
| 125.1 | A1g | 18, -1.37 |
| 130.8 | Eg | 27, -2.21 |
| 155.8 | Eu | 32, -3.16 |
| 164.3 | Eg | 33, -3.41 |
| 168.8 | A2u | 19, -1.95 |
| 209.9 | A1g | 14, -1.90 |
| 216.9 | Eu | 3, -0.50 |
| 228.1 | Eg | 5, -0.81 |
| 237.4 | Eu | 3, -0.68 |
| 240.8 | A2u | 9, -1.44 |
| 243.0 | Eg | 1, -0.35 |
| 245.0 | A1g | 4, -0.63 |
| 247.2 | A1g | 0, -0.03 |
| 248.5 | A2u | 0, -0.05 |
| 250.6 | A1g | 0, -0.02 |
| 253.8 | A2u | 0, -0.07 |
| 255.6 | Eg | 59, -7.91 |
| 256.0 | Eu | 59, -8.06 |
| 292.0 | Eg | 73, -11.89 |
| 292.4 | Eu | 73, -12.07 |
| 293.3 | Eg | 74, -12.24 |
| 294.1 | Eu | 74, -12.36 |
| 324.9 | A2u | 74, -13.48 |
| 390.5 | A1g | 95, -21.07 |
| 401.7 | A2u | 89, -20.17 |
| 414.1 | A1g | 82, -19.25 |
| 434.2 | A2u | 77, -19.02 |
| 446.1 | A1g | 75, -19.08 |

For a small change of mass, or a mode that the element dominates, and unless the mode mixes with a near one of its own symmetry, a shift is close to ω[√(1 − s(1 − m/m′)) − 1], where m and m′ are the two masses and s is the element's share of the kinetic energy. That is exact for a diatomic molecule, and for any mode to first order in the change of mass. For the mode at 390 cm⁻¹ (A1g) with ¹⁸O that is 390.5 × [√(1 − 0.948 × 0.1111) − 1] = -21.14 cm⁻¹, against -21.07 from the whole matrix. The shifts are harmonic, and leave out the change of volume and the disorder of a mixture of isotopes.

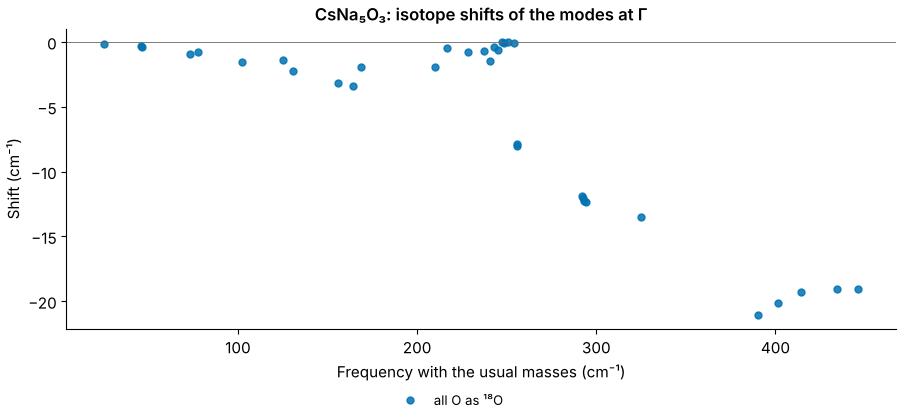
How far each real mode at Γ of polymorph S5 of CsNa5O3 moves when all atoms of one element are given another isotope's mass.

## The vibrations under pressure: polymorph S5 of CsNa5O3

The state of this polymorph that was run is S13.

The modes are from r²SCAN+rVV10, in our DFT code.

Pressure shortens bonds and usually raises their frequencies, and a mode that falls instead may point to a coming distortion. The elastic constants and the atoms' shifts under strain, from strained cells, gave the cell and the atoms for a small pressure of each sign. Each of those cells then had its force constants calculated as the relaxed one had, by displacements of 0.015 Å in r²SCAN+rVV10, in our DFT code.

### The squeezed cell

Its vectors, as rows in Å, are:

```
 3.3712  -1.9463   0.0083
 3.3712   1.9463   0.0083
-0.0552   0.0000  22.4447
```

It returned this stress in GPa, positive in tension:

```
-0.3831   0.0000   0.0000
 0.0000  -0.3831   0.0000
 0.0000   0.0000  -0.3946
```

So its pressure is +0.3863 GPa from the relaxed cell's 0.0006, at a volume -1.20% from it. The largest force left on an atom is 4.3 meV/Å. Its displaced cells returned these forces in eV/Å, with the shifts in Å:

```
at rest
O1 0.00000 0.00000 -0.00053
O2 0.00000 0.00000 0.00009
O3 0.00000 0.00000 -0.00021
O4 0.00000 0.00000 -0.00009
O5 0.00000 0.00000 0.00053
O6 0.00000 0.00000 0.00021
Na1 0.00000 0.00000 0.00014
Na2 0.00000 0.00000 -0.00018
Na3 0.00000 0.00000 -0.00011
Na4 0.00000 0.00000 -0.00072
Na5 -0.00001 0.00000 0.00205
Na6 0.00001 0.00000 -0.00205
Na7 0.00000 0.00000 0.00072
Na8 0.00000 0.00000 0.00011
Na9 0.00000 0.00000 0.00018
Na10 0.00000 0.00000 -0.00014
Cs1 -0.00001 0.00000 0.00427
Cs2 0.00001 0.00000 -0.00427

O1 moved by 0.00218 -0.00128 0.01478
O1 -0.00609 0.00371 -0.12019
O2 -0.00002 0.00000 0.01035
O3 0.00011 -0.00008 0.00871
O4 -0.00003 0.00000 0.01013
O5 -0.00005 0.00001 0.00978
O6 -0.00003 0.00000 0.01051
Na1 0.00001 0.00000 -0.00498
Na2 0.00002 0.00000 -0.00547
Na3 -0.00002 0.00002 -0.00553
Na4 0.00054 -0.00034 0.02185
Na5 0.00368 -0.00220 0.03910
Na6 0.00002 0.00000 -0.00704
Na7 0.00001 0.00000 -0.00470
Na8 0.00001 0.00000 -0.00502
Na9 0.00001 0.00000 -0.00493
Na10 0.00002 0.00000 -0.00525
Cs1 0.00175 -0.00109 0.06197
Cs2 0.00006 -0.00002 -0.00928

O1 moved by -0.00218 0.00128 -0.01478
O1 0.00615 -0.00370 0.11822
O2 0.00002 0.00000 -0.01020
O3 -0.00010 0.00007 -0.00915
O4 0.00002 0.00000 -0.01034
O5 0.00005 -0.00001 -0.00877
O6 0.00002 0.00000 -0.01013
Na1 -0.00002 0.00000 0.00528
Na2 -0.00001 0.00000 0.00513
Na3 0.00002 -0.00002 0.00530
Na4 -0.00057 0.00036 -0.02123
Na5 -0.00346 0.00202 -0.03495
Na6 0.00000 0.00000 0.00296
Na7 -0.00001 0.00000 0.00616
Na8 -0.00001 0.00000 0.00526
Na9 -0.00002 0.00000 0.00531
Na10 -0.00001 0.00000 0.00499
Cs1 -0.00202 0.00125 -0.05461
Cs2 -0.00004 0.00002 0.00076

O2 moved by 0.00218 -0.00128 0.01478
O1 -0.00002 0.00000 0.00975
O2 -0.00869 0.00519 -0.12232
O3 0.00012 -0.00008 0.00989
O4 0.00012 -0.00009 0.00992
O5 -0.00002 0.00000 0.01076
O6 -0.00003 0.00000 0.01153
Na1 0.00374 -0.00224 0.03644
Na2 0.00352 -0.00206 0.03597
Na3 0.00062 -0.00039 0.01984
Na4 -0.00002 0.00002 -0.00692
Na5 0.00001 0.00000 -0.00367
Na6 0.00002 0.00000 -0.00758
Na7 0.00002 0.00000 -0.00521
Na8 0.00002 0.00000 -0.00571
Na9 -0.00002 0.00002 -0.00572
Na10 0.00059 -0.00037 0.02192
Cs1 0.00000 0.00000 -0.00020
Cs2 0.00002 0.00000 -0.00871

O2 moved by -0.00218 0.00128 -0.01478
O1 0.00002 0.00000 -0.01081
O2 0.00869 -0.00519 0.12250
O3 -0.00012 0.00009 -0.01029
O4 -0.00012 0.00008 -0.01012
O5 0.00003 0.00000 -0.00971
O6 0.00002 0.00000 -0.01111
Na1 -0.00352 0.00206 -0.03601
Na2 -0.00374 0.00224 -0.03648
Na3 -0.00059 0.00037 -0.02220
Na4 0.00002 -0.00002 0.00549
Na5 -0.00002 0.00000 0.00777
Na6 -0.00001 0.00000 0.00348
Na7 -0.00001 0.00000 0.00665
Na8 -0.00001 0.00000 0.00594
Na9 0.00002 -0.00002 0.00607
Na10 -0.00062 0.00039 -0.02008
Cs1 -0.00002 0.00000 0.00873
Cs2 0.00000 0.00000 0.00018

O3 moved by 0.00218 -0.00128 0.01478
O1 0.00010 -0.00007 0.00841
O2 0.00012 -0.00008 0.01017
O3 -0.00866 0.00518 -0.12380
O4 -0.00003 0.00000 0.01123
O5 -0.00003 0.00000 0.01084
O6 -0.00003 0.00000 0.01156
Na1 -0.00002 0.00002 -0.00579
Na2 0.00059 -0.00037 0.02190
Na3 0.00374 -0.00224 0.03624
Na4 0.00349 -0.00204 0.03526
Na5 0.00060 -0.00038 0.02325
Na6 0.00002 0.00000 -0.00761
Na7 0.00002 0.00000 -0.00524
Na8 0.00002 0.00000 -0.00555
Na9 0.00001 0.00000 -0.00547
Na10 0.00002 0.00000 -0.00598
Cs1 0.00000 0.00000 -0.00067
Cs2 0.00002 0.00000 -0.00875

O3 moved by -0.00218 0.00128 -0.01478
O1 -0.00011 0.00008 -0.00944
O2 -0.00012 0.00008 -0.01000
O3 0.00866 -0.00517 0.12345
O4 0.00002 0.00000 -0.01141
O5 0.00003 0.00000 -0.00979
O6 0.00003 0.00000 -0.01114
Na1 0.00002 -0.00002 0.00606
Na2 -0.00062 0.00039 -0.02014
Na3 -0.00352 0.00206 -0.03632
Na4 -0.00372 0.00222 -0.03686
Na5 -0.00058 0.00036 -0.02133
Na6 -0.00001 0.00000 0.00351
Na7 -0.00001 0.00000 0.00668
Na8 -0.00001 0.00000 0.00578
Na9 -0.00002 0.00000 0.00583
Na10 -0.00001 0.00000 0.00570
Cs1 -0.00002 0.00000 0.00920
Cs2 0.00000 0.00000 0.00022

Na1 moved by 0.00218 -0.00128 0.01478
O1 0.00001 0.00000 -0.00565
O2 0.00352 -0.00206 0.03624
O3 -0.00001 0.00002 -0.00612
O4 0.00059 -0.00037 0.02198
O5 0.00001 0.00000 -0.00458
O6 0.00001 0.00000 -0.00562
Na1 -0.00779 0.00458 -0.07538
Na2 0.00180 -0.00105 0.00638
Na3 0.00008 -0.00006 0.00494
Na4 -0.00001 0.00000 0.00229
Na5 -0.00001 0.00000 0.00484
Na6 0.00000 0.00000 0.00070
Na7 -0.00001 0.00000 0.00371
Na8 -0.00001 0.00000 0.00337
Na9 0.00009 -0.00006 0.00529
Na10 0.00174 -0.00100 0.00315
Cs1 -0.00002 0.00000 0.00649
Cs2 0.00001 0.00000 -0.00206

Na1 moved by -0.00218 0.00128 -0.01478
O1 -0.00001 0.00000 0.00461
O2 -0.00375 0.00224 -0.03622
O3 0.00002 -0.00002 0.00573
O4 -0.00062 0.00039 -0.02002
O5 -0.00001 0.00000 0.00567
O6 -0.00002 0.00000 0.00606
Na1 0.00806 -0.00478 0.07348
Na2 -0.00189 0.00109 -0.00648
Na3 -0.00009 0.00006 -0.00522
Na4 0.00001 0.00000 -0.00375
Na5 0.00000 0.00000 -0.00075
Na6 0.00001 0.00000 -0.00482
Na7 0.00001 0.00000 -0.00228
Na8 0.00001 0.00000 -0.00313
Na9 -0.00009 0.00006 -0.00486
Na10 -0.00166 0.00097 -0.00355
Cs1 0.00000 0.00000 0.00204
Cs2 0.00002 0.00000 -0.00650

Na2 moved by 0.00218 -0.00128 0.01478
O1 0.00001 0.00000 -0.00584
O2 0.00375 -0.00224 0.03640
O3 0.00062 -0.00039 0.01974
O4 -0.00002 0.00002 -0.00600
O5 0.00001 0.00000 -0.00460
O6 0.00001 0.00000 -0.00546
Na1 0.00188 -0.00110 0.00644
Na2 -0.00806 0.00478 -0.07356
Na3 0.00166 -0.00097 0.00329
Na4 0.00008 -0.00005 0.00446
Na5 -0.00001 0.00000 0.00526
Na6 0.00000 0.00000 0.00072
Na7 -0.00001 0.00000 0.00369
Na8 -0.00001 0.00000 0.00297
Na9 -0.00001 0.00000 0.00306
Na10 0.00009 -0.00006 0.00496
Cs1 -0.00002 0.00000 0.00651
Cs2 0.00001 0.00000 -0.00204

Na2 moved by -0.00218 0.00128 -0.01478
O1 -0.00001 0.00000 0.00476
O2 -0.00352 0.00206 -0.03606
O3 -0.00059 0.00037 -0.02231
O4 0.00002 -0.00002 0.00579
O5 -0.00001 0.00000 0.00564
O6 -0.00002 0.00000 0.00585
Na1 -0.00180 0.00105 -0.00642
Na2 0.00779 -0.00458 0.07538
Na3 -0.00174 0.00100 -0.00341
Na4 -0.00009 0.00006 -0.00597
Na5 0.00000 0.00000 -0.00117
Na6 0.00001 0.00000 -0.00481
Na7 0.00001 0.00000 -0.00224
Na8 0.00001 0.00000 -0.00273
Na9 0.00001 0.00000 -0.00268
Na10 -0.00008 0.00006 -0.00519
Cs1 0.00000 0.00000 0.00204
Cs2 0.00002 0.00000 -0.00649

Na3 moved by 0.00218 -0.00128 0.01478
O1 -0.00002 0.00002 -0.00594
O2 0.00059 -0.00037 0.02219
O3 0.00352 -0.00206 0.03599
O4 0.00001 0.00000 -0.00590
O5 0.00001 0.00000 -0.00460
O6 0.00001 0.00000 -0.00544
Na1 0.00009 -0.00006 0.00526
Na2 0.00174 -0.00100 0.00311
Na3 -0.00779 0.00458 -0.07568
Na4 0.00179 -0.00105 0.00596
Na5 0.00008 -0.00006 0.00710
Na6 0.00000 0.00000 0.00071
Na7 -0.00001 0.00000 0.00368
Na8 -0.00001 0.00000 0.00293
Na9 -0.00001 0.00000 0.00302
Na10 0.00000 0.00000 0.00312
Cs1 -0.00002 0.00000 0.00653
Cs2 0.00001 0.00000 -0.00204

Na3 moved by -0.00218 0.00128 -0.01478
O1 0.00002 -0.00002 0.00490
O2 -0.00062 0.00039 -0.01986
O3 -0.00374 0.00224 -0.03657
O4 -0.00002 0.00000 0.00574
O5 -0.00001 0.00000 0.00569
O6 -0.00002 0.00000 0.00589
Na1 -0.00009 0.00005 -0.00491
Na2 -0.00166 0.00097 -0.00359
Na3 0.00806 -0.00478 0.07327
Na4 -0.00188 0.00109 -0.00714
Na5 -0.00010 0.00006 -0.00305
Na6 0.00001 0.00000 -0.00483
Na7 0.00001 0.00000 -0.00226
Na8 0.00001 0.00000 -0.00272
Na9 0.00001 0.00000 -0.00268
Na10 0.00001 0.00000 -0.00339
Cs1 0.00000 0.00000 0.00200
Cs2 0.00002 0.00000 -0.00651

Na4 moved by 0.00218 -0.00128 0.01478
O1 0.00057 -0.00036 0.01996
O2 -0.00002 0.00002 -0.00612
O3 0.00372 -0.00222 0.03593
O4 0.00001 0.00000 -0.00603
O5 0.00001 0.00000 -0.00491
O6 0.00001 0.00000 -0.00576
Na1 -0.00002 0.00000 0.00317
Na2 0.00009 -0.00006 0.00506
Na3 0.00188 -0.00109 0.00631
Na4 -0.00793 0.00471 -0.07261
Na5 0.00167 -0.00098 0.00475
Na6 0.00000 0.00000 0.00088
Na7 -0.00001 0.00000 0.00386
Na8 -0.00001 0.00000 0.00309
Na9 -0.00001 0.00000 0.00315
Na10 0.00000 0.00000 0.00286
Cs1 0.00002 -0.00002 0.00837
Cs2 0.00000 0.00000 -0.00195

Na4 moved by -0.00218 0.00128 -0.01478
O1 -0.00054 0.00034 -0.02312
O2 0.00002 -0.00002 0.00629
O3 -0.00349 0.00205 -0.03619
O4 -0.00002 0.00000 0.00583
O5 -0.00001 0.00000 0.00595
O6 -0.00002 0.00000 0.00616
Na1 0.00001 0.00000 -0.00288
Na2 -0.00008 0.00005 -0.00538
Na3 -0.00180 0.00105 -0.00680
Na4 0.00767 -0.00450 0.07326
Na5 -0.00177 0.00101 -0.00052
Na6 0.00001 0.00000 -0.00497
Na7 0.00001 0.00000 -0.00240
Na8 0.00001 0.00000 -0.00285
Na9 0.00000 0.00000 -0.00278
Na10 0.00001 0.00000 -0.00313
Cs1 -0.00004 0.00002 0.00011
Cs2 0.00002 0.00000 -0.00658

Na5 moved by 0.00218 -0.00128 0.01478
O1 0.00346 -0.00203 0.03643
O2 0.00002 0.00000 -0.00563
O3 0.00057 -0.00036 0.02319
O4 0.00001 0.00000 -0.00561
O5 0.00001 0.00000 -0.00446
O6 0.00001 0.00000 -0.00535
Na1 -0.00001 0.00000 0.00293
Na2 -0.00001 0.00000 0.00304
Na3 0.00009 -0.00006 0.00500
Na4 0.00176 -0.00101 0.00186
Na5 -0.00668 0.00395 -0.08090
Na6 0.00000 0.00000 0.00066
Na7 -0.00001 0.00000 0.00364
Na8 -0.00001 0.00000 0.00288
Na9 -0.00001 0.00000 0.00294
Na10 0.00000 0.00000 0.00262
Cs1 0.00080 -0.00049 0.01885
Cs2 0.00000 0.00000 -0.00209

Na5 moved by -0.00218 0.00128 -0.01478
O1 -0.00369 0.00220 -0.03762
O2 -0.00001 0.00000 0.00582
O3 -0.00060 0.00038 -0.02140
O4 -0.00001 0.00000 0.00544
O5 -0.00001 0.00000 0.00553
O6 -0.00002 0.00000 0.00578
Na1 0.00000 0.00000 -0.00266
Na2 0.00001 0.00000 -0.00339
Na3 -0.00009 0.00006 -0.00515
Na4 -0.00168 0.00098 -0.00341
Na5 0.00690 -0.00413 0.08299
Na6 0.00001 0.00000 -0.00477
Na7 0.00001 0.00000 -0.00221
Na8 0.00001 0.00000 -0.00266
Na9 0.00000 0.00000 -0.00259
Na10 0.00001 0.00000 -0.00291
Cs1 -0.00087 0.00051 -0.01035
Cs2 0.00002 0.00000 -0.00646

Cs1 moved by 0.00218 -0.00128 0.01478
O1 0.00201 -0.00125 0.05830
O2 0.00001 0.00000 -0.00437
O3 0.00001 0.00000 -0.00514
O4 0.00001 0.00000 -0.00453
O5 0.00005 -0.00002 -0.00448
O6 0.00001 0.00000 -0.00428
Na1 -0.00001 0.00000 0.00236
Na2 0.00000 0.00000 0.00205
Na3 -0.00001 0.00000 0.00215
Na4 0.00003 -0.00002 0.00342
Na5 0.00085 -0.00051 0.01661
Na6 0.00000 0.00000 0.00014
Na7 0.00000 0.00000 0.00303
Na8 0.00000 0.00000 0.00235
Na9 -0.00001 0.00000 0.00240
Na10 0.00000 0.00000 0.00208
Cs1 -0.00303 0.00187 -0.07715
Cs2 0.00008 -0.00006 0.00506

Cs1 moved by -0.00218 0.00128 -0.01478
O1 -0.00176 0.00109 -0.05828
O2 -0.00001 0.00000 0.00455
O3 -0.00001 0.00000 0.00473
O4 -0.00001 0.00000 0.00435
O5 -0.00005 0.00002 0.00556
O6 -0.00001 0.00000 0.00469
Na1 0.00000 0.00000 -0.00208
Na2 0.00001 0.00000 -0.00241
Na3 0.00001 0.00000 -0.00238
Na4 -0.00003 0.00002 -0.00485
Na5 -0.00081 0.00049 -0.01258
Na6 0.00001 0.00000 -0.00424
Na7 0.00001 0.00000 -0.00159
Na8 0.00001 0.00000 -0.00212
Na9 0.00000 0.00000 -0.00204
Na10 0.00001 0.00000 -0.00236
Cs1 0.00272 -0.00169 0.08493
Cs2 -0.00008 0.00006 -0.01389
```

### The stretched cell

Its vectors, as rows in Å, are:

```
 3.3904  -1.9575   0.0083
 3.3904   1.9575   0.0083
-0.0559   0.0000  22.7291
```

It returned this stress in GPa, positive in tension:

```
0.3637  0.0000  0.0000
0.0000  0.3637  0.0000
0.0000  0.0000  0.3509
```

So its pressure is -0.3600 GPa from the relaxed cell's 0.0006, at a volume +1.20% from it. The largest force left on an atom is 3.3 meV/Å. Its displaced cells returned these forces in eV/Å, with the shifts in Å:

```
at rest
O1 0.00000 0.00000 -0.00061
O2 0.00000 0.00000 0.00012
O3 0.00000 0.00000 -0.00009
O4 0.00000 0.00000 -0.00012
O5 0.00000 0.00000 0.00061
O6 0.00000 0.00000 0.00009
Na1 0.00000 0.00000 -0.00007
Na2 0.00000 0.00000 0.00006
Na3 0.00000 0.00000 -0.00028
Na4 0.00000 0.00000 -0.00055
Na5 -0.00001 0.00000 0.00215
Na6 0.00001 0.00000 -0.00215
Na7 0.00000 0.00000 0.00055
Na8 0.00000 0.00000 0.00028
Na9 0.00000 0.00000 -0.00006
Na10 0.00000 0.00000 0.00007
Cs1 -0.00001 0.00000 0.00333
Cs2 0.00001 0.00000 -0.00333

O1 moved by 0.00217 -0.00127 0.01479
O1 -0.00564 0.00344 -0.11603
O2 -0.00002 0.00000 0.00991
O3 0.00011 -0.00008 0.00845
O4 -0.00003 0.00000 0.00963
O5 -0.00004 0.00001 0.00919
O6 -0.00003 0.00000 0.00991
Na1 0.00001 0.00000 -0.00496
Na2 0.00001 0.00000 -0.00499
Na3 -0.00002 0.00002 -0.00547
Na4 0.00056 -0.00035 0.02079
Na5 0.00334 -0.00200 0.03858
Na6 0.00002 0.00000 -0.00687
Na7 0.00001 0.00000 -0.00462
Na8 0.00001 0.00000 -0.00461
Na9 0.00001 0.00000 -0.00494
Na10 0.00001 0.00000 -0.00480
Cs1 0.00162 -0.00101 0.05866
Cs2 0.00005 -0.00002 -0.00781

O1 moved by -0.00217 0.00127 -0.01479
O1 0.00569 -0.00344 0.11396
O2 0.00002 0.00001 -0.00971
O3 -0.00011 0.00008 -0.00865
O4 0.00002 0.00000 -0.00990
O5 0.00003 -0.00001 -0.00802
O6 0.00002 0.00000 -0.00977
Na1 -0.00001 0.00000 0.00483
Na2 -0.00001 0.00000 0.00514
Na3 0.00002 -0.00002 0.00492
Na4 -0.00058 0.00037 -0.01992
Na5 -0.00314 0.00184 -0.03424
Na6 0.00000 0.00000 0.00260
Na7 -0.00002 0.00000 0.00574
Na8 -0.00001 0.00000 0.00519
Na9 -0.00001 0.00000 0.00483
Na10 -0.00001 0.00000 0.00497
Cs1 -0.00188 0.00117 -0.05315
Cs2 -0.00003 0.00002 0.00118

O2 moved by 0.00217 -0.00127 0.01479
O1 -0.00001 0.00000 0.00921
O2 -0.00807 0.00483 -0.11845
O3 0.00012 -0.00008 0.00979
O4 0.00012 -0.00009 0.00969
O5 -0.00003 0.00000 0.01037
O6 -0.00003 0.00000 0.01113
Na1 0.00341 -0.00204 0.03559
Na2 0.00320 -0.00188 0.03556
Na3 0.00063 -0.00039 0.01853
Na4 -0.00001 0.00002 -0.00661
Na5 0.00001 0.00000 -0.00342
Na6 0.00002 0.00000 -0.00751
Na7 0.00001 0.00000 -0.00523
Na8 0.00002 0.00000 -0.00540
Na9 -0.00002 0.00002 -0.00583
Na10 0.00061 -0.00038 0.02089
Cs1 0.00000 0.00000 -0.00083
Cs2 0.00002 0.00000 -0.00746

O2 moved by -0.00217 0.00127 -0.01479
O1 0.00003 0.00000 -0.01042
O2 0.00807 -0.00482 0.11869
O3 -0.00013 0.00009 -0.00995
O4 -0.00012 0.00008 -0.00993
O5 0.00002 0.00000 -0.00916
O6 0.00002 0.00000 -0.01095
Na1 -0.00320 0.00188 -0.03558
Na2 -0.00341 0.00204 -0.03560
Na3 -0.00061 0.00038 -0.02112
Na4 0.00002 -0.00002 0.00552
Na5 -0.00002 0.00000 0.00771
Na6 -0.00001 0.00000 0.00322
Na7 -0.00002 0.00000 0.00634
Na8 -0.00001 0.00000 0.00596
Na9 0.00002 -0.00002 0.00569
Na10 -0.00063 0.00039 -0.01871
Cs1 -0.00002 0.00000 0.00748
Cs2 0.00000 0.00000 0.00081

O3 moved by 0.00217 -0.00127 0.01479
O1 0.00012 -0.00007 0.00795
O2 0.00013 -0.00008 0.00998
O3 -0.00804 0.00481 -0.11982
O4 -0.00003 -0.00001 0.01092
O5 -0.00003 0.00000 0.01044
O6 -0.00003 0.00000 0.01115
Na1 -0.00002 0.00002 -0.00587
Na2 0.00061 -0.00038 0.02091
Na3 0.00341 -0.00204 0.03544
Na4 0.00318 -0.00186 0.03478
Na5 0.00061 -0.00039 0.02217
Na6 0.00002 0.00000 -0.00754
Na7 0.00001 0.00000 -0.00526
Na8 0.00001 0.00000 -0.00524
Na9 0.00001 0.00000 -0.00558
Na10 0.00002 0.00000 -0.00562
Cs1 0.00000 0.00000 -0.00132
Cs2 0.00002 0.00000 -0.00750

O3 moved by -0.00217 0.00127 -0.01479
O1 -0.00011 0.00008 -0.00915
O2 -0.00012 0.00009 -0.00976
O3 0.00804 -0.00481 0.11971
O4 0.00002 0.00000 -0.01116
O5 0.00002 0.00000 -0.00923
O6 0.00003 0.00000 -0.01097
Na1 0.00002 -0.00002 0.00571
Na2 -0.00063 0.00039 -0.01874
Na3 -0.00320 0.00188 -0.03583
Na4 -0.00338 0.00203 -0.03605
Na5 -0.00059 0.00037 -0.01999
Na6 -0.00001 0.00000 0.00326
Na7 -0.00002 0.00000 0.00636
Na8 -0.00001 0.00000 0.00580
Na9 -0.00001 0.00000 0.00545
Na10 -0.00001 0.00000 0.00577
Cs1 -0.00002 0.00000 0.00797
Cs2 0.00000 0.00000 0.00086

Na1 moved by 0.00217 -0.00127 0.01479
O1 0.00002 0.00000 -0.00550
O2 0.00320 -0.00187 0.03562
O3 -0.00002 0.00002 -0.00587
O4 0.00060 -0.00038 0.02071
O5 0.00000 0.00000 -0.00426
O6 0.00001 0.00000 -0.00559
Na1 -0.00739 0.00435 -0.07306
Na2 0.00175 -0.00103 0.00650
Na3 0.00008 -0.00005 0.00462
Na4 -0.00001 0.00000 0.00239
Na5 -0.00001 0.00000 0.00485
Na6 0.00000 0.00000 0.00053
Na7 -0.00001 0.00000 0.00347
Na8 -0.00001 0.00000 0.00343
Na9 0.00009 -0.00006 0.00489
Na10 0.00170 -0.00098 0.00313
Cs1 -0.00001 0.00000 0.00540
Cs2 0.00000 0.00000 -0.00127

Na1 moved by -0.00217 0.00127 -0.01479
O1 0.00000 0.00000 0.00429
O2 -0.00341 0.00205 -0.03555
O3 0.00002 -0.00002 0.00571
O4 -0.00064 0.00039 -0.01889
O5 -0.00002 0.00000 0.00551
O6 -0.00002 0.00000 0.00580
Na1 0.00764 -0.00454 0.07083
Na2 -0.00184 0.00107 -0.00612
Na3 -0.00009 0.00006 -0.00523
Na4 0.00002 0.00000 -0.00352
Na5 0.00000 0.00000 -0.00058
Na6 0.00001 0.00000 -0.00483
Na7 0.00000 0.00000 -0.00238
Na8 0.00001 0.00000 -0.00286
Na9 -0.00008 0.00005 -0.00495
Na10 -0.00162 0.00095 -0.00309
Cs1 0.00000 0.00000 0.00125
Cs2 0.00001 0.00000 -0.00540

Na2 moved by 0.00217 -0.00127 0.01479
O1 0.00002 0.00000 -0.00569
O2 0.00341 -0.00204 0.03578
O3 0.00064 -0.00039 0.01871
O4 -0.00002 0.00002 -0.00589
O5 0.00000 0.00000 -0.00428
O6 0.00001 0.00000 -0.00544
Na1 0.00184 -0.00106 0.00611
Na2 -0.00764 0.00454 -0.07088
Na3 0.00162 -0.00095 0.00289
Na4 0.00008 -0.00005 0.00447
Na5 -0.00001 0.00000 0.00524
Na6 0.00000 0.00000 0.00055
Na7 -0.00001 0.00000 0.00345
Na8 -0.00001 0.00000 0.00306
Na9 -0.00001 0.00000 0.00275
Na10 0.00009 -0.00006 0.00501
Cs1 -0.00001 0.00000 0.00542
Cs2 0.00000 0.00000 -0.00126

Na2 moved by -0.00217 0.00127 -0.01479
O1 -0.00001 0.00000 0.00444
O2 -0.00320 0.00188 -0.03538
O3 -0.00060 0.00038 -0.02095
O4 0.00002 -0.00002 0.00563
O5 -0.00002 0.00000 0.00549
O6 -0.00001 0.00000 0.00559
Na1 -0.00176 0.00103 -0.00651
Na2 0.00740 -0.00435 0.07310
Na3 -0.00170 0.00098 -0.00333
Na4 -0.00008 0.00006 -0.00565
Na5 0.00000 0.00000 -0.00096
Na6 0.00001 0.00000 -0.00482
Na7 0.00000 0.00000 -0.00233
Na8 0.00001 0.00000 -0.00250
Na9 0.00001 0.00000 -0.00286
Na10 -0.00008 0.00005 -0.00482
Cs1 0.00000 0.00000 0.00125
Cs2 0.00001 0.00000 -0.00539

Na3 moved by 0.00217 -0.00127 0.01479
O1 -0.00001 0.00002 -0.00580
O2 0.00061 -0.00038 0.02097
O3 0.00320 -0.00187 0.03546
O4 0.00001 0.00000 -0.00578
O5 0.00000 0.00000 -0.00428
O6 0.00001 0.00000 -0.00542
Na1 0.00009 -0.00006 0.00489
Na2 0.00170 -0.00098 0.00312
Na3 -0.00739 0.00435 -0.07331
Na4 0.00175 -0.00102 0.00601
Na5 0.00008 -0.00005 0.00703
Na6 0.00000 0.00000 0.00054
Na7 -0.00001 0.00000 0.00344
Na8 -0.00001 0.00000 0.00302
Na9 -0.00001 0.00000 0.00271
Na10 -0.00001 0.00000 0.00322
Cs1 -0.00001 0.00000 0.00544
Cs2 0.00000 0.00000 -0.00126

Na3 moved by -0.00217 0.00127 -0.01479
O1 0.00003 -0.00002 0.00459
O2 -0.00063 0.00040 -0.01867
O3 -0.00341 0.00204 -0.03581
O4 -0.00002 0.00000 0.00557
O5 -0.00002 0.00000 0.00553
O6 -0.00001 0.00000 0.00562
Na1 -0.00008 0.00005 -0.00497
Na2 -0.00162 0.00095 -0.00310
Na3 0.00765 -0.00453 0.07067
Na4 -0.00183 0.00106 -0.00686
Na5 -0.00009 0.00006 -0.00279
Na6 0.00001 0.00000 -0.00484
Na7 0.00000 0.00000 -0.00235
Na8 0.00001 0.00000 -0.00248
Na9 0.00001 0.00000 -0.00285
Na10 0.00001 0.00000 -0.00307
Cs1 0.00000 0.00000 0.00121
Cs2 0.00001 0.00000 -0.00541

Na4 moved by 0.00217 -0.00127 0.01479
O1 0.00059 -0.00037 0.01874
O2 -0.00002 0.00002 -0.00596
O3 0.00339 -0.00203 0.03541
O4 0.00001 0.00000 -0.00591
O5 0.00000 0.00000 -0.00458
O6 0.00001 0.00000 -0.00573
Na1 -0.00001 0.00000 0.00289
Na2 0.00009 -0.00006 0.00515
Na3 0.00183 -0.00106 0.00603
Na4 -0.00753 0.00447 -0.06999
Na5 0.00163 -0.00096 0.00460
Na6 0.00000 0.00000 0.00070
Na7 -0.00001 0.00000 0.00361
Na8 -0.00001 0.00000 0.00318
Na9 -0.00001 0.00000 0.00283
Na10 -0.00001 0.00000 0.00300
Cs1 0.00002 -0.00002 0.00719
Cs2 0.00000 0.00000 -0.00116

Na4 moved by -0.00217 0.00127 -0.01479
O1 -0.00055 0.00035 -0.02198
O2 0.00002 -0.00001 0.00617
O3 -0.00317 0.00186 -0.03541
O4 -0.00002 0.00000 0.00566
O5 -0.00002 0.00000 0.00578
O6 -0.00002 0.00000 0.00589
Na1 0.00001 0.00000 -0.00302
Na2 -0.00008 0.00005 -0.00497
Na3 -0.00175 0.00102 -0.00684
Na4 0.00728 -0.00428 0.07087
Na5 -0.00172 0.00099 -0.00019
Na6 0.00001 0.00000 -0.00498
Na7 0.00000 0.00000 -0.00249
Na8 0.00001 0.00000 -0.00261
Na9 0.00001 0.00000 -0.00295
Na10 0.00001 0.00000 -0.00285
Cs1 -0.00004 0.00002 -0.00059
Cs2 0.00001 0.00000 -0.00549

Na5 moved by 0.00217 -0.00127 0.01479
O1 0.00314 -0.00184 0.03572
O2 0.00002 0.00000 -0.00544
O3 0.00059 -0.00037 0.02205
O4 0.00001 0.00000 -0.00548
O5 0.00000 0.00000 -0.00412
O6 0.00001 0.00000 -0.00530
Na1 -0.00001 0.00000 0.00264
Na2 -0.00001 0.00000 0.00317
Na3 0.00009 -0.00006 0.00467
Na4 0.00172 -0.00099 0.00179
Na5 -0.00632 0.00374 -0.07816
Na6 0.00000 0.00000 0.00047
Na7 -0.00001 0.00000 0.00339
Na8 -0.00001 0.00000 0.00296
Na9 -0.00001 0.00000 0.00262
Na10 -0.00001 0.00000 0.00275
Cs1 0.00078 -0.00048 0.01755
Cs2 0.00000 0.00000 -0.00130

Na5 moved by -0.00217 0.00127 -0.01479
O1 -0.00334 0.00201 -0.03709
O2 -0.00001 0.00001 0.00568
O3 -0.00062 0.00039 -0.02011
O4 -0.00002 0.00000 0.00525
O5 -0.00002 0.00000 0.00535
O6 -0.00001 0.00000 0.00549
Na1 0.00001 0.00000 -0.00279
Na2 0.00001 0.00000 -0.00303
Na3 -0.00008 0.00005 -0.00515
Na4 -0.00164 0.00096 -0.00301
Na5 0.00652 -0.00390 0.08053
Na6 0.00001 0.00000 -0.00476
Na7 0.00000 0.00000 -0.00229
Na8 0.00001 0.00000 -0.00242
Na9 0.00001 0.00000 -0.00275
Na10 0.00001 0.00000 -0.00261
Cs1 -0.00084 0.00050 -0.01093
Cs2 0.00001 0.00000 -0.00537

Cs1 moved by 0.00217 -0.00127 0.01479
O1 0.00188 -0.00117 0.05582
O2 0.00001 0.00000 -0.00404
O3 0.00001 0.00000 -0.00473
O4 0.00001 0.00000 -0.00426
O5 0.00003 -0.00002 -0.00387
O6 0.00001 0.00000 -0.00409
Na1 -0.00001 0.00000 0.00200
Na2 0.00000 0.00000 0.00215
Na3 -0.00001 0.00000 0.00184
Na4 0.00004 -0.00002 0.00335
Na5 0.00083 -0.00050 0.01635
Na6 0.00000 0.00000 -0.00011
Na7 -0.00001 0.00000 0.00272
Na8 0.00000 0.00000 0.00236
Na9 -0.00001 0.00000 0.00201
Na10 0.00000 0.00000 0.00214
Cs1 -0.00280 0.00172 -0.07233
Cs2 0.00003 -0.00002 0.00270

Cs1 moved by -0.00217 0.00127 -0.01479
O1 -0.00162 0.00101 -0.05599
O2 -0.00001 0.00000 0.00427
O3 -0.00001 0.00000 0.00455
O4 -0.00001 0.00000 0.00402
O5 -0.00005 0.00002 0.00511
O6 -0.00001 0.00000 0.00427
Na1 0.00000 0.00000 -0.00214
Na2 0.00001 0.00000 -0.00202
Na3 0.00001 0.00000 -0.00239
Na4 -0.00003 0.00002 -0.00444
Na5 -0.00079 0.00048 -0.01213
Na6 0.00001 0.00000 -0.00418
Na7 0.00000 0.00000 -0.00161
Na8 0.00001 0.00000 -0.00180
Na9 0.00000 0.00000 -0.00213
Na10 0.00001 0.00000 -0.00199
Cs1 0.00250 -0.00155 0.07815
Cs2 -0.00002 0.00002 -0.00955
```

### The modes' shifts

Each relaxed mode's eigenvector was applied to the two cells' dynamical matrices, which gives its frequency in each to first order and keeps the modes paired. The bulk modulus from the two cells is 0.7463/0.02400 = 31.1 GPa. For the highest mode the slope is (449.76 − 442.54)/0.7463 = 9.67 cm⁻¹ per GPa, and its Grüneisen parameter, the modulus times the slope over the frequency, is 31.1 × 9.67/446.1 = 0.67. An error bar is half the difference between the slopes from squeezing and from stretching, so it holds both the noise and the curvature.

| cm⁻¹ | Symmetry | Squeezed | Stretched | Slope (cm⁻¹ per GPa) | Grüneisen parameter | Kinetic energy and motion |
| --- | --- | --- | --- | --- | --- | --- |
| 25.34 | Eg | 26.62 | 24.35 | 3.04 ± 0.28 | 3.72 | Cs 74%, Na 17% |
| 45.73 | A1g | 49.18 | 42.83 | 8.52 ± 0.44 | 5.79 | Cs 68%, Na 21% |
| 46.21 | Eu | 46.48 | 45.94 | 0.72 ± 0.04 | 0.49 | Cs 44%, Na 42% |
| 73.11 | Eg | 73.67 | 72.60 | 1.43 ± 0.04 | 0.61 | Na 59%, Cs 21%, O 20% |
| 77.58 | A2u | 78.39 | 76.77 | 2.17 ± 0.08 | 0.87 | Na 44%, Cs 40%, O 16% |
| 102.37 | Eu | 102.99 | 101.76 | 1.65 ± 0.04 | 0.50 | Na 68%, O 24% |
| 125.14 | A1g | 126.88 | 123.49 | 4.54 ± 0.03 | 1.13 | Na 59%, Cs 23%, O 18% |
| 130.84 | Eg | 131.46 | 130.21 | 1.68 ± 0.08 | 0.40 | Na 69%, O 27% |
| 155.76 | Eu | 156.48 | 155.07 | 1.90 ± 0.04 | 0.38 | Na 65%, O 32% |
| 164.27 | Eg | 164.52 | 164.02 | 0.67 ± 0.03 | 0.13 | Na 66%, O 33% |
| 168.81 | A2u | 170.54 | 167.08 | 4.63 ± 0.16 | 0.85 | Na 71%, O 19% |
| 209.95 | A1g | 212.21 | 207.71 | 6.02 ± 0.18 | 0.89 | Na 80% |
| 216.87 | Eu | 219.08 | 214.70 | 5.87 ± 0.18 | 0.84 | Na 97% |
| 228.14 | Eg | 230.30 | 226.02 | 5.73 ± 0.15 | 0.78 | Na 95% |
| 237.35 | Eu | 239.57 | 235.18 | 5.89 ± 0.16 | 0.77 | Na 97% |
| 240.76 | A2u | 243.12 | 238.40 | 6.33 ± 0.21 | 0.82 | Na 88% |
| 243.04 | Eg | 245.32 | 240.80 | 6.05 ± 0.17 | 0.77 | Na 99% |
| 245.00 | A1g | 247.54 | 242.47 | 6.80 ± 0.22 | 0.86 | Na 95% |
| 247.20 | A1g | 249.39 | 245.03 | 5.84 ± 0.18 | 0.73 | Na 100% |
| 248.51 | A2u | 250.70 | 246.33 | 5.85 ± 0.18 | 0.73 | Na 99% |
| 250.55 | A1g | 252.74 | 248.39 | 5.84 ± 0.18 | 0.72 | Na 100% |
| 253.82 | A2u | 255.85 | 251.80 | 5.42 ± 0.17 | 0.66 | Na 100% |
| 255.62 | Eg | 260.10 | 251.19 | 11.93 ± 0.37 | 1.45 | O 59%, Na 41%; stretches Na–O |
| 255.95 | Eu | 260.51 | 251.45 | 12.15 ± 0.37 | 1.48 | O 59%, Na 41%; stretches Na–O |
| 292.03 | Eg | 297.39 | 286.72 | 14.30 ± 0.44 | 1.52 | O 73%, Na 27%; stretches Na–O |
| 292.43 | Eu | 297.71 | 287.20 | 14.08 ± 0.42 | 1.50 | O 73%, Na 27%; stretches Na–O |
| 293.31 | Eg | 298.51 | 288.16 | 13.88 ± 0.42 | 1.47 | O 74%, Na 26%; stretches Na–O |
| 294.14 | Eu | 299.28 | 289.05 | 13.71 ± 0.42 | 1.45 | O 74%, Na 26%; stretches Na–O |
| 324.89 | A2u | 327.29 | 322.48 | 6.45 ± 0.24 | 0.62 | O 74%, Na 26%; stretches Na–O |
| 390.48 | A1g | 393.51 | 387.46 | 8.11 ± 0.28 | 0.65 | O 95%; stretches Na–O |
| 401.68 | A2u | 404.96 | 398.41 | 8.78 ± 0.30 | 0.68 | O 89%; stretches Na–O |
| 414.06 | A1g | 417.45 | 410.66 | 9.10 ± 0.32 | 0.68 | O 82%, Na 17%; stretches Na–O |
| 434.21 | A2u | 437.73 | 430.71 | 9.41 ± 0.31 | 0.67 | O 77%, Na 22%; stretches Na–O |
| 446.14 | A1g | 449.76 | 442.54 | 9.67 ± 0.32 | 0.67 | O 75%, Na 24%; stretches Na–O |

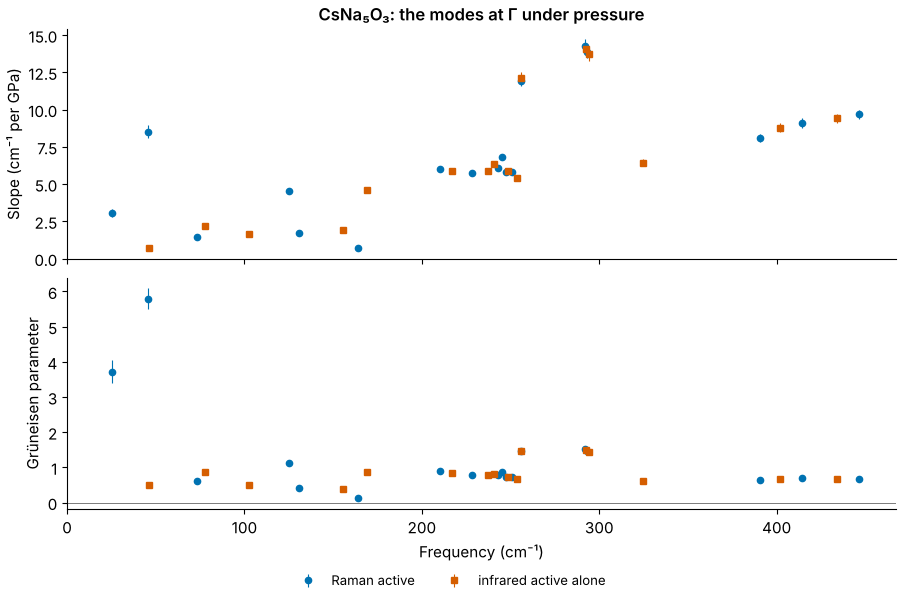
The slope with pressure (top) and the Grüneisen parameter (bottom) of each mode at Γ of polymorph S5 of CsNa5O3. An error bar is half the difference between the slopes from squeezing and from stretching.

The error bars are numerical, and rounded up. They leave out the functional's own error, which is usually the larger, and all effects of temperature.


```
Our DFT code, r²SCAN+rVV10, the forces in the squeezed cell: 18 atoms (P-3m1 at rest), 7×7×1 k-points, 500 eV, 3 s (median of 19 runs) on one NVIDIA H100 GPU
Our DFT code, r²SCAN+rVV10, the forces in the stretched cell: 18 atoms (P-3m1 at rest), 7×7×1 k-points, 500 eV, 3 s (median of 19 runs) on one NVIDIA H100 GPU
```

## Photoelasticity: polymorph S5 of CsNa5O3

The state of this polymorph that was run is S13.

The modes are from r²SCAN+rVV10, and the response to a field from r²SCAN, in our DFT code.

A strain changes the refractive indices. The photoelastic tensor p is the slope of the inverse of ε∞ against the strain.

The relaxed cell was strained in each of the six ways, in both senses, with the atoms held at their fractional places. The stress in GPa, positive in tension, and the forces in eV/Å are from r²SCAN+rVV10 on a mesh of 10×10×2 k-points. ε∞ is from r²SCAN on a mesh of 7×7×1. That was only the starting mesh: at a gap of 2.00 eV our DFT code was left to choose the final one, which needn't settle ε∞ itself, and a finer start needn't end on a finer mesh. Shears are engineering strains, and tensors are listed as xx, yy, zz, yz, xz and xy. Our DFT code returned:

```
strain xx +1%
stress 0.7924 0.2523 0.2851 0.0000 0.0530 0.0000
ε∞ 3.343246 3.343509 3.127776 0.000000 0.002861 0.000000
O1 -0.00377 0.00000 -0.02187
O2 0.00000 0.00000 0.00005
O3 -0.00065 0.00000 -0.00002
O4 0.00000 0.00000 -0.00005
O5 0.00377 0.00000 0.02187
O6 0.00065 0.00000 0.00002
Na1 0.00595 0.00000 -0.00547
Na2 -0.00597 0.00000 0.00514
Na3 0.00594 0.00000 -0.00602
Na4 -0.00663 0.00000 0.00507
Na5 0.01421 0.00000 0.00204
Na6 -0.01421 0.00000 -0.00204
Na7 0.00663 0.00000 -0.00507
Na8 -0.00594 0.00000 0.00602
Na9 0.00597 0.00000 -0.00514
Na10 -0.00595 0.00000 0.00547
Cs1 -0.00031 0.00000 0.04069
Cs2 0.00031 0.00000 -0.04069

strain xx -1%
stress -0.8467 -0.2626 -0.3115 0.0000 -0.0384 0.0000
ε∞ 3.327447 3.327090 3.124097 0.000000 -0.001740 0.000000
O1 0.00555 0.00000 0.02249
O2 0.00000 0.00000 0.00003
O3 0.00066 0.00000 -0.00050
O4 0.00000 0.00000 -0.00003
O5 -0.00555 0.00000 -0.02249
O6 -0.00066 0.00000 0.00050
Na1 -0.00980 0.00000 0.00656
Na2 0.00981 0.00000 -0.00682
Na3 -0.00979 0.00000 0.00618
Na4 0.01048 0.00000 -0.00708
Na5 -0.01818 0.00000 0.00247
Na6 0.01818 0.00000 -0.00247
Na7 -0.01048 0.00000 0.00708
Na8 0.00979 0.00000 -0.00618
Na9 -0.00981 0.00000 0.00682
Na10 0.00980 0.00000 -0.00656
Cs1 0.00205 0.00000 -0.04525
Cs2 -0.00205 0.00000 0.04525

strain yy +1%
stress 0.2520 0.7932 0.2846 0.0000 -0.0499 0.0000
ε∞ 3.343101 3.342634 3.127285 0.000000 -0.001777 0.000000
O1 0.00430 0.00000 -0.02185
O2 0.00000 0.00000 0.00005
O3 0.00065 0.00000 -0.00002
O4 0.00000 0.00000 -0.00005
O5 -0.00430 0.00000 0.02185
O6 -0.00065 0.00000 0.00002
Na1 -0.00671 0.00000 -0.00549
Na2 0.00673 0.00000 0.00517
Na3 -0.00670 0.00000 -0.00605
Na4 0.00739 0.00000 0.00510
Na5 -0.01500 0.00000 0.00197
Na6 0.01500 0.00000 -0.00197
Na7 -0.00739 0.00000 -0.00510
Na8 0.00670 0.00000 0.00605
Na9 -0.00673 0.00000 -0.00517
Na10 0.00671 0.00000 0.00549
Cs1 0.00030 0.00000 0.04069
Cs2 -0.00030 0.00000 -0.04069

strain yy -1%
stress -0.2631 -0.8465 -0.3111 0.0000 0.0426 0.0000
ε∞ 3.327667 3.327776 3.124557 0.000000 0.002617 0.000000
O1 -0.00512 0.00000 0.02246
O2 0.00000 0.00000 0.00003
O3 -0.00066 0.00000 -0.00050
O4 0.00000 0.00000 -0.00003
O5 0.00512 0.00000 -0.02246
O6 0.00066 0.00000 0.00050
Na1 0.00886 0.00000 0.00660
Na2 -0.00887 0.00000 -0.00686
Na3 0.00885 0.00000 0.00622
Na4 -0.00953 0.00000 -0.00712
Na5 0.01731 0.00000 0.00256
Na6 -0.01731 0.00000 -0.00256
Na7 0.00953 0.00000 0.00712
Na8 -0.00885 0.00000 -0.00622
Na9 0.00887 0.00000 0.00686
Na10 -0.00886 0.00000 -0.00660
Cs1 -0.00141 0.00000 -0.04525
Cs2 0.00141 0.00000 0.04525

strain zz +1%
stress 0.2941 0.2936 0.8162 0.0000 0.0002 0.0000
ε∞ 3.347775 3.347534 3.150437 0.000000 0.000319 0.000000
O1 0.00005 0.00000 -0.00451
O2 0.00000 0.00000 -0.00001
O3 0.00000 0.00000 -0.00165
O4 0.00000 0.00000 0.00001
O5 -0.00005 0.00000 0.00451
O6 0.00000 0.00000 0.00165
Na1 -0.00006 0.00000 0.01444
Na2 0.00006 0.00000 -0.01482
Na3 -0.00006 0.00000 0.01410
Na4 0.00007 0.00000 -0.01355
Na5 -0.00002 0.00000 0.00434
Na6 0.00002 0.00000 -0.00434
Na7 -0.00007 0.00000 0.01355
Na8 0.00006 0.00000 -0.01410
Na9 -0.00006 0.00000 0.01482
Na10 0.00006 0.00000 -0.01444
Cs1 -0.00009 0.00000 0.07679
Cs2 0.00009 0.00000 -0.07679

strain zz -1%
stress -0.3021 -0.3017 -0.9002 0.0000 -0.0001 0.0000
ε∞ 3.324313 3.324535 3.102306 0.000000 0.000634 0.000000
O1 -0.00003 0.00000 0.00055
O2 0.00000 0.00000 0.00010
O3 0.00000 0.00000 0.00127
O4 0.00000 0.00000 -0.00010
O5 0.00003 0.00000 -0.00055
O6 0.00000 0.00000 -0.00127
Na1 0.00008 0.00000 -0.02067
Na2 -0.00008 0.00000 0.02050
Na3 0.00008 0.00000 -0.02128
Na4 -0.00008 0.00000 0.01858
Na5 0.00003 0.00000 -0.00698
Na6 -0.00003 0.00000 0.00698
Na7 0.00008 0.00000 -0.01858
Na8 -0.00008 0.00000 0.02128
Na9 0.00008 0.00000 -0.02050
Na10 -0.00008 0.00000 0.02067
Cs1 0.00008 0.00000 -0.07962
Cs2 -0.00008 0.00000 0.07962

strain yz +2%
stress -0.0045 -0.0062 -0.0150 0.6349 -0.0061 -0.0928
ε∞ 3.334189 3.334855 3.126106 -0.013920 0.000915 -0.011528
O1 -0.00023 0.01255 0.00192
O2 0.00000 0.00000 0.00005
O3 -0.00006 -0.00006 -0.00024
O4 0.00000 0.00000 -0.00005
O5 0.00023 -0.01255 -0.00192
O6 0.00006 0.00006 0.00024
Na1 0.00067 -0.01136 0.00048
Na2 -0.00067 0.01135 -0.00074
Na3 0.00067 -0.01155 0.00007
Na4 -0.00075 0.01358 -0.00103
Na5 0.00039 -0.00297 0.00270
Na6 -0.00039 0.00297 -0.00270
Na7 0.00075 -0.01358 0.00103
Na8 -0.00067 0.01155 -0.00007
Na9 0.00067 -0.01135 0.00074
Na10 -0.00067 0.01136 -0.00048
Cs1 -0.00067 0.04468 -0.00436
Cs2 0.00067 -0.04468 0.00436

strain yz -2%
stress -0.0045 -0.0061 -0.0150 -0.6349 -0.0061 0.0928
ε∞ 3.334078 3.334739 3.125934 0.013789 0.000901 0.011605
O1 -0.00023 -0.01255 0.00192
O2 0.00000 0.00000 0.00005
O3 -0.00006 0.00006 -0.00024
O4 0.00000 0.00000 -0.00005
O5 0.00023 0.01255 -0.00192
O6 0.00006 -0.00006 0.00024
Na1 0.00067 0.01136 0.00048
Na2 -0.00067 -0.01135 -0.00074
Na3 0.00067 0.01155 0.00007
Na4 -0.00075 -0.01358 -0.00103
Na5 0.00039 0.00297 0.00270
Na6 -0.00039 -0.00297 -0.00270
Na7 0.00075 0.01358 0.00103
Na8 -0.00067 -0.01155 -0.00007
Na9 0.00067 0.01135 0.00074
Na10 -0.00067 -0.01136 -0.00048
Cs1 -0.00067 -0.04468 -0.00436
Cs2 0.00067 0.04468 0.00436

strain xz +2%
stress 0.0861 -0.0974 -0.0145 0.0000 0.6420 0.0000
ε∞ 3.346065 3.322521 3.125481 0.000000 -0.013542 0.000000
O1 0.01271 0.00000 0.00187
O2 0.00000 0.00000 0.00005
O3 0.00000 0.00000 -0.00023
O4 0.00000 0.00000 -0.00005
O5 -0.01271 0.00000 -0.00187
O6 0.00000 0.00000 0.00023
Na1 -0.01193 0.00000 0.00032
Na2 0.01193 0.00000 -0.00058
Na3 -0.01212 0.00000 -0.00009
Na4 0.01423 0.00000 -0.00088
Na5 -0.00319 0.00000 0.00264
Na6 0.00319 0.00000 -0.00264
Na7 -0.01423 0.00000 0.00088
Na8 0.01212 0.00000 0.00009
Na9 -0.01193 0.00000 0.00058
Na10 0.01193 0.00000 -0.00032
Cs1 0.04537 0.00000 -0.00444
Cs2 -0.04537 0.00000 0.00444

strain xz -2%
stress -0.0980 0.0883 -0.0151 0.0000 -0.6296 0.0000
ε∞ 3.322940 3.345367 3.125936 0.000000 0.013924 0.000000
O1 -0.01230 0.00000 0.00196
O2 0.00000 0.00000 0.00005
O3 0.00013 0.00000 -0.00024
O4 0.00000 0.00000 -0.00005
O5 0.01230 0.00000 -0.00196
O6 -0.00013 0.00000 0.00024
Na1 0.01062 0.00000 0.00061
Na2 -0.01062 0.00000 -0.00087
Na3 0.01082 0.00000 0.00020
Na4 -0.01276 0.00000 -0.00116
Na5 0.00242 0.00000 0.00276
Na6 -0.00242 0.00000 -0.00276
Na7 0.01276 0.00000 0.00116
Na8 -0.01082 0.00000 -0.00020
Na9 0.01062 0.00000 0.00087
Na10 -0.01062 0.00000 -0.00061
Cs1 -0.04398 0.00000 -0.00424
Cs2 0.04398 0.00000 0.00424

strain xy +2%
stress -0.0135 -0.0151 -0.0097 -0.0926 -0.0072 0.5629
ε∞ 3.335507 3.335642 3.126166 -0.004782 0.000751 -0.000473
O1 -0.00096 0.00930 -0.00007
O2 0.00000 0.00000 0.00004
O3 0.00000 0.00131 -0.00027
O4 0.00000 0.00000 -0.00004
O5 0.00096 -0.00930 0.00007
O6 0.00000 -0.00131 0.00027
Na1 0.00167 -0.01558 0.00076
Na2 -0.00167 0.01562 -0.00105
Na3 0.00168 -0.01556 0.00030
Na4 -0.00167 0.01692 -0.00120
Na5 0.00161 -0.03231 0.00232
Na6 -0.00161 0.03231 -0.00232
Na7 0.00167 -0.01692 0.00120
Na8 -0.00168 0.01556 -0.00030
Na9 0.00167 -0.01562 0.00105
Na10 -0.00167 0.01558 -0.00076
Cs1 -0.00059 0.00180 -0.00195
Cs2 0.00059 -0.00180 0.00195

strain xy -2%
stress -0.0135 -0.0151 -0.0097 0.0926 -0.0072 -0.5629
ε∞ 3.335097 3.335368 3.126172 0.004614 0.000718 0.000413
O1 -0.00096 -0.00930 -0.00007
O2 0.00000 0.00000 0.00004
O3 0.00000 -0.00131 -0.00027
O4 0.00000 0.00000 -0.00004
O5 0.00096 0.00930 0.00007
O6 0.00000 0.00131 0.00027
Na1 0.00167 0.01558 0.00076
Na2 -0.00167 -0.01562 -0.00105
Na3 0.00168 0.01556 0.00030
Na4 -0.00167 -0.01692 -0.00120
Na5 0.00161 0.03231 0.00232
Na6 -0.00161 -0.03231 -0.00232
Na7 0.00167 0.01692 0.00120
Na8 -0.00168 -0.01556 -0.00030
Na9 0.00167 0.01562 0.00105
Na10 -0.00167 -0.01558 -0.00076
Cs1 -0.00059 -0.00180 -0.00195
Cs2 0.00059 0.00180 0.00195
```

For the strain xx, ε∞ xx has the slope (3.343246 − 3.327447)/0.02 = 0.7900. The slope of the inverse is −ε∞⁻¹ (slope) ε∞⁻¹. Here and for the indices, ε∞ is the unstrained one of the permittivity's run, from a mesh of 7×7×1, whose xx, yy, zz, yz, xz and xy are 3.3362, 3.3362, 3.1233, 0.0000, 0.0005, 0.0000. With the light's pairs xx, yy, zz, yz, xz and xy as rows and the strains as columns, and averaged over the symmetry, p with the atoms held is:

```
-0.068  -0.072  -0.105   0.000  -0.052   0.000
-0.072  -0.069  -0.104   0.000   0.052   0.000
-0.017  -0.016  -0.247   0.000   0.001   0.000
 0.000   0.000   0.000   0.066   0.000   0.022
-0.023   0.022   0.001   0.000   0.066   0.000
 0.000   0.000   0.000   0.052   0.000   0.001
```

The strain's forces shift the atoms by the inverse of the force constants times those forces, and the Raman tensors turn the shifts into a further change of ε∞, 4π/V times their product. That adds:

```
 0.026   0.022  -0.008   0.000   0.026   0.000
 0.022   0.026  -0.008   0.000  -0.026   0.000
 0.055   0.055   0.132   0.000   0.000   0.000
 0.000   0.000   0.000  -0.057   0.000   0.009
-0.009   0.009  -0.001   0.000  -0.057   0.000
 0.000   0.000   0.000  -0.025   0.000   0.002
```

So the whole tensor is:

```
-0.042  -0.050  -0.113   0.000  -0.026   0.000
-0.050  -0.043  -0.113   0.000   0.026   0.000
 0.038   0.039  -0.114   0.000   0.000   0.000
 0.000   0.000   0.000   0.009   0.000   0.031
-0.031   0.031   0.000   0.000   0.009   0.000
 0.000   0.000   0.000   0.026   0.000   0.004
```

The strain zz was repeated from a mesh of 11×11×2, which returned these values of ε∞ for its two senses:

```
3.348311 3.348110 3.150277 0.000000 0.000615 0.000000
3.325322 3.325509 3.102649 0.000000 0.000524 0.000000
```

Its largest entry is p₃₃ = -0.114. The entries with the atoms held miss the crystal's symmetry by up to 0.0028, the tests of the frequencies move the ions' part by up to 0.0004, and the Raman tensors' error by up to 0.0061. That repeat moves its column by up to 0.0026. In quadrature, and rounded up, that is ±0.008. The cutoff and the size of the strains weren't tested.

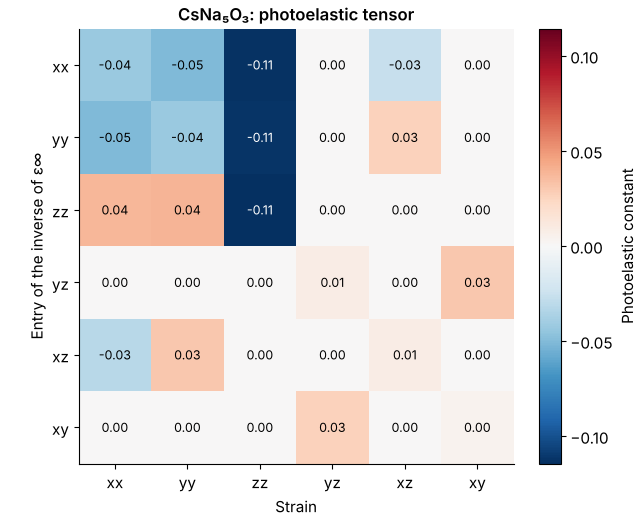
The photoelastic constants of polymorph S5 of CsNa5O3, with the atoms free: the change of each entry of the inverse of ε∞ for each strain.

The same stresses and forces give the elastic constants in GPa, with the atoms free:

```
73.7  21.4  16.2   0.0   1.9   0.0
21.4  73.7  16.2   0.0  -1.8   0.0
16.2  16.2  44.6   0.0   0.0   0.0
 0.0   0.0   0.0  10.3   0.0  -1.8
 1.9  -1.8   0.0   0.0  10.3   0.0
 0.0   0.0   0.0  -1.8   0.0  26.2
```

Their inverse gives the strains for a pressure of 1 GPa as -0.7644, -0.7644, -1.6872, 0.0000, 0.0045, 0.0000%. Through p, ε∞ then changes by -0.02907, -0.02907 and -0.01308 along x, y and z, and over 2n that is -0.00796, -0.00796 and -0.00370 in the index for each GPa.

Sound bends light in proportion to n⁶p²/ρv³. The density ρ is 3296 kg/m³, and the speed v of a compression along each axis, taken as √(C/ρ) with that axis's own constant, is 4730, 4730 and 3679 m/s. With the light's polarisation as rows and the sound's direction as columns, the figures in 10⁻¹⁵ s³/kg are:

```
0.19  0.27  2.88
0.27  0.19  2.87
0.13  0.13  2.43
```

That leaves out the coupling to shear waves along an axis of low symmetry.

The error bars are numerical, and rounded up. They leave out the functional's own error, which is usually the larger, and all effects of temperature.


These are this log's own runs. The modes and the unstrained crystal's tensors are from those of the earlier logs, whose wall times name their builds.

```
Our DFT code, r²SCAN+rVV10, the stress and forces of a strained cell: 18 atoms (P-3m1 at rest), 10×10×2 k-points, 500 eV, 4 s (median of 12 runs) on one NVIDIA H100 GPU
Our DFT code, r²SCAN, ε∞ of a strained cell: 18 atoms (P-3m1 at rest), 7×7×1 k-points, 500 eV, 62 s (median of 12 runs) on one NVIDIA H100 GPU; the unmoved cell's ε∞ took 3 s, but in a newer build
Our DFT code, r²SCAN, ε∞ of a strained cell, from a finer mesh: 18 atoms (P-3m1 at rest), 11×11×2 k-points, 500 eV, 114 s (median of 2 runs) on one NVIDIA H100 GPU
```

## Thermal expansion and heat capacity of polymorph S5

The phonons here are calculated in the learned interatomic potential that was used for the structure search.

A harmonic crystal doesn't expand. A real one does because its frequencies change with strain, so that straining it can lower the phonons' free energy at the cost of some elastic energy. Two routes are taken. The first expands to first order about the static structure, which gives every direction. The second finds the least of the free energy over several volumes, which also gives the bulk modulus against temperature, but it keeps the static shape of the cell at each volume. Neither includes the change of frequency that the phonons' own amplitudes bring.

### Polymorph S5

The structure (C2/m, 18 atoms) was taken from DFT and relaxed again in the learned potential, since phonons need a structure at rest in the forces that are used. Its volume went from 16.469 to 16.654 Å³ per atom, a change of 1.1%, and the furthest that an atom moved within the cell was 0.065 Å. The conventional cell is then a = 6.781, b = 3.915 and c = 22.585 Å, with α = 90.0°, β = 90.0° and γ = 90.0°.

The force constants come from moving each of the 18 atoms of the primitive cell by ±0.02 Å along three axes, in a supercell of 1980 atoms. On a mesh of 18×18×2 wave vectors, which avoids Γ, the frequencies reach 13.73 THz and average 6.68 THz. The lowest is 0.27 THz, so none is imaginary.

The mesh's modes are spread as follows, per atom of the crystal. Each mode is divided among the elements by their shares of its kinetic energy.

| Frequency (THz) | All | O | Na | Cs |
| --- | --- | --- | --- | --- |
| 0.00 to 0.46 | 0.0017 | 0.0003 | 0.0006 | 0.0008 |
| 0.46 to 0.92 | 0.0072 | 0.0009 | 0.0019 | 0.0045 |
| 0.92 to 1.37 | 0.0291 | 0.0024 | 0.0046 | 0.0221 |
| 1.37 to 1.83 | 0.0861 | 0.0037 | 0.0072 | 0.0752 |
| 1.83 to 2.29 | 0.1387 | 0.0053 | 0.0128 | 0.1206 |
| 2.29 to 2.75 | 0.1077 | 0.0052 | 0.0186 | 0.0839 |
| 2.75 to 3.20 | 0.0418 | 0.0068 | 0.0319 | 0.0031 |
| 3.20 to 3.66 | 0.1259 | 0.0097 | 0.1132 | 0.0030 |
| 3.66 to 4.12 | 0.1739 | 0.0123 | 0.1581 | 0.0035 |
| 4.12 to 4.58 | 0.1137 | 0.0097 | 0.1018 | 0.0021 |
| 4.58 to 5.03 | 0.1207 | 0.0144 | 0.1040 | 0.0023 |
| 5.03 to 5.49 | 0.1029 | 0.0119 | 0.0891 | 0.0019 |
| 5.49 to 5.95 | 0.0940 | 0.0112 | 0.0811 | 0.0017 |
| 5.95 to 6.41 | 0.1132 | 0.0123 | 0.0996 | 0.0013 |
| 6.41 to 6.86 | 0.1276 | 0.0153 | 0.1113 | 0.0010 |
| 6.86 to 7.32 | 0.1914 | 0.0365 | 0.1536 | 0.0013 |
| 7.32 to 7.78 | 0.2637 | 0.0833 | 0.1789 | 0.0015 |
| 7.78 to 8.24 | 0.1900 | 0.0616 | 0.1273 | 0.0011 |
| 8.24 to 8.69 | 0.2423 | 0.1359 | 0.1057 | 0.0007 |
| 8.69 to 9.15 | 0.2270 | 0.1505 | 0.0763 | 0.0003 |
| 9.15 to 9.61 | 0.1209 | 0.0904 | 0.0301 | 0.0004 |
| 9.61 to 10.07 | 0.0653 | 0.0554 | 0.0097 | 0.0002 |
| 10.07 to 10.52 | 0.0460 | 0.0409 | 0.0048 | 0.0002 |
| 10.52 to 10.98 | 0.0465 | 0.0414 | 0.0049 | 0.0002 |
| 10.98 to 11.44 | 0.0528 | 0.0460 | 0.0066 | 0.0002 |
| 11.44 to 11.90 | 0.0628 | 0.0530 | 0.0097 | 0.0001 |
| 11.90 to 12.35 | 0.0472 | 0.0379 | 0.0092 | 0.0001 |
| 12.35 to 12.81 | 0.0338 | 0.0261 | 0.0076 | 0.0001 |
| 12.81 to 13.27 | 0.0175 | 0.0132 | 0.0042 | 0.0000 |
| 13.27 to 13.73 | 0.0089 | 0.0067 | 0.0022 | 0.0000 |

#### Heat capacity and entropy

With x = hν/kT, a mode adds k·x²eˣ/(eˣ − 1)² to the heat capacity, k[x/(eˣ − 1) − ln(1 − e⁻ˣ)] to the entropy, and hν/2 + kT ln(1 − e⁻ˣ) to the free energy. These are averaged over the mesh, and given per atom. The mean square frequency is 52.74 THz², which corresponds to a Debye temperature of (h/k)·√(5⟨ν²⟩/3) = 450 K.

| T (K) | Free energy (meV) | Energy (meV) | Entropy (k) | Cv (k) | Cv (J/(g K)) |
| --- | --- | --- | --- | --- | --- |
| 0 | 41.42 | 41.42 | 0.0000 | 0.0000 | 0.0000 |
| 30 | 41.35 | 41.59 | 0.0910 | 0.2222 | 0.0562 |
| 40 | 41.24 | 41.85 | 0.1759 | 0.3789 | 0.0958 |
| 50 | 41.04 | 42.25 | 0.2788 | 0.5522 | 0.1397 |
| 75 | 40.12 | 43.94 | 0.5904 | 1.0185 | 0.2576 |
| 100 | 38.47 | 46.61 | 0.9440 | 1.4483 | 0.3663 |
| 125 | 36.05 | 50.11 | 1.3057 | 1.7913 | 0.4531 |
| 150 | 32.85 | 54.26 | 1.6563 | 2.0498 | 0.5185 |
| 200 | 24.31 | 63.89 | 2.2967 | 2.3855 | 0.6034 |
| 250 | 13.19 | 74.62 | 2.8515 | 2.5776 | 0.6520 |
| 300 | −0.16 | 85.99 | 3.3326 | 2.6945 | 0.6815 |
| 350 | −15.45 | 97.78 | 3.7540 | 2.7697 | 0.7006 |
| 400 | −32.44 | 109.83 | 4.1274 | 2.8207 | 0.7134 |
| 450 | −50.96 | 122.06 | 4.4618 | 2.8567 | 0.7225 |
| 500 | −70.84 | 134.43 | 4.7642 | 2.8829 | 0.7292 |
| 600 | −114.24 | 159.44 | 5.2932 | 2.9178 | 0.7380 |
| 700 | −161.85 | 184.68 | 5.7447 | 2.9392 | 0.7434 |
| 800 | −213.08 | 210.07 | 6.1382 | 2.9532 | 0.7470 |
| 900 | −267.51 | 235.56 | 6.4866 | 2.9629 | 0.7494 |
| 1000 | −324.78 | 261.13 | 6.7991 | 2.9699 | 0.7512 |

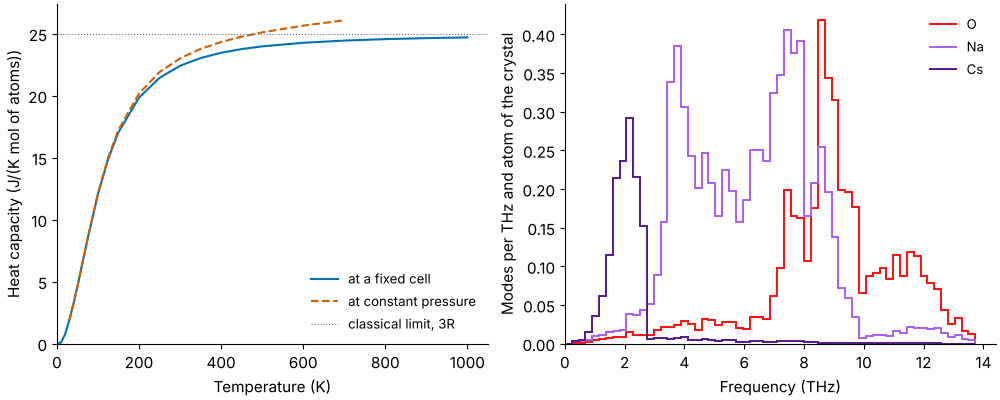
The lattice's heat capacity in S5 (left), and the density of the phonons from which it comes, divided among the elements by their shares of each mode's kinetic energy (right). The curve at constant pressure ends before the strain from warming passes 1.7% in the mean or 3% in one direction.

#### Stiffness

The cell was strained by ±0.6% in each of the six Voigt directions, with shears as engineering strains, and its atoms were relaxed each time. x, y and z are the Cartesian axes in which the conventional cell's unit vectors are a = (0.999, 0.000, 0.032), b = (0.000, 1.000, 0.000), c = (−0.032, 0.000, 0.999). Stresses are in GPa, and positive in tension.

| Strain | xx | yy | zz | yz | xz | xy | Energy (meV/atom) | Largest shift (Å) |
| --- | --- | --- | --- | --- | --- | --- | --- | --- |
| +xx | 0.415 | 0.110 | 0.077 | 0.000 | 0.019 | 0.000 | 0.130 | 0.013 |
| −xx | −0.435 | −0.118 | −0.086 | 0.000 | −0.020 | 0.000 | 0.135 | 0.012 |
| +yy | 0.110 | 0.417 | 0.075 | 0.000 | −0.011 | 0.000 | 0.131 | 0.014 |
| −yy | −0.117 | −0.437 | −0.083 | 0.000 | 0.012 | 0.000 | 0.135 | 0.013 |
| +zz | 0.072 | 0.070 | 0.207 | 0.000 | −0.001 | 0.000 | 0.067 | 0.035 |
| −zz | −0.091 | −0.089 | −0.254 | 0.000 | 0.001 | 0.000 | 0.077 | 0.031 |
| +yz | −0.002 | −0.002 | −0.006 | 0.050 | 0.004 | −0.008 | 0.016 | 0.044 |
| −yz | −0.002 | −0.002 | −0.006 | −0.050 | 0.004 | 0.008 | 0.016 | 0.044 |
| +xz | 0.018 | −0.012 | −0.007 | 0.000 | 0.048 | 0.000 | 0.015 | 0.045 |
| −xz | −0.021 | 0.008 | −0.006 | 0.000 | −0.056 | 0.000 | 0.017 | 0.043 |
| +xy | −0.002 | −0.001 | −0.001 | −0.008 | 0.000 | 0.157 | 0.049 | 0.010 |
| −xy | −0.002 | −0.002 | −0.001 | 0.008 | 0.000 | −0.157 | 0.049 | 0.010 |

Each column of the stiffness is the difference between two such stresses over 0.012. So C₁₁ = (0.415 − (−0.435))/0.012 = 70.8 GPa. Making the matrix symmetric and giving it the relaxed structure's symmetry changes no entry by more than 0.2 GPa.

| C (GPa) | xx | yy | zz | yz | xz | xy |
| --- | --- | --- | --- | --- | --- | --- |
| xx | 70.8 | 19.0 | 13.5 | 0.0 | 3.2 | 0.0 |
| yy | 19.0 | 71.2 | 13.2 | 0.0 | −1.8 | 0.0 |
| zz | 13.5 | 13.2 | 38.4 | 0.0 | −0.3 | 0.0 |
| yz | 0.0 | 0.0 | 0.0 | 8.3 | 0.0 | −1.4 |
| xz | 3.2 | −1.8 | −0.3 | 0.0 | 8.6 | 0.0 |
| xy | 0.0 | 0.0 | 0.0 | −1.4 | 0.0 | 26.2 |

Its least eigenvalue is 8.2 GPa, so it resists every strain. Its inverse is the compliance S, and one over the sum of S's upper left nine entries is the static bulk modulus under even pressure, 27.3 GPa.

#### Grüneisen parameters

The force constants were calculated again in each of the twelve strained cells. A mode with eigenvector e and angular frequency ω then has γᵢ = −⟨e|∂D/∂εᵢ|e⟩/(2ω²) = −∂ln ω/∂εᵢ, where D is the dynamical matrix, and its volume parameter is the mean of γ along x, y and z. The optical modes at Γ are these. Each tensor is given the relaxed structure's symmetry, since a supercell can have less. Modes within 0.005 THz share their mean. No separate long-range electric term is added to the phonons, so the splitting of longitudinal from transverse optical modes is missing at Γ and rough near it.

| Mode | THz | Mostly | γ xx | γ yy | γ zz | γ volume |
| --- | --- | --- | --- | --- | --- | --- |
| 4 | 0.75 | Cs 73% | 1.71 | 1.71 | 6.12 | 3.18 |
| 5 | 0.76 | Cs 73% | 1.71 | 1.71 | 6.12 | 3.18 |
| 6 | 1.33 | Cs 68% | 3.47 | 3.46 | 9.64 | 5.53 |
| 7 | 1.41 | Cs 43% | 0.33 | 0.33 | 0.98 | 0.54 |
| 8 | 1.41 | Cs 43% | 0.33 | 0.33 | 0.98 | 0.54 |
| 9 | 2.23 | Na 60% | 0.42 | 0.42 | 1.08 | 0.64 |
| 10 | 2.23 | Na 60% | 0.42 | 0.42 | 1.08 | 0.64 |
| 11 | 2.31 | Na 44% | 0.15 | 0.15 | 1.59 | 0.63 |
| 12 | 3.11 | Na 69% | 0.30 | 0.30 | 0.76 | 0.45 |
| 13 | 3.11 | Na 69% | 0.30 | 0.30 | 0.76 | 0.45 |
| 14 | 3.72 | Na 60% | 0.45 | 0.44 | 2.15 | 1.01 |
| 15 | 3.98 | Na 70% | 0.27 | 0.27 | 0.58 | 0.38 |
| 16 | 3.99 | Na 70% | 0.23 | 0.23 | 0.47 | 0.31 |
| 17 | 4.75 | Na 67% | 0.20 | 0.20 | 0.49 | 0.30 |
| 18 | 4.75 | Na 67% | 0.17 | 0.17 | 0.56 | 0.30 |
| 19 | 5.02 | Na 67% | −0.03 | −0.03 | 0.57 | 0.17 |
| 20 | 5.03 | Na 68% | −0.03 | −0.03 | 0.57 | 0.17 |
| 21 | 5.03 | Na 70% | 0.09 | 0.09 | 0.95 | 0.38 |
| 22 | 6.25 | Na 81% | 0.08 | 0.08 | 1.38 | 0.52 |
| 23 | 6.44 | Na 96% | 1.12 | 1.12 | 0.49 | 0.91 |
| 24 | 6.44 | Na 96% | 1.12 | 1.12 | 0.49 | 0.91 |
| 25 | 6.78 | Na 95% | 1.04 | 1.04 | 0.45 | 0.84 |
| 26 | 6.78 | Na 95% | 1.04 | 1.04 | 0.45 | 0.84 |
| 27 | 7.04 | Na 97% | 1.04 | 1.04 | 0.44 | 0.84 |
| 28 | 7.05 | Na 97% | 1.04 | 1.04 | 0.44 | 0.84 |
| 29 | 7.17 | Na 87% | 0.37 | 0.37 | 1.14 | 0.63 |
| 30 | 7.22 | Na 99% | 1.04 | 1.04 | 0.43 | 0.84 |
| 31 | 7.22 | Na 99% | 1.04 | 1.04 | 0.43 | 0.84 |
| 32 | 7.28 | Na 93% | 0.25 | 0.25 | 1.32 | 0.61 |
| 33 | 7.35 | Na 99% | 0.68 | 0.68 | 0.73 | 0.70 |
| 34 | 7.39 | Na 100% | 0.67 | 0.67 | 0.65 | 0.66 |
| 35 | 7.47 | Na 96% | 0.80 | 0.80 | 0.54 | 0.71 |
| 36 | 7.49 | O 57% | 2.31 | 2.32 | 0.52 | 1.72 |
| 37 | 7.49 | O 59% | 2.31 | 2.32 | 0.52 | 1.72 |
| 38 | 7.50 | O 60% | 2.33 | 2.34 | 0.56 | 1.74 |
| 39 | 7.50 | O 60% | 2.33 | 2.34 | 0.56 | 1.74 |
| 40 | 7.61 | Na 100% | 0.67 | 0.67 | 0.53 | 0.62 |
| 41 | 8.50 | O 74% | 2.69 | 2.69 | 0.44 | 1.94 |
| 42 | 8.51 | O 74% | 2.69 | 2.69 | 0.44 | 1.94 |
| 43 | 8.51 | O 74% | 2.66 | 2.66 | 0.39 | 1.91 |
| 44 | 8.52 | O 74% | 2.66 | 2.66 | 0.39 | 1.91 |
| 45 | 8.55 | O 74% | 2.70 | 2.71 | 0.41 | 1.94 |
| 46 | 8.55 | O 74% | 2.63 | 2.63 | 0.39 | 1.89 |
| 47 | 8.58 | O 74% | 2.70 | 2.70 | 0.42 | 1.94 |
| 48 | 8.59 | O 74% | 2.70 | 2.70 | 0.40 | 1.93 |
| 49 | 9.70 | O 74% | −0.23 | −0.23 | 0.42 | −0.01 |
| 50 | 11.90 | O 94% | 0.51 | 0.51 | 0.62 | 0.55 |
| 51 | 12.26 | O 88% | 0.44 | 0.44 | 0.66 | 0.52 |
| 52 | 12.54 | O 83% | 0.37 | 0.36 | 0.80 | 0.51 |
| 53 | 13.19 | O 78% | 0.23 | 0.23 | 0.81 | 0.43 |
| 54 | 13.61 | O 76% | 0.27 | 0.27 | 1.17 | 0.57 |

Over the whole mesh, with the branches numbered by frequency at each wave vector:

| Branch | Range (THz) | Mean γ | Its standard deviation | Heat capacity at 300 K (k) | Mostly |
| --- | --- | --- | --- | --- | --- |
| 1 | 0.27 to 2.21 | 1.35 | 0.56 | 0.994 | Cs 92% |
| 2 | 0.30 to 2.25 | 1.83 | 0.37 | 0.994 | Cs 93% |
| 3 | 0.44 to 2.32 | 1.58 | 0.48 | 0.992 | Cs 88% |
| 4 | 0.74 to 2.35 | 1.82 | 0.14 | 0.992 | Cs 88% |
| 5 | 0.80 to 2.55 | 1.18 | 0.21 | 0.989 | Cs 91% |
| 6 | 1.11 to 2.70 | 2.34 | 0.36 | 0.988 | Cs 90% |
| 7 | 1.43 to 3.55 | 1.66 | 0.42 | 0.980 | Na 86% |
| 8 | 1.52 to 3.73 | 1.49 | 0.45 | 0.977 | Na 86% |
| 9 | 2.07 to 3.77 | 1.49 | 0.38 | 0.976 | Na 87% |
| 10 | 2.24 to 3.89 | 1.39 | 0.38 | 0.974 | Na 88% |
| 11 | 2.46 to 4.01 | 1.43 | 0.29 | 0.972 | Na 89% |
| 12 | 3.07 to 4.20 | 1.35 | 0.33 | 0.969 | Na 89% |
| 13 | 3.12 to 4.44 | 1.16 | 0.29 | 0.966 | Na 87% |
| 14 | 3.74 to 4.63 | 1.15 | 0.23 | 0.962 | Na 88% |
| 15 | 3.96 to 4.89 | 1.10 | 0.29 | 0.959 | Na 87% |
| 16 | 3.99 to 5.29 | 0.95 | 0.24 | 0.954 | Na 86% |
| 17 | 4.67 to 5.35 | 0.97 | 0.26 | 0.950 | Na 87% |
| 18 | 4.77 to 5.45 | 1.00 | 0.24 | 0.945 | Na 87% |
| 19 | 5.03 to 5.93 | 0.91 | 0.25 | 0.939 | Na 86% |
| 20 | 5.04 to 6.01 | 0.86 | 0.25 | 0.935 | Na 85% |
| 21 | 5.08 to 6.19 | 0.82 | 0.16 | 0.930 | Na 87% |
| 22 | 5.87 to 6.45 | 0.78 | 0.14 | 0.922 | Na 87% |
| 23 | 6.04 to 6.61 | 0.77 | 0.15 | 0.917 | Na 87% |
| 24 | 6.29 to 6.85 | 0.86 | 0.20 | 0.914 | Na 88% |
| 25 | 6.50 to 7.13 | 0.69 | 0.15 | 0.906 | Na 83% |
| 26 | 6.67 to 7.16 | 0.79 | 0.10 | 0.903 | Na 83% |
| 27 | 6.77 to 7.33 | 0.79 | 0.23 | 0.899 | Na 81% |
| 28 | 7.01 to 7.58 | 0.94 | 0.26 | 0.895 | Na 68% |
| 29 | 7.13 to 7.70 | 0.91 | 0.23 | 0.892 | Na 69% |
| 30 | 7.17 to 7.79 | 0.93 | 0.28 | 0.889 | Na 65% |
| 31 | 7.22 to 7.87 | 0.98 | 0.21 | 0.886 | Na 64% |
| 32 | 7.30 to 7.93 | 0.91 | 0.22 | 0.884 | Na 69% |
| 33 | 7.34 to 8.02 | 0.81 | 0.22 | 0.882 | Na 75% |
| 34 | 7.38 to 8.32 | 0.79 | 0.27 | 0.879 | Na 72% |
| 35 | 7.46 to 8.38 | 0.87 | 0.30 | 0.877 | Na 71% |
| 36 | 7.49 to 8.58 | 0.84 | 0.21 | 0.874 | Na 70% |
| 37 | 7.50 to 8.70 | 0.88 | 0.15 | 0.869 | Na 65% |
| 38 | 7.53 to 8.75 | 0.89 | 0.16 | 0.865 | Na 61% |
| 39 | 7.61 to 8.78 | 1.15 | 0.36 | 0.859 | O 52% |
| 40 | 7.67 to 8.93 | 1.43 | 0.32 | 0.855 | O 65% |
| 41 | 8.50 to 8.96 | 1.56 | 0.30 | 0.853 | O 66% |
| 42 | 8.52 to 9.07 | 1.59 | 0.28 | 0.851 | O 67% |
| 43 | 8.54 to 9.21 | 1.58 | 0.34 | 0.849 | O 70% |
| 44 | 8.55 to 9.26 | 1.21 | 0.43 | 0.846 | O 60% |
| 45 | 8.56 to 9.60 | 0.95 | 0.26 | 0.840 | O 77% |
| 46 | 8.59 to 9.68 | 0.97 | 0.27 | 0.838 | O 73% |
| 47 | 8.59 to 9.88 | 0.96 | 0.26 | 0.831 | O 79% |
| 48 | 8.81 to 9.92 | 0.76 | 0.18 | 0.822 | O 82% |
| 49 | 9.73 to 11.25 | 0.82 | 0.15 | 0.802 | O 87% |
| 50 | 10.14 to 11.92 | 0.52 | 0.08 | 0.782 | O 91% |
| 51 | 10.38 to 12.28 | 0.62 | 0.07 | 0.765 | O 87% |
| 52 | 10.50 to 12.68 | 0.67 | 0.05 | 0.750 | O 82% |
| 53 | 10.70 to 13.16 | 0.70 | 0.06 | 0.738 | O 80% |
| 54 | 10.78 to 13.73 | 0.75 | 0.06 | 0.729 | O 80% |

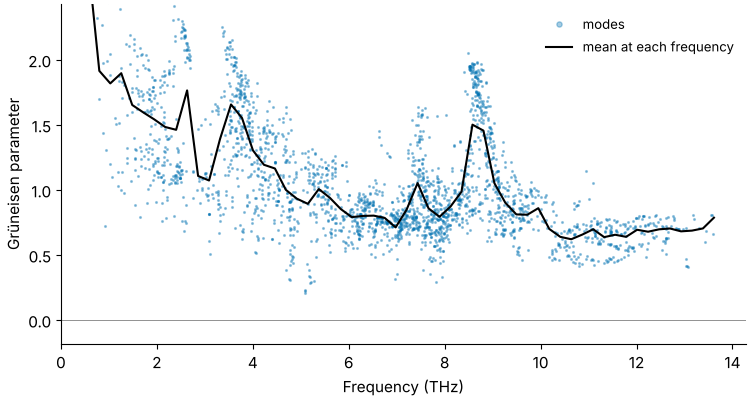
The volume Grüneisen parameters of 2,500 modes of S5 picked at random from the mesh, of which 15 lie outside the plot. A positive one softens as the crystal swells. Modes with a negative one hold 0.0% of the heat capacity at 300 K.

#### Expansion to first order

Warming at a fixed cell builds up a thermal pressure, positive in compression, whose slope with temperature is Σ c·γᵢ/V over the modes, where c is a mode's heat capacity. Letting the cell yield turns that into α = S·Σ c·γ/V. At 300 K, Cv = 2.6945 k per atom and V = 16.654 Å³ per atom, so Cv/V = 2.2337 MPa/K.

| Direction | γ, weighted by heat capacity | Thermal pressure's slope (MPa/K) | α (10⁻⁶/K) |
| --- | --- | --- | --- |
| xx | 1.276 | 2.850 | 28.13 |
| yy | 1.277 | 2.852 | 28.13 |
| zz | 0.747 | 1.668 | 23.84 |
| yz | 0.000 | 0.000 | 0.00 |
| xz | 0.017 | 0.038 | 0.27 |
| xy | 0.000 | 0.000 | 0.00 |

The first three add up to a volume coefficient of 80.1×10⁻⁶/K, and the shears are engineering strains. The tensor's principal values are 23.8, 28.1, 28.1×10⁻⁶/K. Zero-point motion alone swells the static cell by 1.27% in volume. The heat capacity at constant pressure adds T·V·α·C·α, which is 0.0724 k per atom at 300 K.

| T (K) | γ = αBV/Cv | α along a (10⁻⁶/K) | along b | along c | α volume | Volume over the static one (%) | Cp (J/(K mol of atoms)) |
| --- | --- | --- | --- | --- | --- | --- | --- |
| 30 | 1.535 | 2.61 | 2.61 | 5.13 | 10.35 | 1.279 | 1.849 |
| 40 | 1.414 | 4.55 | 4.55 | 7.13 | 16.24 | 1.292 | 3.153 |
| 50 | 1.317 | 6.61 | 6.61 | 8.82 | 22.04 | 1.311 | 4.598 |
| 75 | 1.161 | 11.74 | 11.74 | 12.37 | 35.84 | 1.384 | 8.497 |
| 100 | 1.085 | 16.16 | 16.16 | 15.32 | 47.63 | 1.489 | 12.111 |
| 125 | 1.045 | 19.56 | 19.56 | 17.64 | 56.76 | 1.620 | 15.018 |
| 150 | 1.022 | 22.07 | 22.07 | 19.40 | 63.53 | 1.771 | 17.231 |
| 200 | 0.998 | 25.26 | 25.26 | 21.70 | 72.21 | 2.112 | 20.160 |
| 250 | 0.987 | 27.05 | 27.05 | 23.03 | 77.13 | 2.487 | 21.897 |
| 300 | 0.980 | 28.13 | 28.13 | 23.84 | 80.10 | 2.880 | 23.005 |
| 350 | 0.976 | 28.82 | 28.82 | 24.36 | 82.01 | 3.286 | 23.766 |
| 400 | 0.974 | 29.29 | 29.29 | 24.72 | 83.29 | 3.699 | 24.322 |
| 450 | 0.972 | 29.62 | 29.62 | 24.97 | 84.20 | 4.118 | 24.751 |
| 500 | 0.971 | 29.86 | 29.86 | 25.15 | 84.86 | 4.541 | 25.098 |
| 600 | 0.969 | 30.17 | 30.17 | 25.39 | 85.74 | 5.394 | 25.642 |
| 700 | 0.968 | 30.37 | 30.37 | 25.54 | 86.28 | 6.255 | 26.071 |

Under 30 K the mesh is too coarse for the few modes that count. By 800 K the strain from warming has passed 1.7% in the mean or 3% in one direction, and a theory of first order gives no value.

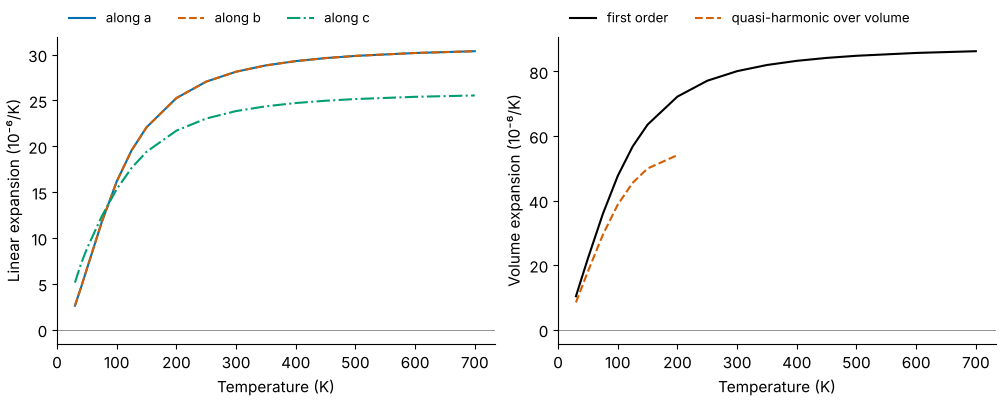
The coefficients of thermal expansion of S5, along the conventional cell's axes to first order (left) and of its volume (right). The first-order curves end before the strain from warming passes 1.7% in the mean or 3% in one direction. The quasi-harmonic curve ends where its least free energy leaves the volumes in the fit, or at 1,000 K.

#### The quasi-harmonic approximation over volume

At each of these volumes the cell's shape and the atoms were relaxed in the static potential, and the phonons were calculated again. Energies are in meV per atom, the static one being measured from the static minimum.

| Change (%) | Volume (Å³/atom) | Static energy | Static pressure (GPa) | Lowest mode (THz) | Mean (THz) | Phonons' free energy at 0 K | 300 K | 600 K | 900 K | In the fit |
| --- | --- | --- | --- | --- | --- | --- | --- | --- | --- | --- |
| −3.5 | 16.071 | 2.11 | 1.258 | 0.32 | 6.925 | 42.96 | 3.23 | −107.93 | −258.17 | yes |
| −2.0 | 16.321 | 0.64 | 0.648 | 0.30 | 6.809 | 42.24 | 1.68 | −110.81 | −262.43 | yes |
| −1.0 | 16.488 | 0.15 | 0.300 | 0.28 | 6.738 | 41.80 | 0.70 | −112.63 | −265.13 | yes |
| 0.0 | 16.654 | 0.00 | 0.000 | 0.28 | 6.676 | 41.42 | −0.16 | −114.24 | −267.51 | yes |
| 1.0 | 16.821 | 0.13 | −0.244 | 0.23 | 6.624 | 41.09 | −0.92 | −115.68 | −269.63 | yes |
| 2.0 | 16.987 | 0.49 | −0.436 | 0.20 | 6.582 | 40.83 | −1.47 | −116.69 | −271.14 | yes |
| 3.5 | 17.237 | 1.36 | −0.647 | 0.09i | 6.533 | 40.53 | −2.17 | −118.00 | −273.06 | no |
| 5.0 | 17.487 | 2.36 | −0.577 | 0.20i | 6.543 | 40.59 | −2.08 | −117.82 | −272.79 | no |
| 7.0 | 17.820 | 3.00 | −0.139 | 0.12 | 6.636 | 41.17 | −0.77 | −115.39 | −269.21 | no |
| 9.5 | 18.236 | 3.47 | −0.285 | 0.18 | 6.602 | 40.96 | −1.25 | −116.29 | −270.54 | no |

Modes that are imaginary or under 0.1 THz are left out of the sums, and take their entropy with them. So the fit uses the longest run of volumes round the static one in which a real lowest mode keeps a third of its frequency, the share that is left out changes by under 0.05%, the cell relaxed, and the results lie on smooth curves.

The static energy is fitted by a third-order Birch–Murnaghan curve, which gives the calculated pressures within 0.02 GPa, and the phonons' free energy by a parabola, which misses it at 300 K by at most 0.048 meV per atom. Their sum F is least at the equilibrium volume. There B = V·∂²F/∂V², α = (∂s/∂V)/B with s the entropy, and Cp = Cv + T·V·B·α².

| T (K) | Volume (Å³/atom) | B (GPa) | α volume (10⁻⁶/K) | The same to first order | Cp (J/(K mol of atoms)) |
| --- | --- | --- | --- | --- | --- |
| 0 | 16.8498 | 26.7 | 0.0 | 0.0 | 0.000 |
| 50 | 16.8557 | 26.6 | 18.0 | 22.0 | 4.677 |
| 75 | 16.8656 | 26.6 | 29.4 | 35.8 | 8.603 |
| 100 | 16.8803 | 26.5 | 38.7 | 47.6 | 12.216 |
| 125 | 16.8981 | 26.5 | 45.5 | 56.8 | 15.098 |
| 150 | 16.9183 | 26.5 | 49.9 | 63.5 | 17.272 |
| 200 | 16.9627 | 26.5 | 54.1 | 72.2 | 20.100 |

By 250 K the least free energy has left the volumes in the fit, and no value is given.

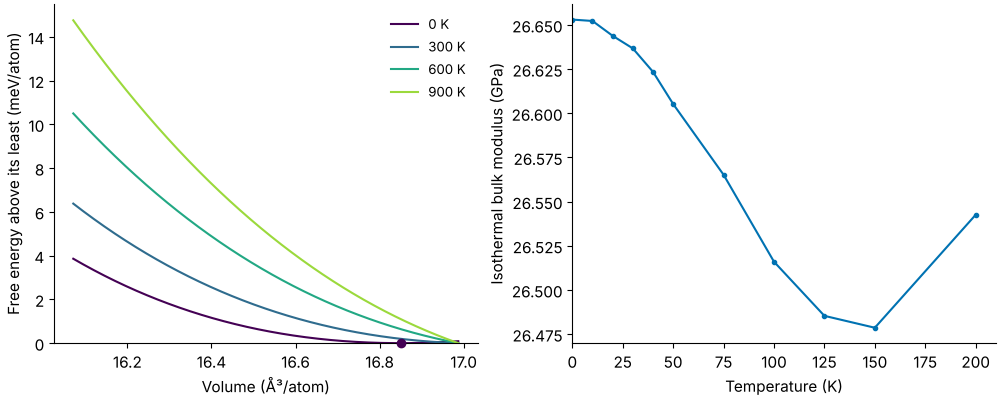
The fitted quasi-harmonic free energy of S5 against volume, each curve measured from its own lowest value, with a dot on each minimum that lies inside the range (left). The bulk modulus is the curvature at the minimum (right).

#### Error bars

The first-order calculation was repeated with a supercell of 828 atoms, a mesh of 14×14×2 and strains of ±1.0%. Its lowest mode is 0.30 THz. At 300 K the two runs give the following.

| Run | α along a (10⁻⁶/K) | along b | along c | α volume | γ = αBV/Cv | Static B (GPa) | Cp (J/(K mol of atoms)) | Entropy (J/(K mol of atoms)) |
| --- | --- | --- | --- | --- | --- | --- | --- | --- |
| Main | 28.13 | 28.13 | 23.84 | 80.10 | 0.98 | 27.34 | 23.01 | 27.71 |
| Repeated | 28.07 | 28.07 | 24.24 | 80.38 | 0.98 | 27.23 | 23.01 | 27.71 |

The route over volume ends at 200 K, so the two theories' difference there is carried to 300 K in proportion to the temperature.

The potential was tested against r²SCAN+rVV10 in a cell of 18 atoms of S5, at rest and with every atom moved at random by about 0.06 Å along each axis, one way and then the opposite way. The part of the forces that changes sign is harmonic, and the part that keeps its sign is anharmonic.

| Part | DFT's rms force (eV/Å) | The potential's over DFT's, by least squares | Rms miss |
| --- | --- | --- | --- |
| Harmonic | 0.2761 | 0.99 | 3% |
| Anharmonic | 0.0463 | 0.94 | 9% |

Scaling each set of constants to match DFT gives a further row. The expansion goes as the cubic constants over the square of the harmonic ones, γ as their plain ratio, B as the harmonic ones, and the entropy as −1.5R times their logarithm.

| Value | Source | Arithmetic | Change |
| --- | --- | --- | --- |
| Volume expansion, first order (10⁻⁶/K) | supercell, mesh and strain | 80.38 − 80.10 | 0.28 |
| Volume expansion, first order (10⁻⁶/K) | the two theories | (54.08 − 72.21) × 300/200 | −27.19 |
| Volume expansion, first order (10⁻⁶/K) | the overall force ratio to DFT | 80.10 × (0.99²/0.94 − 1) | 3.42 |
| Grüneisen parameter, αBV/Cv | supercell, mesh and strain | 0.98 − 0.98 | 0.00 |
| Grüneisen parameter, αBV/Cv | the two theories | −27.19 × 0.0122, which is BV/Cv in 10⁶ K | −0.33 |
| Grüneisen parameter, αBV/Cv | the overall force ratio to DFT | 0.98 × (0.99/0.94 − 1) | 0.05 |
| Cp (J/(K mol of atoms)) | supercell, mesh and strain | 23.01 − 23.01 | 0.00 |
| Cp (J/(K mol of atoms)) | the expansion's bar | 2 × 27.41/80.10 × 0.60, which is Cp − Cv | 0.41 |
| Vibrational entropy (J/(K mol of atoms)) | supercell, mesh and strain | 27.71 − 27.71 | 0.00 |
| Vibrational entropy (J/(K mol of atoms)) | the overall force ratio to DFT | 1.5R × ln 0.99 | −0.13 |
| Static bulk modulus (GPa) | supercell, mesh and strain | 27.23 − 27.34 | −0.11 |
| Static bulk modulus (GPa) | the overall force ratio to DFT | 27.34 × (1/0.99 − 1) | 0.28 |

A value's bar is the root of the sum of the squares of its changes, and at least one in the last place that is printed.

### The polymorph's values

| At 300 K | Value | Error bar | The bar covers |
| --- | --- | --- | --- |
| Volume expansion, first order (10⁻⁶/K) | 80.1 | ±27.4 | supercell, mesh and strain; the two theories; the overall force ratio to DFT |
| Grüneisen parameter, αBV/Cv | 0.98 | ±0.33 | supercell, mesh and strain; the two theories; the overall force ratio to DFT |
| Cp (J/(K mol of atoms)) | 23.01 | ±0.41 | supercell, mesh and strain; the expansion's bar |
| Vibrational entropy (J/(K mol of atoms)) | 27.71 | ±0.13 | supercell, mesh and strain; the overall force ratio to DFT |
| Static bulk modulus (GPa) | 27.3 | ±0.3 | supercell, mesh and strain; the overall force ratio to DFT |
| Cp (J/(g K)) | 0.700 | ±0.012 | supercell, mesh and strain; the expansion's bar |
| Debye temperature of the hot limit, from the mean square frequency (K) | 450 | not calculated | nothing |

The linear expansion of S5 at 300 K, to first order and in 10⁻⁶/K, is:

| Run | Along a | Along b | Along c | Least principal value | Middle | Greatest |
| --- | --- | --- | --- | --- | --- | --- |
| Main | 28.1 | 28.1 | 23.8 | 23.8 | 28.1 | 28.1 |
| Repeated with other settings | 28.1 | 28.1 | 24.2 | 24.2 | 28.1 | 28.1 |

As a test, six supercells were drawn from the harmonic phonons' own distribution of displacements, with zero-point motion. This is the rms force that the harmonic constants miss in them, as a share of the whole, at the first of 100, 300 and 600 K where it passes 40%. The test's supercell is smaller than the phonons', and has harmonic constants of its own. A large share need not shift an element's mean frequency much.

| T (K) | All atoms of S5 | O | Na | Cs |
| --- | --- | --- | --- | --- |
| 600 | 45% | 46% | 44% | 37% |

No bar covers anharmonicity beyond the quasi-harmonic level or the functional's error. The test against DFT enters only as overall ratios of the forces in a fixed cell, and strains nothing, so the potential's error can be far over these bars, most of all in the bulk modulus. In S5 45% of the rms force at 600 K isn't harmonic, so its values at that temperature and above are rough. No separate long-range electric term is added to the phonons, so the splitting of longitudinal from transverse optical modes is missing at Γ and rough near it. Values above room temperature assume that the phase survives.

## Thermal conductivity of the lattice of polymorph S5

The phonons here are calculated in the learned interatomic potential that was used for the structure search.

Phonons carry heat in two ways. Each mode travels as a particle until it is scattered, which gives κ = Σ c·v·v·τ/V from its heat capacity c, group velocity v and lifetime τ. Where branches lie closer together than their widths, heat also passes between them like a wave. That second part, the coherence, comes from the terms of the Green–Kubo formula that join two different branches at one wave vector, each weighted by a Lorentzian of their difference in frequency with the sum of their widths. It is negligible in simple crystals, but its share grows with temperature, and it can dominate in large or soft cells. Both need the modes' widths, and so the cubic part of the energy.

### Polymorph S5

The structure (18 atoms in the primitive cell) is at rest in the potential, and its harmonic constants come from a supercell of 1980 atoms.

#### How anharmonic it is

Six supercells were drawn at each temperature from the harmonic phonons' own distribution of displacements, with zero-point motion and without modes under 0.3 THz. The measure is the rms of the force that the harmonic constants miss, over the rms of the whole force. The test's supercell is smaller than the phonons', and has harmonic constants of its own. Perturbation theory is taken here to be rough where that passes 0.4.

| T (K) | All atoms | O | Na | Cs |
| --- | --- | --- | --- | --- |
| 100 | 0.212 | 0.202 | 0.220 | 0.218 |
| 300 | 0.307 | 0.311 | 0.308 | 0.277 |
| 600 | 0.447 | 0.463 | 0.445 | 0.371 |

#### Third-order force constants

Each atom of the primitive cell was moved by ±0.03 Å along each axis, together with each atom within 5.65 Å of it, in a supercell of 216 atoms. That took 28,728 supercells. From the force F on a third atom, Φ = −[F(+,+) − F(+,−) − F(−,+) + F(−,−)]/(4h²), where h is the step. The constants were kept for the 18,042 ordered sets of three atoms, the first in the primitive cell, that all lie within that range of one another. They should not depend on the order of the three, and averaging over the orders changed them by 1.87%. They should also sum to zero over any one atom, since moving the whole crystal costs nothing. The cut-off breaks that rule slightly, and restoring it changed them by 1.48%.

#### Widths

A mode decays into two others, or merges with one, at a rate given by the golden rule, and its width is that rate over 2π. The sum runs over a mesh of 588 wave vectors, of which 64 are distinct, with tetrahedra for the conservation of energy. Natural isotopes add a width that doesn't depend on temperature. Widths here are full widths in THz, and a lifetime is τ = 1/(2π × width). These are the optical modes at Γ. The rule fails for a mode that is wider than its frequency, and overstates the isotopes' width in a flat branch. Modes within 0.005 THz, as those are that symmetry makes equal, share their mean width. No separate long-range electric term is added to the phonons, so the splitting of longitudinal from transverse optical modes is missing at Γ and rough near it.

| Mode | THz | Width at 100 K | 300 K | 600 K | From isotopes | Lifetime at 300 K (ps) |
| --- | --- | --- | --- | --- | --- | --- |
| 4 | 0.76 | 0.0015 | 0.0060 | 0.0124 | 0.0000 | 26.6 |
| 5 | 0.76 | 0.0015 | 0.0060 | 0.0124 | 0.0000 | 26.6 |
| 6 | 1.33 | 0.0024 | 0.0109 | 0.0230 | 0.0000 | 14.6 |
| 7 | 1.41 | 0.0021 | 0.0122 | 0.0263 | 0.0000 | 13.1 |
| 8 | 1.41 | 0.0021 | 0.0122 | 0.0263 | 0.0000 | 13.1 |
| 9 | 2.23 | 0.0051 | 0.0285 | 0.0615 | 0.0000 | 5.58 |
| 10 | 2.23 | 0.0051 | 0.0285 | 0.0615 | 0.0000 | 5.58 |
| 11 | 2.31 | 0.0059 | 0.0330 | 0.0717 | 0.0000 | 4.82 |
| 12 | 3.11 | 0.0116 | 0.0555 | 0.1179 | 0.0000 | 2.87 |
| 13 | 3.11 | 0.0116 | 0.0555 | 0.1179 | 0.0000 | 2.87 |
| 14 | 3.72 | 0.0181 | 0.0842 | 0.1785 | 0.0000 | 1.89 |
| 15 | 3.98 | 0.0244 | 0.0951 | 0.1974 | 0.0000 | 1.67 |
| 16 | 3.99 | 0.0229 | 0.0888 | 0.1842 | 0.0000 | 1.79 |
| 17 | 4.75 | 0.0284 | 0.1138 | 0.2357 | 0.0000 | 1.40 |
| 18 | 4.75 | 0.0281 | 0.1137 | 0.2360 | 0.0000 | 1.40 |
| 19 | 5.03 | 0.0228 | 0.0909 | 0.1883 | 0.0000 | 1.75 |
| 20 | 5.03 | 0.0228 | 0.0909 | 0.1883 | 0.0000 | 1.75 |
| 21 | 5.03 | 0.0322 | 0.1368 | 0.2859 | 0.0000 | 1.16 |
| 22 | 6.25 | 0.0431 | 0.1551 | 0.3186 | 0.0000 | 1.03 |
| 23 | 6.44 | 0.0289 | 0.1074 | 0.2219 | 0.0000 | 1.48 |
| 24 | 6.44 | 0.0289 | 0.1074 | 0.2219 | 0.0000 | 1.48 |
| 25 | 6.78 | 0.0380 | 0.1346 | 0.2770 | 0.0000 | 1.18 |
| 26 | 6.78 | 0.0380 | 0.1346 | 0.2770 | 0.0000 | 1.18 |
| 27 | 7.05 | 0.0448 | 0.1471 | 0.2996 | 0.0000 | 1.08 |
| 28 | 7.05 | 0.0448 | 0.1471 | 0.2996 | 0.0000 | 1.08 |
| 29 | 7.17 | 0.0970 | 0.3085 | 0.6248 | 0.0000 | 0.516 |
| 30 | 7.22 | 0.0542 | 0.1698 | 0.3442 | 0.0000 | 0.937 |
| 31 | 7.22 | 0.0542 | 0.1698 | 0.3442 | 0.0000 | 0.937 |
| 32 | 7.28 | 0.0737 | 0.2466 | 0.5029 | 0.0000 | 0.645 |
| 33 | 7.35 | 0.0644 | 0.2068 | 0.4203 | 0.0000 | 0.770 |
| 34 | 7.39 | 0.0631 | 0.2039 | 0.4147 | 0.0000 | 0.780 |
| 35 | 7.47 | 0.0748 | 0.2285 | 0.4607 | 0.0001 | 0.696 |
| 36 | 7.49 | 0.2004 | 0.6118 | 1.2317 | 0.0014 | 0.260 |
| 37 | 7.49 | 0.2004 | 0.6118 | 1.2317 | 0.0014 | 0.260 |
| 38 | 7.50 | 0.2175 | 0.6612 | 1.3305 | 0.0016 | 0.240 |
| 39 | 7.50 | 0.2175 | 0.6612 | 1.3305 | 0.0016 | 0.240 |
| 40 | 7.61 | 0.1047 | 0.2821 | 0.5597 | 0.0000 | 0.564 |
| 41 | 8.50 | 0.1769 | 0.5259 | 1.0614 | 0.0016 | 0.302 |
| 42 | 8.50 | 0.1769 | 0.5259 | 1.0614 | 0.0016 | 0.302 |
| 43 | 8.51 | 0.2333 | 0.6499 | 1.2992 | 0.0025 | 0.244 |
| 44 | 8.51 | 0.2333 | 0.6499 | 1.2992 | 0.0025 | 0.244 |
| 45 | 8.55 | 0.3631 | 0.9414 | 1.8614 | 0.0022 | 0.169 |
| 46 | 8.55 | 0.3182 | 0.8442 | 1.6755 | 0.0023 | 0.188 |
| 47 | 8.58 | 0.3497 | 0.8916 | 1.7581 | 0.0024 | 0.178 |
| 48 | 8.59 | 0.3149 | 0.8284 | 1.6418 | 0.0023 | 0.192 |
| 49 | 9.70 | 0.3235 | 0.8106 | 1.5902 | 0.0008 | 0.196 |
| 50 | 11.90 | 0.4591 | 1.0136 | 1.9469 | 0.0007 | 0.157 |
| 51 | 12.26 | 0.4572 | 0.9669 | 1.8450 | 0.0008 | 0.164 |
| 52 | 12.54 | 0.7026 | 1.4809 | 2.8228 | 0.0011 | 0.107 |
| 53 | 13.19 | 0.5036 | 1.0224 | 1.9358 | 0.0000 | 0.156 |
| 54 | 13.61 | 0.3460 | 0.6905 | 1.3029 | 0.0001 | 0.230 |

Over the whole mesh at 300 K, with the branches numbered by frequency and the means weighted by heat capacity:

| Branch | Mean THz | Heat capacity (kJ/(m³ K)) | Mean speed (km/s) | Mean width (THz) | Particle conductivity (mW/(m K)) |
| --- | --- | --- | --- | --- | --- |
| 1 | 1.66 | 45.7 | 0.925 | 0.0243 | 207.6 |
| 2 | 1.71 | 45.7 | 0.922 | 0.0241 | 237.0 |
| 3 | 1.88 | 45.6 | 0.895 | 0.0255 | 165.2 |
| 4 | 1.91 | 45.7 | 0.945 | 0.0282 | 215.2 |
| 5 | 2.22 | 45.6 | 0.790 | 0.0329 | 116.7 |
| 6 | 2.38 | 45.5 | 0.840 | 0.0410 | 126.6 |
| 7 | 3.02 | 45.1 | 1.222 | 0.1628 | 88.6 |
| 8 | 3.25 | 45.0 | 1.243 | 0.1814 | 104.5 |
| 9 | 3.38 | 44.9 | 0.984 | 0.1989 | 43.4 |
| 10 | 3.50 | 44.9 | 1.195 | 0.2017 | 63.2 |
| 11 | 3.67 | 44.7 | 0.715 | 0.2242 | 20.8 |
| 12 | 3.82 | 44.6 | 1.236 | 0.2078 | 47.1 |
| 13 | 4.04 | 44.5 | 1.016 | 0.2151 | 33.6 |
| 14 | 4.25 | 44.3 | 0.881 | 0.2257 | 12.4 |
| 15 | 4.43 | 44.2 | 1.426 | 0.2219 | 40.3 |
| 16 | 4.71 | 43.9 | 1.076 | 0.2684 | 20.2 |
| 17 | 4.93 | 43.7 | 1.082 | 0.2797 | 15.6 |
| 18 | 5.14 | 43.5 | 0.971 | 0.2996 | 10.5 |
| 19 | 5.45 | 43.2 | 0.844 | 0.2427 | 12.1 |
| 20 | 5.61 | 43.1 | 0.786 | 0.2056 | 9.3 |
| 21 | 5.87 | 42.8 | 0.885 | 0.1873 | 13.6 |
| 22 | 6.19 | 42.5 | 0.678 | 0.1519 | 11.4 |
| 23 | 6.39 | 42.3 | 0.698 | 0.1382 | 10.8 |
| 24 | 6.54 | 42.1 | 0.881 | 0.1471 | 14.3 |
| 25 | 6.83 | 41.7 | 0.720 | 0.1419 | 11.5 |
| 26 | 6.96 | 41.6 | 0.433 | 0.1756 | 3.6 |
| 27 | 7.09 | 41.4 | 0.575 | 0.2209 | 5.4 |
| 28 | 7.26 | 41.2 | 0.494 | 0.2743 | 2.7 |
| 29 | 7.37 | 41.1 | 0.469 | 0.2919 | 2.5 |
| 30 | 7.47 | 40.9 | 0.554 | 0.3088 | 3.9 |
| 31 | 7.57 | 40.8 | 0.578 | 0.3354 | 3.6 |
| 32 | 7.66 | 40.7 | 0.534 | 0.3236 | 3.0 |
| 33 | 7.73 | 40.6 | 0.510 | 0.2630 | 3.2 |
| 34 | 7.83 | 40.5 | 0.754 | 0.2750 | 6.2 |
| 35 | 7.90 | 40.4 | 0.678 | 0.3113 | 4.9 |
| 36 | 8.00 | 40.3 | 0.799 | 0.3019 | 5.9 |
| 37 | 8.16 | 40.0 | 0.891 | 0.3489 | 6.7 |
| 38 | 8.29 | 39.9 | 0.751 | 0.3955 | 5.5 |
| 39 | 8.50 | 39.6 | 0.709 | 0.4939 | 3.6 |
| 40 | 8.62 | 39.4 | 0.643 | 0.5787 | 2.3 |
| 41 | 8.71 | 39.3 | 0.503 | 0.6032 | 1.4 |
| 42 | 8.76 | 39.2 | 0.499 | 0.5898 | 1.2 |
| 43 | 8.83 | 39.1 | 0.514 | 0.5893 | 1.4 |
| 44 | 8.94 | 38.9 | 0.577 | 0.5433 | 2.2 |
| 45 | 9.10 | 38.7 | 0.752 | 0.5385 | 3.5 |
| 46 | 9.19 | 38.6 | 0.712 | 0.5346 | 2.7 |
| 47 | 9.40 | 38.3 | 0.835 | 0.6776 | 2.9 |
| 48 | 9.68 | 37.9 | 0.914 | 0.7727 | 3.5 |
| 49 | 10.26 | 37.0 | 1.969 | 0.7614 | 17.6 |
| 50 | 10.85 | 36.0 | 1.368 | 0.6160 | 6.8 |
| 51 | 11.33 | 35.3 | 1.533 | 0.7174 | 7.0 |
| 52 | 11.75 | 34.6 | 1.557 | 0.8037 | 7.1 |
| 53 | 12.10 | 34.0 | 1.871 | 0.9013 | 10.0 |
| 54 | 12.32 | 33.6 | 2.241 | 0.9228 | 13.2 |

The heat capacity comes to 2.23 MJ/(m³ K), and the last column to 1.79 W/(m K). The mean mode moves at 0.90 km/s and has a width of 0.33 THz, against a mean spacing between branches of 13.73/54 = 0.25 THz. Weighted by the particle conductivity, the median speed is 2.03 km/s, the median lifetime 7.0 ps and the median mean free path 11 nm.

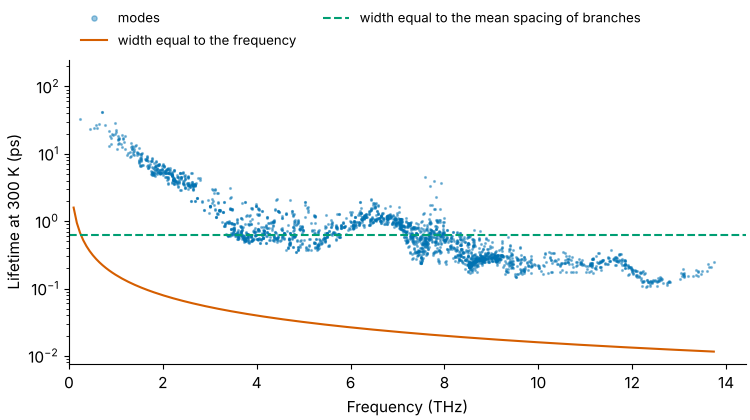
The lifetimes at 300 K of 2,500 modes of S5, picked at random from the mesh's distinct wave vectors. Modes below the dashed line overlap their neighbours, as do some above it where branches crowd. Below the solid line a mode would hardly oscillate, and none of those drawn lies there.

#### The conductivity

Conductivities are in W/(m K). x, y and z are the Cartesian axes in which the conventional cell's unit vectors are a = (0.999, 0.000, 0.032), b = (0.000, 1.000, 0.000), c = (−0.032, 0.000, 0.999).

| T (K) | xx | yy | zz | yz | xz | xy | Mean as particles | Mean between branches | Mean in total | Width ÷ frequency, capped at 100%, mean by heat capacity |
| --- | --- | --- | --- | --- | --- | --- | --- | --- | --- | --- |
| 50 | 43.908 | 43.951 | 1.688 | 0.000 | 1.351 | 0.000 | 29.827 | 0.022 | 29.849 | 0.2% |
| 100 | 11.804 | 11.815 | 0.595 | 0.000 | 0.359 | 0.000 | 7.875 | 0.196 | 8.071 | 1.1% |
| 150 | 6.543 | 6.549 | 0.513 | 0.000 | 0.193 | 0.000 | 4.179 | 0.357 | 4.535 | 2.0% |
| 200 | 4.721 | 4.725 | 0.541 | 0.000 | 0.134 | 0.000 | 2.868 | 0.461 | 3.329 | 2.9% |
| 300 | 3.247 | 3.250 | 0.608 | 0.000 | 0.084 | 0.000 | 1.795 | 0.574 | 2.369 | 4.6% |
| 400 | 2.589 | 2.591 | 0.652 | 0.000 | 0.062 | 0.000 | 1.318 | 0.626 | 1.944 | 6.2% |
| 500 | 2.204 | 2.206 | 0.677 | 0.000 | 0.049 | 0.000 | 1.044 | 0.652 | 1.695 | 7.8% |
| 600 | 1.946 | 1.947 | 0.690 | 0.000 | 0.040 | 0.000 | 0.865 | 0.662 | 1.528 | 9.4% |
| 750 | 1.682 | 1.683 | 0.697 | 0.000 | 0.032 | 0.000 | 0.689 | 0.664 | 1.354 | 11.8% |
| 900 | 1.498 | 1.499 | 0.694 | 0.000 | 0.026 | 0.000 | 0.573 | 0.657 | 1.230 | 14.1% |

At 300 K the principal values are 0.606, 3.25 and 3.25, and the terms between branches give 24% of the mean. From 300 to 600 K the mean goes as T to the power −0.63, where particles with a classical heat capacity would give −1. The value at 50 K hangs on few modes, and is the least sure.

With the heat capacity C, the mean conductivity gives the diffusivity κ/C, which sets how fast a change of temperature spreads, and the effusivity √(κC), which sets how much heat a surface takes up.

| T (K) | κ (W/(m K)) | C (MJ/(m³ K)) | Diffusivity (mm²/s) | Effusivity (W √s/(m² K)) |
| --- | --- | --- | --- | --- |
| 100 | 8.07 | 1.20 | 6.72 | 3110 |
| 300 | 2.37 | 2.23 | 1.06 | 2300 |
| 600 | 1.53 | 2.42 | 0.632 | 1920 |

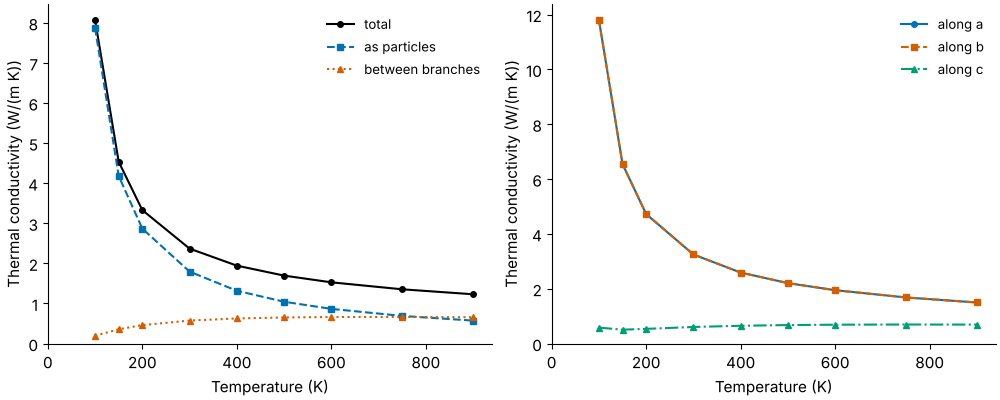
The lattice's thermal conductivity of S5, from the first run (on a mesh, with Lorentzian lines), as the mean over directions with its two parts (left), and in total along the conventional cell's axes (right).

#### Which phonons carry it

| Frequency (THz) | Particle conductivity at 300 K (mW/(m K)) |
| --- | --- |
| 0.00 to 0.69 | 171.9 |
| 0.69 to 1.37 | 449.1 |
| 1.37 to 2.06 | 439.2 |
| 2.06 to 2.75 | 207.8 |
| 2.75 to 3.44 | 104.9 |
| 3.44 to 4.12 | 99.5 |
| 4.12 to 4.81 | 68.2 |
| 4.81 to 5.50 | 36.1 |
| 5.50 to 6.18 | 34.1 |
| 6.18 to 6.87 | 40.2 |
| 6.87 to 7.56 | 20.0 |
| 7.56 to 8.24 | 31.9 |
| 8.24 to 8.93 | 17.0 |
| 8.93 to 9.62 | 10.9 |
| 9.62 to 10.31 | 8.3 |
| 10.31 to 10.99 | 16.0 |
| 10.99 to 11.68 | 21.8 |
| 11.68 to 12.37 | 11.6 |
| 12.37 to 13.05 | 3.5 |
| 13.05 to 13.74 | 2.9 |

| Mean free path up to (nm) | Share of the particle conductivity |
| --- | --- |
| 0.24 | 0.8% |
| 0.48 | 4.0% |
| 0.96 | 10.7% |
| 1.9 | 17.2% |
| 3.9 | 25.2% |
| 7.7 | 39.0% |
| 15 | 58.3% |
| 31 | 76.7% |
| 62 | 88.9% |

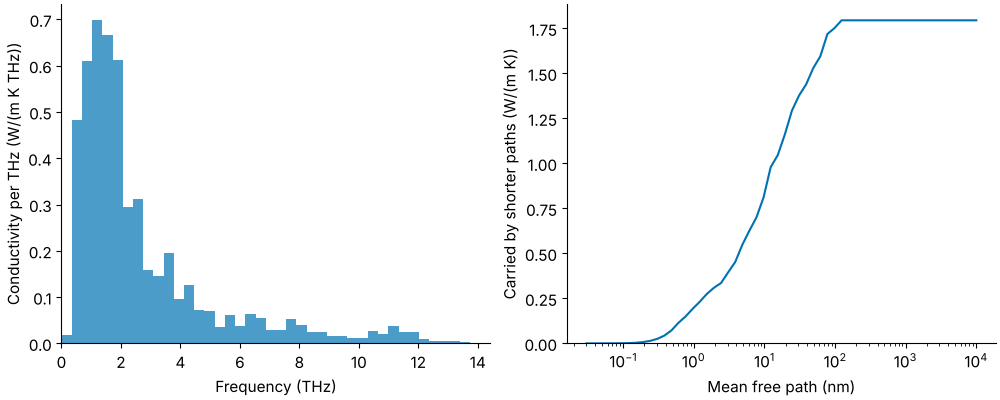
Which phonons of S5 carry the particle part of the conductivity at 300 K, by frequency (left) and accumulated over mean free path (right). Half of it comes from under 1.8 THz, and half from paths shorter than 11 nm.

Walls a distance L apart add a rate of about v/L to each mode. This is the mean conductivity with them, taking the terms between branches as unchanged, beside that of an isotopically pure crystal.

| T (K) | Large crystal | L = 10 nm | L = 30 nm | L = 100 nm | L = 1,000 nm | No isotopes |
| --- | --- | --- | --- | --- | --- | --- |
| 100 | 8.07 | 1.66 | 2.91 | 4.68 | 7.31 | 8.07 |
| 300 | 2.37 | 1.47 | 1.81 | 2.10 | 2.33 | 2.37 |
| 600 | 1.53 | 1.22 | 1.36 | 1.46 | 1.52 | 1.53 |

#### Convergence

At 300 K, as means over directions in W/(m K):

| Run | Wave vectors | Range of the constants (Å) | As particles | Between branches | Total |
| --- | --- | --- | --- | --- | --- |
| Main | 588 | 5.65 | 1.795 | 0.574 | 2.369 |
| Coarser mesh | 200 | 5.65 | 1.629 | 0.592 | 2.221 |
| Coarser mesh and shorter range | 200 | 4.66 | 1.660 | 0.592 | 2.252 |

The bar below also uses the test against r²SCAN+rVV10 that was made for the thermal expansion, in which the potential's harmonic forces were 0.99 times DFT's, and its anharmonic ones 0.94 times.

The runs' differences give an error bar on the mean at 300 K. Where the finer mesh gives more, what a mesh misses is taken to go as its spacing. The particle part goes as the harmonic constants to the power 3.5, over the square of the cubic ones, and the coherence roughly as the root of the harmonic ones. Scaling each set to match DFT's forces gives the last two rows.

| Source | Arithmetic | Change (W/(m K)) |
| --- | --- | --- |
| Mesh, carried on to an endless one | (2.369 − 2.221)/(∛(588/200) − 1) | 0.342 |
| Range of the constants | 2.252 − 2.221 | 0.031 |
| The potential against DFT, in the particle part | 1.795 × (0.94²/0.99^3.5 − 1) | −0.152 |
| The potential against DFT, in the coherence | 0.574 × (1/√0.99 − 1) | 0.003 |

The root of the sum of their squares is 0.376 W/(m K).

A finite mesh misses the longest sound waves, and relaxation times treat collisions that keep the crystal momentum as if they resisted the flow. Both tend to make the value too low, and leaving out four-phonon scattering and defects makes it too high.

### The polymorph's values

At 300 K the mean is 2.4 ± 0.4 W/(m K). That bar is the mean's alone, and covers the mesh and the range of the third-order constants, and the potential's difference from DFT. It doesn't cover the harmonic supercell's size, four-phonon scattering, the shift of frequencies with temperature or defects, which may matter more.

At 300 K S5 conducts 3.25, 3.25 and 0.606 W/(m K) along its conventional axes a, b and c. Half of its particle part comes from mean free paths under 11 nm, and grains of 30 nm would bring the mean down to 1.81 W/(m K).

In S5 45% of the rms force at 600 K isn't harmonic, so its values at that temperature and above are rough. No separate long-range electric term is added to the phonons, so the splitting of longitudinal from transverse optical modes is missing at Γ and rough near it. The values are for a perfect crystal, and assume that the phase survives at each temperature.



## Inelastic neutron scattering of polymorph S5

The phonons here are calculated in the learned interatomic potential that was used for the structure search.

A neutron that creates a phonon loses that phonon's energy, so the scattering at each momentum transfer Q maps the spectrum. For one mode of angular frequency ω and eigenvector e, the strength is |Σ b·exp(−Q·U·Q/2)·(Q·e)/√m|²·(n + 1)·ħ/(2ω). Σ runs over the primitive cell's N atoms, b is the natural element's coherent scattering length in pymatgen's table, U the atom's mean square displacement, m its mass and n the mode's occupation. The dynamical matrix is taken at Q with the atoms' positions in its phases, so e already holds the phase factor through which the atoms interfere. S(Q, E) is the sum of the strengths in an energy bin, averaged over the directions of Q, and divided by N and by the bin's width. Modes under 0.1 THz are left out.

### Polymorph S5

The phonons are the learned potential's, from a supercell of 1980 atoms. In each of 40 shells of Q, 0.25 1/Å thick, 100 vectors were drawn at random. The table gives S(Q, E) in thousandths of fm² per meV and atom, averaged over ranges of Q in 1/Å. Empty rows are skipped. Below the optical modes the scattering comes from few of the vectors, and is the least sure. Warming fills the low modes, but its thermal factor also weakens every one-phonon line, so the warm spectrum can lie under the cold one at high energies.

| Energy (meV) | 20 K, Q 0 to 2 | 20 K, Q 2 to 4 | 20 K, Q 4 to 6 | 20 K, Q 6 to 8 | 20 K, Q 8 to 10 | 300 K, Q 2 to 10 |
| --- | --- | --- | --- | --- | --- | --- |
| 0.0 to 1.5 | 0.3 | 8.0 | 47.8 | 3.0 | 20.6 | 172.3 |
| 1.5 to 3.0 | 0.2 | 4.0 | 25.5 | 18.7 | 29.5 | 110.1 |
| 3.0 to 4.4 | 0.5 | 9.7 | 17.3 | 22.0 | 35.2 | 84.6 |
| 4.4 to 5.9 | 0.7 | 8.8 | 24.5 | 39.0 | 62.1 | 100.5 |
| 5.9 to 7.4 | 1.2 | 18.0 | 34.7 | 61.1 | 100.8 | 129.0 |
| 7.4 to 8.9 | 1.5 | 18.3 | 45.1 | 74.0 | 110.2 | 125.7 |
| 8.9 to 10.3 | 1.4 | 15.7 | 41.7 | 75.8 | 117.6 | 113.4 |
| 10.3 to 11.8 | 0.9 | 11.7 | 20.2 | 41.1 | 63.6 | 59.3 |
| 11.8 to 13.3 | 0.7 | 13.5 | 19.3 | 31.5 | 56.5 | 51.9 |
| 13.3 to 14.8 | 0.7 | 21.5 | 53.6 | 80.7 | 108.2 | 101.2 |
| 14.8 to 16.2 | 0.8 | 30.5 | 76.8 | 112.1 | 185.6 | 140.8 |
| 16.2 to 17.7 | 1.0 | 21.6 | 55.5 | 73.8 | 128.5 | 91.8 |
| 17.7 to 19.2 | 0.6 | 15.8 | 34.1 | 51.6 | 90.5 | 59.0 |
| 19.2 to 20.7 | 1.0 | 21.9 | 46.5 | 67.8 | 107.5 | 73.1 |
| 20.7 to 22.1 | 0.9 | 12.6 | 27.2 | 44.5 | 74.9 | 44.9 |
| 22.1 to 23.6 | 1.1 | 13.8 | 24.7 | 54.2 | 70.8 | 44.6 |
| 23.6 to 25.1 | 0.9 | 11.9 | 20.1 | 44.6 | 54.8 | 34.6 |
| 25.1 to 26.6 | 1.2 | 13.3 | 29.5 | 50.0 | 68.2 | 41.4 |
| 26.6 to 28.0 | 1.5 | 13.4 | 26.7 | 60.0 | 73.6 | 42.5 |
| 28.0 to 29.5 | 2.2 | 16.7 | 39.1 | 72.3 | 109.3 | 55.7 |
| 29.5 to 31.0 | 4.1 | 26.7 | 56.3 | 112.8 | 164.8 | 83.0 |
| 31.0 to 32.5 | 4.6 | 29.5 | 70.6 | 129.3 | 195.9 | 96.1 |
| 32.5 to 34.0 | 3.2 | 17.5 | 45.0 | 80.9 | 128.4 | 60.6 |
| 34.0 to 35.4 | 5.3 | 26.8 | 62.2 | 117.6 | 173.7 | 86.4 |
| 35.4 to 36.9 | 9.0 | 35.4 | 89.9 | 187.0 | 246.0 | 131.3 |
| 36.9 to 38.4 | 5.1 | 23.7 | 70.1 | 123.2 | 174.4 | 90.3 |
| 38.4 to 39.9 | 2.4 | 13.5 | 44.2 | 77.4 | 117.4 | 55.9 |
| 39.9 to 41.3 | 1.7 | 10.7 | 31.5 | 48.2 | 68.2 | 35.3 |
| 41.3 to 42.8 | 1.0 | 5.6 | 19.2 | 29.4 | 36.0 | 19.7 |
| 42.8 to 44.3 | 1.0 | 5.9 | 19.7 | 30.3 | 44.9 | 21.3 |
| 44.3 to 45.8 | 0.9 | 5.2 | 19.2 | 30.3 | 37.1 | 19.7 |
| 45.8 to 47.2 | 0.9 | 5.7 | 21.9 | 35.2 | 48.1 | 23.5 |
| 47.2 to 48.7 | 0.8 | 6.1 | 20.4 | 32.9 | 39.4 | 21.0 |
| 48.7 to 50.2 | 0.8 | 5.9 | 17.3 | 30.0 | 47.3 | 20.7 |
| 50.2 to 51.7 | 1.1 | 4.2 | 13.7 | 19.3 | 31.4 | 14.2 |
| 51.7 to 53.1 | 0.6 | 3.1 | 7.3 | 14.7 | 19.4 | 9.1 |
| 53.1 to 54.6 | 0.5 | 1.6 | 3.1 | 7.7 | 12.0 | 4.9 |
| 54.6 to 56.1 | 0.2 | 1.1 | 2.4 | 6.2 | 5.0 | 3.0 |
| 56.1 to 57.6 | 0.1 | 0.2 | 0.5 | 0.6 | 1.5 | 0.6 |

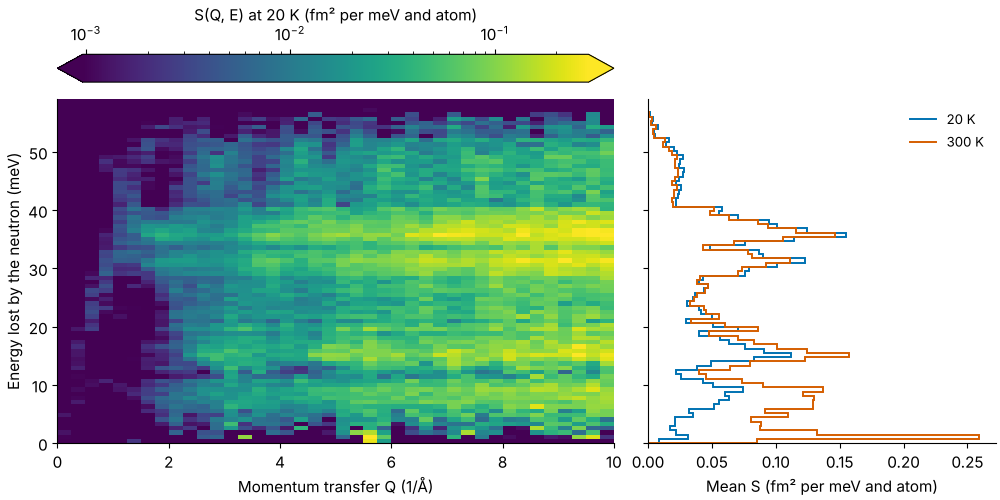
The coherent one-phonon scattering by a powder of S5 at 20 K (left, on a logarithmic scale), and its mean over Q from 2 to 10 1/Å at two temperatures (right). The speckle comes from sampling 100 vectors in each shell of Q.

These are the peaks of the mean spectrum at 20 K. A peak is a bin, 0.74 meV wide, that stands over three combined standard errors above the dip between it and any higher one. The search starts after the first bin that lies wholly above 0.1 THz, and at most the ten highest are listed.

| Energy (meV) | THz | S (fm² per meV and atom) | Standard error of S over ten batches of directions |
| --- | --- | --- | --- |
| 9.2 | 2.23 | 0.0743 | ±0.0029 |
| 15.1 | 3.66 | 0.1120 | ±0.0055 |
| 19.6 | 4.73 | 0.0708 | ±0.0024 |
| 21.8 | 5.26 | 0.0502 | ±0.0031 |
| 31.4 | 7.58 | 0.1227 | ±0.0027 |
| 35.8 | 8.66 | 0.1546 | ±0.0065 |

### Limits

As a test, six supercells were drawn from the harmonic phonons' own distribution of displacements, with zero-point motion. This is the rms force that the harmonic constants miss in them, as a share of the whole, at the first of 100, 300 and 600 K where it passes 40%. The test's supercell is smaller than the phonons', and has harmonic constants of its own. A large share need not shift an element's mean frequency much.

| T (K) | All atoms of S5 | O | Na | Cs |
| --- | --- | --- | --- | --- |
| 600 | 45% | 46% | 44% | 37% |

The bars cover the sampling alone. Incoherent scattering, absorption, scattering by several phonons and the modes' widths are left out, as is which Q and E an instrument can reach. In S5 45% of the rms force at 600 K isn't harmonic, so its values at that temperature and above are rough. No separate long-range electric term is added to the phonons, so the splitting of longitudinal from transverse optical modes is missing at Γ and rough near it.

## Powder patterns and thermal motion of polymorph S5

DFT here is VASP in r²SCAN+rVV10.

The phonons here are calculated in the learned interatomic potential that was used for the structure search.

A powder pattern is how a laboratory would recognise the phase. The lines' places follow from the cell by Bragg's law, λ = 2d sin θ, and their strengths from the structure factor F = Σ f·exp(−2π² g·U·g)·exp(2πi g·r), summed over the atoms. Here g is the reciprocal vector of length 1/d, r an atom's place, U its tensor of mean square displacements, and f its scattering strength. For X-rays f starts at the atomic number and falls with sin θ/λ, and for neutrons it's a fixed length, which doesn't grow with the atomic number. Both come from standard tables for neutral, natural atoms. The wavelength is set to λ = 1.5406 Å (copper Kα₁) throughout.

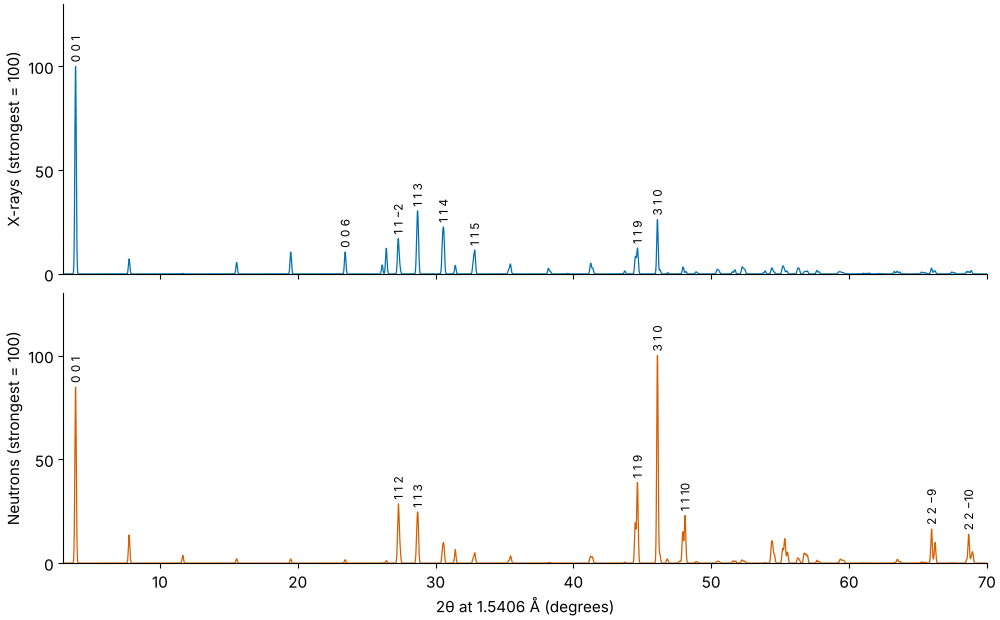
The calculated powder pattern of S5, for X-rays (top) and neutrons (bottom). Lines are given a full width of 0.12°, and some strong peaks are labelled, in the conventional cell of S5, by the reflection that adds the most at their top.

### Polymorph S5

DFT's static cell, in C2/m, has a = 6.746, b = 3.895 and c = 22.560 Å, with α = 90.0°, β = 90.3° and γ = 90.0°. The thermal strain comes from the learned potential's phonons in twelve strained cells. To first order it is the elastic compliance times Σ E·γ/V, where E is a mode's energy with its zero-point part, γ its Grüneisen tensor and V the volume. At 300 K that gives 1.02%, 1.02% and 0.85% along a, b and c. The cell then has a = 6.815, b = 3.935 and c = 22.751 Å, with α = 90.0°, β = 90.3° and γ = 90.0°, which is 2.9% larger in volume. The fractional coordinates are left as DFT's.

#### Thermal motion

An atom of mass m has U = Σ E·e·e*/(m·ω²), averaged over the mesh's wave vectors and summed over the branches, where E is a mode's energy with its zero-point part and e the atom's part of its eigenvector. These come from the learned potential's harmonic phonons, on a mesh of 18×18×2. A finite mesh misses a little of the longest waves' motion. At 300 K the distinct sites have the following, in Å², with B = 8π²U for the mean.

| Element and Wyckoff letter | x | y | z | Least U | Middle | Greatest | Mean U | B |
| --- | --- | --- | --- | --- | --- | --- | --- | --- |
| O i | 0.8271 | 0.0000 | 0.6521 | 0.0122 | 0.0124 | 0.0137 | 0.0128 | 1.01 |
| O i | 0.1658 | 0.0000 | 0.9305 | 0.0092 | 0.0094 | 0.0095 | 0.0093 | 0.74 |
| O i | 0.4959 | 0.0000 | 0.7914 | 0.0095 | 0.0097 | 0.0099 | 0.0097 | 0.77 |
| Na i | 0.8331 | 0.0000 | 0.9650 | 0.0126 | 0.0128 | 0.0128 | 0.0127 | 1.01 |
| Na i | 0.4986 | 0.0000 | 0.8958 | 0.0127 | 0.0129 | 0.0129 | 0.0128 | 1.01 |
| Na i | 0.1637 | 0.0000 | 0.8261 | 0.0128 | 0.0130 | 0.0131 | 0.0130 | 1.03 |
| Na i | 0.8281 | 0.0000 | 0.7567 | 0.0134 | 0.0136 | 0.0142 | 0.0138 | 1.09 |
| Na i | 0.4941 | 0.0000 | 0.6873 | 0.0127 | 0.0148 | 0.0150 | 0.0142 | 1.12 |
| Cs i | 0.1597 | 0.0000 | 0.5806 | 0.0127 | 0.0157 | 0.0159 | 0.0148 | 1.17 |

| T (K) | Mean U of O | Mean U of Na | Mean U of Cs |
| --- | --- | --- | --- |
| 0 | 0.0040 | 0.0041 | 0.0020 |
| 100 | 0.0053 | 0.0058 | 0.0052 |
| 200 | 0.0077 | 0.0093 | 0.0099 |
| 300 | 0.0106 | 0.0133 | 0.0148 |
| 400 | 0.0137 | 0.0174 | 0.0197 |
| 600 | 0.0200 | 0.0257 | 0.0294 |
| 900 | 0.0297 | 0.0383 | 0.0441 |

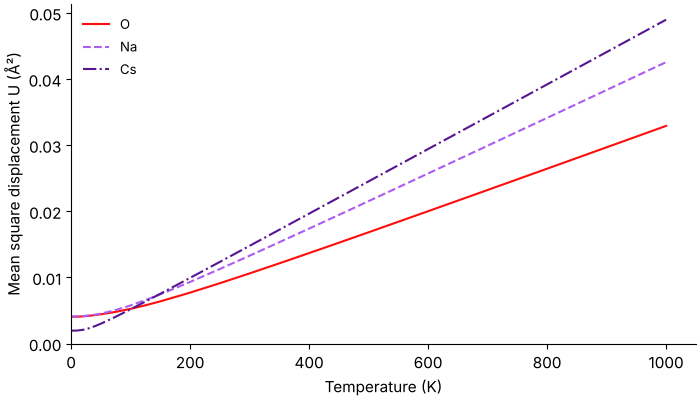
The harmonic mean square displacement along one direction in S5, averaged over directions and over each element's atoms. What remains at 0 K is zero-point motion.

#### The strongest X-ray line, worked through

For 0 0 1, d = 22.7512 Å, so 2θ = 3.88° and sin θ/λ = 0.0220 per Å. Each element's sum is over its atoms in the calculated cell of 18, and holds their phases and thermal factors.

| Element | f (electrons) | Sum, real part | Imaginary part |
| --- | --- | --- | --- |
| O | 7.96 | 1.172 | 0.000 |
| Na | 10.90 | 3.774 | 0.000 |
| Cs | 54.68 | −1.748 | 0.000 |

Adding f times each sum gives |F| = 45.1 electrons. The line's strength is |F|² times the number of equivalent reflections, 2, times the Lorentz and polarisation factor (1 + cos²2θ)/(sin²θ·cos θ) = 1741.7. Neutrons have the same form without the factor 1 + cos²2θ.

#### Lines

From 2θ = 3.1° to 70°, 93 distinct reflections reach 1% of the strongest for X-rays or for neutrons. Reflections that overlap are listed apart.

| h k l | d (Å) | 2θ (°) | Equivalents | X-ray F (electrons) | X-ray strength (strongest = 100) | Neutron F (fm) | Neutron strength (strongest = 100) |
| --- | --- | --- | --- | --- | --- | --- | --- |
| 0 0 1 | 22.7512 | 3.88 | 2 | 45.1 | 100.0 | 11.0 | 100.0 |
| 0 0 2 | 11.3756 | 7.77 | 2 | 24.4 | 7.3 | 8.8 | 16.1 |
| 0 0 3 | 7.5837 | 11.66 | 2 | 6.9 | 0.3 | 7.0 | 4.4 |
| 0 0 4 | 5.6878 | 15.57 | 2 | 43.1 | 5.6 | 6.9 | 2.5 |
| 0 0 5 | 4.5502 | 19.49 | 2 | 74.8 | 10.5 | 8.4 | 2.4 |
| 0 0 6 | 3.7919 | 23.44 | 2 | 90.7 | 10.6 | 9.1 | 2.0 |
| 1 1 0 | 3.4077 | 26.13 | 4 | 40.3 | 3.3 | 1.7 | 0.1 |
| 2 0 0 | 3.4074 | 26.13 | 2 | 31.5 | 1.0 | 1.8 | 0.1 |
| 1 1 −1 | 3.3714 | 26.42 | 4 | 67.1 | 9.0 | 2.0 | 0.1 |
| 2 0 1 | 3.3674 | 26.45 | 2 | 60.8 | 3.7 | 1.7 | 0.1 |
| 2 0 −2 | 3.2685 | 27.26 | 2 | 12.6 | 0.1 | 24.5 | 10.5 |
| 1 1 −2 | 3.2666 | 27.28 | 4 | 83.7 | 13.1 | 4.4 | 0.7 |
| 1 1 2 | 3.2622 | 27.32 | 4 | 1.0 | 0.0 | 27.0 | 25.4 |
| 2 0 2 | 3.2597 | 27.34 | 2 | 81.2 | 6.1 | 3.9 | 0.3 |
| 0 0 7 | 3.2502 | 27.42 | 2 | 51.5 | 2.5 | 21.7 | 8.2 |
| 2 0 −3 | 3.1138 | 28.65 | 2 | 96.4 | 7.8 | 28.9 | 13.3 |
| 1 1 −3 | 3.1112 | 28.67 | 4 | 86.0 | 12.4 | 7.8 | 1.9 |
| 1 1 3 | 3.1055 | 28.72 | 4 | 87.8 | 12.9 | 26.2 | 21.7 |
| 2 0 3 | 3.1024 | 28.75 | 2 | 89.6 | 6.7 | 7.7 | 0.9 |
| 2 0 −4 | 2.9294 | 30.49 | 2 | 94.0 | 6.5 | 16.8 | 4.0 |
| 1 1 −4 | 2.9264 | 30.52 | 4 | 78.4 | 9.0 | 11.0 | 3.4 |
| 1 1 4 | 2.9201 | 30.59 | 4 | 92.8 | 12.6 | 16.7 | 7.8 |
| 2 0 4 | 2.9167 | 30.63 | 2 | 90.0 | 5.9 | 11.8 | 2.0 |
| 0 0 8 | 2.8439 | 31.43 | 2 | 77.4 | 4.1 | 24.0 | 7.7 |
| 2 0 −5 | 2.7339 | 32.73 | 2 | 83.9 | 4.5 | 14.3 | 2.5 |
| 1 1 −5 | 2.7308 | 32.77 | 4 | 43.8 | 2.4 | 1.2 | 0.0 |
| 1 1 5 | 2.7244 | 32.85 | 4 | 88.6 | 9.9 | 15.3 | 5.7 |
| 2 0 −6 | 2.5407 | 35.30 | 2 | 54.5 | 1.6 | 10.1 | 1.1 |
| 1 1 6 | 2.5315 | 35.43 | 4 | 64.0 | 4.4 | 11.8 | 3.0 |
| 0 0 9 | 2.5279 | 35.48 | 2 | 26.5 | 0.4 | 11.9 | 1.5 |
| 1 1 −7 | 2.3548 | 38.19 | 4 | 53.7 | 2.6 | 4.4 | 0.4 |
| 2 0 −8 | 2.1887 | 41.21 | 2 | 51.4 | 1.0 | 16.1 | 2.1 |
| 1 1 −8 | 2.1861 | 41.26 | 4 | 76.0 | 4.4 | 11.6 | 2.2 |
| 1 1 8 | 2.1808 | 41.37 | 4 | 39.2 | 1.2 | 13.5 | 2.9 |
| 2 0 8 | 2.1781 | 41.42 | 2 | 72.7 | 2.0 | 10.5 | 0.9 |
| 0 0 11 | 2.0683 | 43.73 | 2 | 65.9 | 1.4 | 9.2 | 0.6 |
| 2 0 −9 | 2.0350 | 44.48 | 2 | 132.8 | 5.7 | 53.5 | 20.3 |
| 1 1 −9 | 2.0327 | 44.54 | 4 | 77.6 | 3.9 | 16.2 | 3.7 |
| 1 1 9 | 2.0279 | 44.65 | 4 | 131.2 | 11.0 | 56.1 | 44.4 |
| 2 0 9 | 2.0254 | 44.71 | 2 | 79.7 | 2.0 | 16.0 | 1.8 |
| 0 2 0 | 1.9675 | 46.10 | 2 | 172.2 | 8.8 | 76.9 | 39.5 |
| 3 1 0 | 1.9673 | 46.10 | 4 | 171.4 | 17.4 | 76.7 | 78.5 |
| 3 1 −1 | 1.9607 | 46.27 | 4 | 22.4 | 0.3 | 15.2 | 3.1 |
| 0 2 1 | 1.9602 | 46.28 | 4 | 33.0 | 0.6 | 10.7 | 1.5 |
| 3 1 1 | 1.9593 | 46.30 | 4 | 42.5 | 1.1 | 6.4 | 0.5 |
| 3 1 −2 | 1.9399 | 46.79 | 4 | 10.0 | 0.1 | 10.0 | 1.3 |
| 2 0 −10 | 1.8964 | 47.93 | 2 | 10.1 | 0.0 | 48.0 | 14.4 |
| 0 0 12 | 1.8959 | 47.94 | 2 | 84.3 | 1.9 | 15.2 | 1.4 |
| 1 1 −10 | 1.8943 | 47.99 | 4 | 57.1 | 1.8 | 15.9 | 3.2 |
| 1 1 10 | 1.8900 | 48.10 | 4 | 8.0 | 0.0 | 45.6 | 25.8 |
| 2 0 10 | 1.8878 | 48.16 | 2 | 64.5 | 1.1 | 17.4 | 1.9 |
| 3 1 −5 | 1.8086 | 50.42 | 4 | 58.1 | 1.6 | 7.8 | 0.7 |
| 0 2 5 | 1.8059 | 50.50 | 4 | 53.7 | 1.4 | 7.9 | 0.7 |
| 3 1 5 | 1.8030 | 50.58 | 4 | 48.4 | 1.1 | 7.9 | 0.7 |
| 1 1 −11 | 1.7700 | 51.59 | 4 | 20.3 | 0.2 | 10.6 | 1.2 |
| 1 1 11 | 1.7662 | 51.72 | 4 | 65.0 | 1.9 | 4.8 | 0.2 |
| 2 0 11 | 1.7642 | 51.78 | 2 | 31.3 | 0.2 | 14.1 | 1.1 |
| 0 0 13 | 1.7501 | 52.23 | 2 | 73.7 | 1.2 | 15.0 | 1.2 |
| 3 1 −6 | 1.7493 | 52.25 | 4 | 66.8 | 2.0 | 7.5 | 0.6 |
| 0 2 6 | 1.7464 | 52.34 | 4 | 66.8 | 2.0 | 8.6 | 0.8 |
| 3 1 6 | 1.7432 | 52.45 | 4 | 65.8 | 1.9 | 9.7 | 1.0 |
| 3 1 −7 | 1.6862 | 54.36 | 4 | 40.3 | 0.7 | 20.4 | 4.2 |
| 2 2 −2 | 1.6857 | 54.38 | 4 | 13.7 | 0.1 | 23.4 | 5.5 |
| 2 2 2 | 1.6845 | 54.43 | 4 | 61.4 | 1.5 | 3.5 | 0.1 |
| 4 0 2 | 1.6837 | 54.45 | 2 | 3.5 | 0.0 | 28.0 | 4.0 |
| 0 2 7 | 1.6832 | 54.47 | 4 | 43.2 | 0.8 | 20.9 | 4.4 |
| 3 1 7 | 1.6798 | 54.59 | 4 | 45.2 | 0.8 | 21.4 | 4.6 |
| 2 2 −3 | 1.6633 | 55.18 | 4 | 69.2 | 1.9 | 27.3 | 7.4 |
| 2 2 3 | 1.6616 | 55.24 | 4 | 67.9 | 1.8 | 6.9 | 0.5 |
| 4 0 3 | 1.6605 | 55.28 | 2 | 56.2 | 0.6 | 22.0 | 2.4 |
| 1 1 −12 | 1.6585 | 55.35 | 4 | 46.5 | 0.8 | 35.5 | 12.4 |
| 1 1 12 | 1.6550 | 55.48 | 4 | 57.7 | 1.3 | 11.7 | 1.4 |
| 2 0 12 | 1.6533 | 55.54 | 2 | 37.2 | 0.3 | 33.8 | 5.6 |
| 2 2 −4 | 1.6333 | 56.28 | 4 | 69.9 | 1.8 | 15.5 | 2.3 |
| 2 2 4 | 1.6311 | 56.36 | 4 | 68.7 | 1.8 | 10.7 | 1.1 |
| 4 0 4 | 1.6298 | 56.41 | 2 | 67.1 | 0.8 | 15.2 | 1.1 |
| 3 1 −8 | 1.6212 | 56.74 | 4 | 50.8 | 1.0 | 23.6 | 5.3 |
| 0 2 8 | 1.6180 | 56.86 | 4 | 56.4 | 1.2 | 22.6 | 4.8 |
| 3 1 8 | 1.6147 | 56.99 | 4 | 61.3 | 1.4 | 21.4 | 4.3 |
| 2 2 −5 | 1.5970 | 57.68 | 4 | 63.2 | 1.4 | 13.1 | 1.6 |
| 0 2 9 | 1.5527 | 59.49 | 4 | 19.1 | 0.1 | 11.1 | 1.1 |
| 3 1 9 | 1.5494 | 59.63 | 4 | 27.6 | 0.3 | 12.3 | 1.3 |
| 1 1 −14 | 1.4682 | 63.29 | 4 | 64.4 | 1.2 | 7.0 | 0.4 |
| 2 2 −8 | 1.4632 | 63.53 | 4 | 38.9 | 0.4 | 14.9 | 1.8 |
| 2 2 −9 | 1.4145 | 65.99 | 4 | 100.7 | 2.7 | 50.2 | 19.1 |
| 2 2 9 | 1.4113 | 66.16 | 4 | 62.6 | 1.0 | 14.8 | 1.6 |
| 4 0 9 | 1.4096 | 66.25 | 2 | 96.7 | 1.2 | 54.9 | 11.3 |
| 3 1 −12 | 1.3681 | 68.53 | 4 | 67.6 | 1.1 | 14.4 | 1.5 |
| 2 2 −10 | 1.3654 | 68.69 | 4 | 2.0 | 0.0 | 45.4 | 14.8 |
| 0 2 12 | 1.3652 | 68.70 | 4 | 66.9 | 1.1 | 14.0 | 1.4 |
| 3 1 12 | 1.3623 | 68.87 | 4 | 65.2 | 1.0 | 13.3 | 1.3 |
| 2 2 10 | 1.3622 | 68.87 | 4 | 50.6 | 0.6 | 16.1 | 1.9 |
| 4 0 10 | 1.3605 | 68.97 | 2 | 0.0 | 0.0 | 40.8 | 5.9 |

### Limits

As a test, six supercells were drawn from the harmonic phonons' own distribution of displacements, with zero-point motion. This is the rms force that the harmonic constants miss in them, as a share of the whole, at the first of 100, 300 and 600 K where it passes 40%. The test's supercell is smaller than the phonons', and has harmonic constants of its own. A large share need not shift an element's mean frequency much.

| T (K) | All atoms of S5 | O | Na | Cs |
| --- | --- | --- | --- | --- |
| 600 | 45% | 46% | 44% | 37% |

Texture, absorption, anomalous scattering and diffuse scattering are left out. In S5 45% of the rms force at 600 K isn't harmonic, so its values at that temperature and above are rough. No separate long-range electric term is added to the phonons, so the splitting of longitudinal from transverse optical modes is missing at Γ and rough near it.



Further known sources of error: the mesh of k-points or wave vectors; the form of the fit or interpolation.

## Local structure and the atoms' vibrations of polymorph S5

The phonons here are calculated in the learned interatomic potential that was used for the structure search.

Total scattering and X-ray absorption fine structure see distances between atoms, blurred by vibration. Neighbours tend to move together, so the blur is less than their separate motions would give. For two atoms joined by the unit vector d, the mean square relative displacement is σ² = d·U₁·d + d·U₂·d − 2⟨(d·u₁)(d·u₂)⟩, where U is an atom's own mean square displacement and the last term is summed over all the phonons with their phases.

### Polymorph S5

The phonons are the learned potential's, from a supercell of 1980 atoms and a mesh of 18×18×2 wave vectors. Distances are those of its static structure, with no thermal expansion.

#### Near contacts

Each row is a set of contacts that symmetry makes equal, in the first shell of its two elements. Two elements are listed if their shortest distance is within 1.25 times the larger of their nearest-neighbour distances. A shell ends at the widest gap in their distances that begins within 1.35 times the shortest. σ² is in Å². The last column is the share of the two atoms' separate motion at 300 K that their moving together removes.

| Pair | Length (Å) | In the primitive cell | σ² at 20 K | σ² at 100 K | σ² at 200 K | σ² at 300 K | σ² at 450 K | σ² at 600 K | Correlation |
| --- | --- | --- | --- | --- | --- | --- | --- | --- | --- |
| Na–O | 2.361 | 2 | 0.0063 | 0.0069 | 0.0091 | 0.0120 | 0.0169 | 0.0220 | 46% |
| Na–O | 2.368 | 2 | 0.0066 | 0.0073 | 0.0098 | 0.0131 | 0.0185 | 0.0242 | 42% |
| Na–O | 2.370 | 2 | 0.0066 | 0.0073 | 0.0098 | 0.0131 | 0.0185 | 0.0241 | 41% |
| Na–O | 2.371 | 2 | 0.0066 | 0.0073 | 0.0098 | 0.0132 | 0.0186 | 0.0243 | 42% |
| Na–O | 2.378 | 2 | 0.0071 | 0.0081 | 0.0114 | 0.0154 | 0.0220 | 0.0287 | 45% |
| Na–O | 2.393 | 6 | 0.0069 | 0.0077 | 0.0105 | 0.0142 | 0.0202 | 0.0263 | 36% |
| Na–O | 2.393 | 6 | 0.0069 | 0.0077 | 0.0105 | 0.0142 | 0.0201 | 0.0263 | 36% |
| Na–O | 2.393 | 6 | 0.0069 | 0.0077 | 0.0106 | 0.0143 | 0.0203 | 0.0266 | 37% |
| Na–O | 2.396 | 6 | 0.0070 | 0.0078 | 0.0108 | 0.0145 | 0.0206 | 0.0270 | 38% |
| Na–O | 2.402 | 6 | 0.0074 | 0.0085 | 0.0119 | 0.0162 | 0.0232 | 0.0304 | 40% |
| Cs–O | 2.763 | 6 | 0.0051 | 0.0064 | 0.0095 | 0.0132 | 0.0190 | 0.0250 | 52% |
| Na–Na | 2.750 | 6 | 0.0063 | 0.0070 | 0.0097 | 0.0132 | 0.0188 | 0.0246 | 53% |
| Na–Na | 2.754 | 6 | 0.0062 | 0.0069 | 0.0095 | 0.0129 | 0.0184 | 0.0241 | 49% |
| Na–Na | 2.757 | 6 | 0.0063 | 0.0070 | 0.0097 | 0.0132 | 0.0189 | 0.0247 | 51% |
| Na–Na | 2.760 | 3 | 0.0062 | 0.0069 | 0.0095 | 0.0129 | 0.0184 | 0.0241 | 49% |
| Na–Na | 2.760 | 6 | 0.0062 | 0.0069 | 0.0095 | 0.0129 | 0.0185 | 0.0242 | 50% |
| Cs–Na | 3.298 | 6 | 0.0048 | 0.0064 | 0.0102 | 0.0144 | 0.0211 | 0.0279 | 48% |

Where a shell is narrow, a measurement sees its thermal σ² and the static variance of its lengths added together. By kind, and split at any gap of over 0.2 Å, these are:

| Pair | Contacts in the primitive cell | Mean length (Å) | Static variance (Å²) | Thermal σ² at 20 K (Å²) | At 300 K | Range of lengths (Å) | Range of σ² at 300 K |
| --- | --- | --- | --- | --- | --- | --- | --- |
| Na–O | 40 | 2.389 | 0.0001 | 0.0069 | 0.0144 | 2.361 to 2.402 | 0.0120 to 0.0162 |
| Cs–O | 6 | 2.763 | 0.0000 | 0.0051 | 0.0132 | 2.763 to 2.763 | 0.0132 to 0.0132 |
| Na–Na | 27 | 2.756 | 0.0000 | 0.0062 | 0.0130 | 2.750 to 2.760 | 0.0129 to 0.0132 |
| Cs–Na | 6 | 3.298 | 0.0000 | 0.0048 | 0.0144 | 3.298 to 3.298 | 0.0144 to 0.0144 |

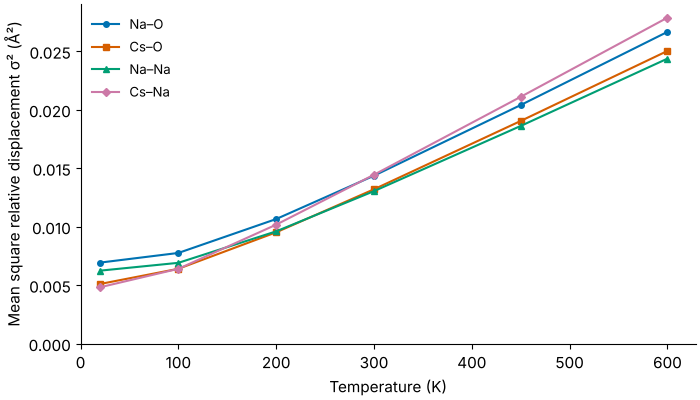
The mean σ² of each kind of near contact in S5. A stiff bond has a small value that rises slowly.

#### Pair distribution

Every pair within 13.5 Å adds a Gaussian of variance σ² at its distance. With ρᵢⱼ(r) the pairs of two elements per Å and per atom, each counted from both of its atoms, ρ the atoms per Å³ and w an element's weight, G(r) = Σ wᵢ·wⱼ·ρᵢⱼ(r)/(⟨w⟩²·r) − 4πr·ρ. Here ρ = 1/16.654. For X-rays w is taken as the atomic number, and for neutrons it is the natural element's scattering length in pymatgen's table. At 300 K, in 1/Å²:

| r (Å) | X-rays | neutrons |
| --- | --- | --- |
| 1.20 | −0.91 | −0.91 |
| 1.30 | −0.98 | −0.98 |
| 1.40 | −1.06 | −1.06 |
| 1.50 | −1.13 | −1.13 |
| 1.60 | −1.21 | −1.21 |
| 1.70 | −1.28 | −1.28 |
| 1.80 | −1.36 | −1.36 |
| 1.90 | −1.43 | −1.43 |
| 2.00 | −1.49 | −1.47 |
| 2.10 | −1.43 | −1.19 |
| 2.20 | −0.89 | 0.32 |
| 2.30 | 0.21 | 3.24 |
| 2.40 | 0.65 | 4.43 |
| 2.50 | −0.05 | 2.32 |
| 2.60 | 0.03 | 0.77 |
| 2.70 | 1.38 | 1.47 |
| 2.80 | 1.35 | 1.30 |
| 2.90 | −0.51 | −0.55 |
| 3.00 | −1.79 | −1.86 |
| 3.10 | −1.80 | −2.13 |
| 3.20 | −1.06 | −1.94 |
| 3.30 | −0.66 | −1.85 |
| 3.40 | −1.30 | −2.12 |
| 3.50 | −2.03 | −2.40 |
| 3.60 | −1.63 | −2.08 |
| 3.70 | 0.66 | −0.24 |
| 3.80 | 4.50 | 3.47 |
| 3.90 | 6.88 | 5.66 |
| 4.00 | 5.48 | 3.25 |
| 4.10 | 2.56 | −0.43 |
| 4.20 | 0.79 | −2.10 |
| 4.30 | 0.16 | −1.69 |
| 4.40 | 0.43 | 0.89 |
| 4.50 | 1.48 | 4.65 |
| 4.60 | 1.92 | 6.00 |
| 4.70 | 0.91 | 3.62 |
| 4.80 | −0.59 | 0.36 |
| 4.90 | −1.72 | −1.73 |
| 5.00 | −2.21 | −2.70 |
| 5.10 | −2.19 | −2.92 |
| 5.20 | −2.09 | −2.78 |
| 5.30 | −2.22 | −2.47 |
| 5.40 | −2.29 | −1.84 |
| 5.50 | −2.08 | −1.38 |
| 5.60 | −1.89 | −1.94 |
| 5.70 | −1.72 | −2.65 |
| 5.80 | −1.17 | −1.77 |
| 5.90 | −0.02 | 0.99 |
| 6.00 | 1.29 | 3.68 |
| 6.10 | 1.77 | 3.90 |
| 6.20 | 1.19 | 1.87 |
| 6.30 | 0.35 | −0.43 |
| 6.40 | 0.10 | −1.60 |
| 6.50 | 0.67 | −1.17 |
| 6.60 | 2.18 | 0.96 |
| 6.70 | 4.16 | 3.50 |
| 6.80 | 4.94 | 3.57 |
| 6.90 | 3.83 | 1.33 |
| 7.00 | 2.27 | 0.44 |
| 7.10 | 1.19 | 1.51 |
| 7.20 | −0.13 | 1.43 |
| 7.30 | −1.84 | −0.90 |
| 7.40 | −2.86 | −3.20 |
| 7.50 | −2.74 | −3.91 |
| 7.60 | −1.93 | −3.26 |
| 7.70 | −1.02 | −2.05 |
| 7.80 | −0.67 | −1.26 |
| 7.90 | −1.08 | −0.92 |
| 8.00 | −1.33 | 0.61 |

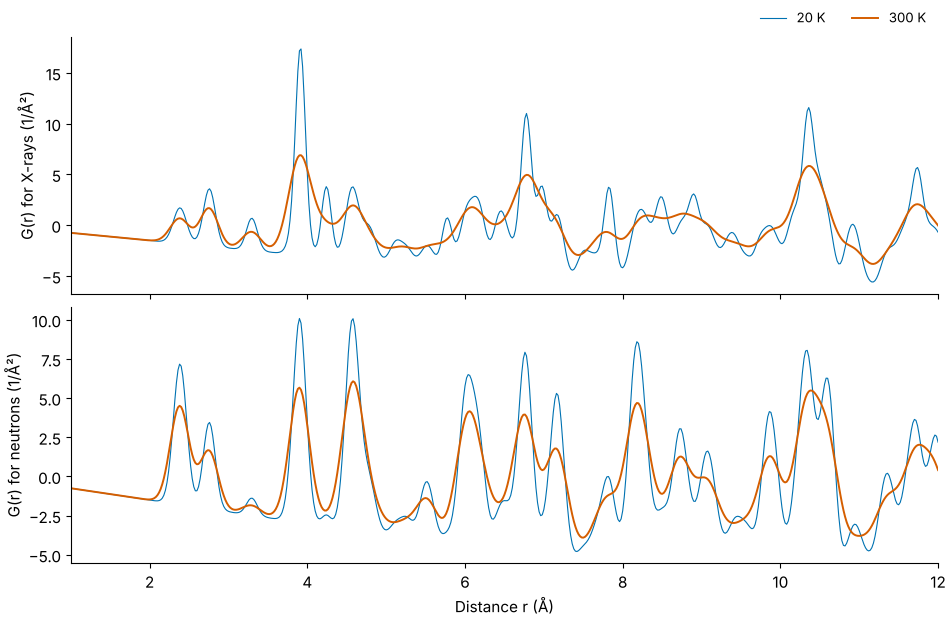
The reduced pair distribution function of S5 at 20 and 300 K, weighted for X-rays and for neutrons. The peaks' widths come from harmonic vibration alone, with no instrument's blur.

#### Kinetic energies and isotopes

An atom's kinetic energy K is half of its share of every mode's energy, and its mean force constant is its mass times its mean square angular frequency. K exceeds the classical 3kT/2 by an amount that, when hot, goes as the force constant over the mass, so among one element's sites the stiffest draws the heavy isotopes most. Modes too soft to count elsewhere are given their classical energy here. For a nominal isotope one unit heavier than the element's mean mass m, whether or not it has one, ln β = (K/kT − 3/2)/(m + 1), to first order in the mass. For the first site below at 300 K that is (44.534/25.852 − 1.5)/(16.00 + 1) = 13.10×10⁻³. Between two phases at equilibrium the difference of their 1000 ln β is the vibrational part of the fractionation, per thousand. In the heaviest elements the nucleus's size matters more.

| Element | Atoms | Nearest neighbour (Å) | K at 20 K (meV) | K at 300 K | K at 600 K | Force constant (N/m) | 1000 ln β at 300 K | At 600 K |
| --- | --- | --- | --- | --- | --- | --- | --- | --- |
| O | 2 | 2.378 | 25.538 | 44.534 | 80.511 | 76 | 13.10 | 3.36 |
| O | 2 | 2.370 | 28.479 | 45.849 | 81.205 | 94 | 16.09 | 4.15 |
| O | 2 | 2.361 | 28.509 | 45.867 | 81.215 | 94 | 16.13 | 4.16 |
| Na | 2 | 2.370 | 19.515 | 42.339 | 79.372 | 67 | 5.74 | 1.46 |
| Na | 2 | 2.368 | 19.521 | 42.342 | 79.373 | 67 | 5.75 | 1.46 |
| Na | 2 | 2.371 | 19.502 | 42.336 | 79.370 | 67 | 5.74 | 1.46 |
| Na | 2 | 2.378 | 19.230 | 42.249 | 79.325 | 65 | 5.60 | 1.43 |
| Na | 2 | 2.361 | 19.116 | 42.152 | 79.273 | 63 | 5.44 | 1.38 |
| Cs | 2 | 2.763 | 7.140 | 39.304 | 77.821 | 56 | 0.15 | 0.04 |

### Limits

As a test, six supercells were drawn from the harmonic phonons' own distribution of displacements, with zero-point motion. This is the rms force that the harmonic constants miss in them, as a share of the whole, at the first of 100, 300 and 600 K where it passes 40%. The test's supercell is smaller than the phonons', and has harmonic constants of its own. A large share need not shift an element's mean frequency much.

| T (K) | All atoms of S5 | O | Na | Cs |
| --- | --- | --- | --- | --- |
| 600 | 45% | 46% | 44% | 37% |

The motion is harmonic, so the peaks are symmetric. These values have no error bar of their own. In S5 45% of the rms force at 600 K isn't harmonic, so its values at that temperature and above are rough. No separate long-range electric term is added to the phonons, so the splitting of longitudinal from transverse optical modes is missing at Γ and rough near it.

## Optical properties of CsNa5O3 in polymorph S5

It is one ordered structure, in space group C2/m.

#### Set-up

The cell has 18 atoms, and these vectors in Å, which fix the axes x, y and z and all fractional coordinates: a₁ = (3.3757, -1.9487, 0.0045); a₂ = (3.3757, 1.9487, 0.0045); a₃ = (-0.1267, 0.0000, 22.5529). The ground state is that of r²SCAN+rVV10 in VASP, at 600 eV on a 7×7×1 mesh, with 124 valence electrons.

```
       N       E                     dE             d eps       ncg     rms          rms(c)
DAV:   1    -0.144592636465E+03   -0.14459E+03   -0.33604E+00  3160   0.162E+01    0.622E+00
DAV:   2    -0.144482510354E+03    0.11013E+00   -0.73397E-01  3456   0.738E+00    0.363E+00
DAV:   3    -0.144462485126E+03    0.20025E-01   -0.12774E-01  3448   0.351E+00    0.583E-01
DAV:   4    -0.144459060662E+03    0.34245E-02   -0.17488E-02  3976   0.117E+00    0.756E-01
DAV:   5    -0.144459046790E+03    0.13872E-04   -0.35262E-03  3792   0.737E-01    0.294E-01
DAV:   6    -0.144456933611E+03    0.21132E-02   -0.26022E-03  4264   0.107E+00    0.835E-02
DAV:   7    -0.144456755360E+03    0.17825E-03   -0.23146E-03  3768   0.402E-01    0.541E-02
DAV:   8    -0.144456756741E+03   -0.13810E-05   -0.84141E-04  3528   0.195E-01    0.233E-02
DAV:   9    -0.144456748895E+03    0.78462E-05   -0.26418E-05  2560   0.845E-02    0.125E-02
DAV:  10    -0.144456699039E+03    0.49855E-04   -0.67368E-06  2200   0.200E-01    0.134E-02
DAV:  11    -0.144456693598E+03    0.54413E-05   -0.30128E-05  2928   0.368E-02    0.447E-03
DAV:  12    -0.144456695422E+03   -0.18235E-05   -0.48641E-06  1688   0.211E-02
   1 F= -.14445670E+03 E0= -.14445670E+03  d E =-.106107E-19
```

Its density was then held while many empty bands were found on other meshes. ε₂ is the sum of the squared dipoles of all the vertical transitions at each energy, integrated by tetrahedra, and ε₁ follows from it by the Kramers–Kronig relation. This treats electrons and holes as independent, so it has no excitons, no local fields and no transitions that need a phonon. These are the optical run's main settings.

```
ENCUT = 600
NBANDS = 159
ISMEAR = -5
SIGMA = 0.03
METAGGA = R2SCAN
LUSE_VDW = True
BPARAM = 11.95
CPARAM = 0.0093
ICHARG = 11
LOPTICS = True
OMEGAMAX = 120
NEDOS = 12001
CSHIFT = 1e-06
```

#### Convergence

On the 10×10×1 mesh VASP's real part begins with the static tensor:

```
  frequency dependent      REAL DIELECTRIC FUNCTION (independent particle, no local field effects) density-density
     E(ev)        X           Y           Z          XY          YZ          ZX
    0.000000    3.360080    3.357432    3.410730    0.000000   -0.000000   -0.001917
```

On the 14×14×2 mesh VASP's real part begins with the static tensor:

```
  frequency dependent      REAL DIELECTRIC FUNCTION (independent particle, no local field effects) density-density
     E(ev)        X           Y           Z          XY          YZ          ZX
    0.000000    3.352692    3.350254    3.392265    0.000000   -0.000000   -0.000838
```

| Mesh | Distinct points | Bands | Complete to (eV) | Least direct gap (eV) | ε₁(0) along x | Along y | Along z | Mean |
| --- | --- | --- | --- | --- | --- | --- | --- | --- |
| 10×10×1 | 31 | 160 | 24.46 | 2.020 | 3.360 | 3.357 | 3.411 | 3.376 |
| 14×14×2 | 114 | 160 | 24.25 | 2.020 | 3.353 | 3.350 | 3.392 | 3.365 |

A run is complete up to its top band's lowest level, measured from the valence top. VASP rounds the number of bands up to suit its processors, so two meshes can have unlike numbers. The finer mesh is the one used from here on. As a check, the static limit was also summed directly from the dipoles at the mesh's points, as ε = 1 + (8π e²/V) Σ w r²/ΔE, where r² is the squared dipole as a mean over x, y and z, with e² = 14.400 eV Å, V = 296.72 Å³ and w each point's weight with its spins. That gives 3.369, against 3.365 from VASP. Up to 22 eV, where both runs are complete, this sum is 3.299 on the coarser mesh and 3.298 on the finer. The table shows how this sum and the oscillator strengths build up with the transitions' energy.

| Up to (eV) | ε₁(0) so far | Electrons' worth of strength |
| --- | --- | --- |
| 3 | 1.142 | 0.22 |
| 4 | 1.582 | 1.35 |
| 5 | 1.917 | 2.77 |
| 6 | 2.180 | 4.51 |
| 7 | 2.407 | 6.55 |
| 8 | 2.482 | 7.47 |
| 9 | 2.572 | 8.87 |
| 10 | 2.664 | 10.62 |
| 12 | 2.873 | 16.31 |
| 14 | 3.053 | 22.62 |
| 16 | 3.157 | 27.57 |
| 18 | 3.230 | 32.07 |
| 20 | 3.268 | 34.98 |
| 22 | 3.298 | 37.81 |
| 24 | 3.324 | 40.80 |
| 26 | 3.337 | 42.55 |
| 28 | 3.340 | 43.03 |
| 30 | 3.343 | 43.56 |
| all | 3.369 | 51.69 |

A complete set of bands would give about the cell's 124 electrons, so 72 are missing, all in transitions above 24.25 eV. One electron's strength at the energy ΔE adds (4π e² ħ²/mV)/ΔE² = 4.65 eV²/ΔE² to the static permittivity. So the permittivity here is too low, by at most 72 × 4.65/24.25² = 0.57, and by less as far as those transitions lie higher.

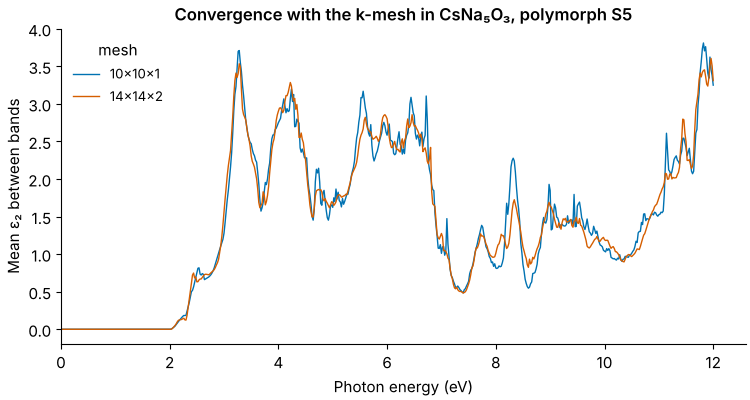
The mean ε₂ of transitions between bands on each k-mesh, as calculated, with no shift and no further smoothing.

#### The gap

The band edges were sought on the finer mesh and in a further run at the held density, at Γ and at the band edges' own points. These are VASP's levels in eV round the gap, where the edges and the least direct gap lie.

```
 k-point     2 :       0.1429    0.1429    0.0000
  band No.  band energies     occupation
     61       1.4099      2.00000
     62       1.4371      2.00000
     63       3.8897      0.00000
     64       4.9340      0.00000
 k-point     1 :       0.0000    0.0000    0.0000
  band No.  band energies     occupation
     61       1.4284      2.00000
     62       1.4291      2.00000
     63       3.4488      0.00000
     64       4.4253      0.00000
```

So r²SCAN+rVV10 has the valence top at (0.143, 0.143, 0) and the conduction bottom at Γ, and its gap is 3.4488 − 1.4371 = 2.012 eV. The least direct gap is 2.020 eV, at Γ.

A semilocal functional tends to make gaps too narrow, so the levels were calculated again in the hybrid HSE06. A gap needs fewer k-points than a spectrum does. It was run at 500 eV on a 5×5×1 mesh, with the band edges' own points added at no weight where the mesh lacks them. r²SCAN was run first with the same settings and no rVV10, to give the starting orbitals and a gap to compare with.

```
 k-point    10 :       0.1429    0.1429    0.0000
  band No.  band energies     occupation
     61       1.4430      2.00000
     62       1.4701      2.00000
     63       3.9840      0.00000
     64       5.0202      0.00000
 k-point     1 :       0.0000    0.0000    0.0000
  band No.  band energies     occupation
     61       1.4618      2.00000
     62       1.4626      2.00000
     63       3.5476      0.00000
     64       4.5145      0.00000
```

Its gap is 3.5476 − 1.4701 = 2.078 eV, and its least direct gap among these few points 2.085 eV. The hybrid then took these settings and cycles.

```
ENCUT = 500
NBANDS = 72
GGA = PE
LHFCALC = True
HFSCREEN = 0.20787
PRECFOCK = Fast
```

```
       N       E                     dE             d eps       ncg     rms          rms(c)
DAV:   1    -0.823366652197E+02   -0.82337E+02   -0.12648E+00  1552   0.742E+00    0.128E+01
DAV:   2    -0.823480311298E+02   -0.11366E-01   -0.57947E-02  1824   0.157E+00    0.111E+01
DAV:   3    -0.823465881008E+02    0.14430E-02   -0.25099E-03  1672   0.286E-01    0.944E+00
DAV:   4    -0.823457648189E+02    0.82328E-03   -0.76948E-04  1296   0.210E-01    0.726E+00
DAV:   5    -0.823454392939E+02    0.32553E-03   -0.43007E-04  1200   0.147E-01    0.560E+00
DAV:   6    -0.823453303024E+02    0.10899E-03   -0.23861E-04  1008   0.998E-02    0.430E+00
DAV:   7    -0.823452962704E+02    0.34032E-04   -0.11662E-04   912   0.855E-02
   1 F= -.82345296E+02 E0= -.82345296E+02  d E =-.642489E-20
```

These are its levels at every point that was run.

```
 k-point     1 :       0.0000    0.0000    0.0000
  band No.  band energies     occupation
     61       0.7648      2.00000
     62       0.7658      2.00000
     63       3.4954      0.00000
     64       4.6269      0.00000
 k-point     2 :       0.2000    0.0000    0.0000
  band No.  band energies     occupation
     61       0.7282      2.00000
     62       0.7583      2.00000
     63       4.1745      0.00000
     64       5.5707      0.00000
 k-point     3 :       0.4000    0.0000    0.0000
  band No.  band energies     occupation
     61       0.6957      2.00000
     62       0.7199      2.00000
     63       4.5717      0.00000
     64       5.1512      0.00000
 k-point     4 :       0.2000    0.2000    0.0000
  band No.  band energies     occupation
     61       0.7283      2.00000
     62       0.7594      2.00000
     63       4.1688      0.00000
     64       5.5662      0.00000
 k-point     5 :       0.4000    0.2000    0.0000
  band No.  band energies     occupation
     61       0.6564      2.00000
     62       0.7358      2.00000
     63       4.6296      0.00000
     64       5.7826      0.00000
 k-point     6 :      -0.4000    0.2000    0.0000
  band No.  band energies     occupation
     61       0.6597      2.00000
     62       0.6807      2.00000
     63       4.9225      0.00000
     64       5.4958      0.00000
 k-point     7 :      -0.2000    0.2000    0.0000
  band No.  band energies     occupation
     61       0.6563      2.00000
     62       0.7356      2.00000
     63       4.6559      0.00000
     64       5.7915      0.00000
 k-point     8 :       0.4000    0.4000    0.0000
  band No.  band energies     occupation
     61       0.6955      2.00000
     62       0.7211      2.00000
     63       4.5096      0.00000
     64       5.1497      0.00000
 k-point     9 :      -0.4000    0.4000    0.0000
  band No.  band energies     occupation
     61       0.6607      2.00000
     62       0.6807      2.00000
     63       4.8546      0.00000
     64       5.5249      0.00000
 k-point    10 :       0.1429    0.1429    0.0000
  band No.  band energies     occupation
     61       0.7385      2.00000
     62       0.7666      2.00000
     63       3.9285      0.00000
     64       5.1559      0.00000
```

The valence top lies at (0.143, 0.143, 0) and the conduction bottom at Γ, so the gap is 3.4954 − 0.7666 = 2.729 eV. Among these points the least direct gap is 2.730 eV, at Γ. At the same settings the hybrid thus changes the gap by +0.651 eV. Those settings, with no rVV10, a lower cutoff and fewer points, take the gap from r²SCAN+rVV10's 2.012 to 2.078 eV, which no error bar here covers. Against the gap of the spectrum's own bands, HSE06's lies 2.7288 − 2.0117 = 0.7171 eV higher. Moving all their empty levels up by that puts their least direct gap at 2.020 + 0.717 = 2.74 eV.

For an error bar both were run again on a 4×4×1 mesh. First r²SCAN, then HSE06:

```
 k-point     8 :       0.1429    0.1429    0.0000
  band No.  band energies     occupation
     61       1.4444      2.00000
     62       1.4714      2.00000
     63       3.9836      0.00000
     64       5.0207      0.00000
 k-point     1 :       0.0000    0.0000    0.0000
  band No.  band energies     occupation
     61       1.4629      2.00000
     62       1.4637      2.00000
     63       3.5471      0.00000
     64       4.5149      0.00000
```

```
 k-point     8 :       0.1429    0.1429    0.0000
  band No.  band energies     occupation
     61       0.7395      2.00000
     62       0.7673      2.00000
     63       3.9291      0.00000
     64       5.1570      0.00000
 k-point     1 :       0.0000    0.0000    0.0000
  band No.  band energies     occupation
     61       0.7652      2.00000
     62       0.7662      2.00000
     63       3.4967      0.00000
     64       4.6286      0.00000
```

Here the gaps are 3.5471 − 1.4714 = 2.076 eV and 3.4967 − 0.7673 = 2.729 eV, so the hybrid's change is +0.654 eV. HSE06's gaps on the two meshes differ by |2.7288 − 2.7294| = 0.0006 eV.

Heavy atoms' orbitals make up part of the band edges, so r²SCAN was also run with spinors and spin–orbit coupling, self-consistently on a 4×4×1 mesh with the band edges' own points added. Without the coupling it gave edges that are already printed above. These are the edges with it, where each level holds one electron.

```
 k-point     1 :       0.0000    0.0000    0.0000
  band No.  band energies     occupation
    121       1.4620      1.00000
    122       1.4620      1.00000
    123       1.4717      1.00000
    124       1.4717      1.00000
    125       3.5524      0.00000
    126       3.5524      0.00000
    127       4.5142      0.00000
    128       4.5142      0.00000
```

The gap goes from 3.5471 − 1.4714 = 2.076 eV to 3.5524 − 1.4717 = 2.081 eV, a change of +0.005 eV. Added to HSE06's gap, that gives 2.73 eV. The spectrum below leaves the coupling out.

#### Which transitions are allowed

A transition's oscillator strength along an axis is f = ΔE |r|² / (ħ²/2m), with r the dipole between its two states, read from VASP's file WAVEDER. It is added up over degenerate levels, for one spin. ħ²/2m is 3.810 eV Å². Here and below, physical constants are CODATA's. V1 is the highest filled band and C1 the lowest empty one. Here a transition counts as allowed if f reaches 0.05 along some axis, as forbidden if it stays under 0.001, and as weak in between. These are the lowest at the points of the further run, among those from at most the 11 highest filled bands to at most the 7 lowest empty ones, with r²SCAN+rVV10's own energies.

At Γ:

| ΔE (eV) | From | To | r² along x, y, z (Å²) | f along x | f along y | f along z | Kind |
| --- | --- | --- | --- | --- | --- | --- | --- |
| 2.020 | V1+2 (O p 99%) | C1 (Cs s 56% and Cs p 24%) | 0.2216, 0.2231, 0.0000 | 0.1175 | 0.1183 | 0.0000 | allowed |
| 2.030 | V3+4 (O p 98%) | C1 (Cs s 56% and Cs p 24%) | 0.0000, 0.0000, 0.0000 | 0.0000 | 0.0000 | 0.0000 | forbidden |
| 2.039 | V5+6 (O p 98%) | C1 (Cs s 56% and Cs p 24%) | 0.1220, 0.1238, 0.0001 | 0.0653 | 0.0663 | 0.0001 | allowed |
| 2.043 | V7+8 (O p 98%) | C1 (Cs s 56% and Cs p 24%) | 0.0000, 0.0000, 0.0000 | 0.0000 | 0.0000 | 0.0000 | forbidden |
| 2.097 | V9 (O p 97%) | C1 (Cs s 56% and Cs p 24%) | 0.0000, 0.0000, 1.0482 | 0.0000 | 0.0000 | 0.5770 | allowed |
| 2.295 | V10+11 (O p 92%) | C1 (Cs s 56% and Cs p 24%) | 0.0000, 0.0000, 0.0000 | 0.0000 | 0.0000 | 0.0000 | forbidden |
| 2.997 | V1+2 (O p 99%) | C2 (Na s 56%, O s 21% and O p 15%) | 1.7828, 1.7864, 0.0000 | 1.4022 | 1.4050 | 0.0000 | allowed |
| 3.006 | V3+4 (O p 98%) | C2 (Na s 56%, O s 21% and O p 15%) | 0.0000, 0.0000, 0.0000 | 0.0000 | 0.0000 | 0.0000 | forbidden |
| 3.016 | V5+6 (O p 98%) | C2 (Na s 56%, O s 21% and O p 15%) | 0.0780, 0.0772, 0.0001 | 0.0617 | 0.0611 | 0.0001 | allowed |
| 3.020 | V7+8 (O p 98%) | C2 (Na s 56%, O s 21% and O p 15%) | 0.0000, 0.0000, 0.0000 | 0.0000 | 0.0000 | 0.0000 | forbidden |
| 3.074 | V9 (O p 97%) | C2 (Na s 56%, O s 21% and O p 15%) | 0.0000, 0.0000, 1.1395 | 0.0000 | 0.0000 | 0.9193 | allowed |
| 3.271 | V10+11 (O p 92%) | C2 (Na s 56%, O s 21% and O p 15%) | 0.0000, 0.0000, 0.0000 | 0.0000 | 0.0000 | 0.0000 | forbidden |

At (0.143, 0.143, 0):

| ΔE (eV) | From | To | r² along x, y, z (Å²) | f along x | f along y | f along z | Kind |
| --- | --- | --- | --- | --- | --- | --- | --- |
| 2.453 | V1 (O p 99%) | C1 (Cs s 43%, Cs p 33% and O p 14%) | 0.0000, 0.0000, 0.0000 | 0.0000 | 0.0000 | 0.0000 | forbidden |
| 2.480 | V2 (O p 98%) | C1 (Cs s 43%, Cs p 33% and O p 14%) | 0.0000, 0.0307, 0.0000 | 0.0000 | 0.0200 | 0.0000 | weak |
| 2.483 | V3 (O p 98%) | C1 (Cs s 43%, Cs p 33% and O p 14%) | 0.0029, 0.0000, 0.0721 | 0.0019 | 0.0000 | 0.0470 | weak |
| 2.510 | V4 (O p 98%) | C1 (Cs s 43%, Cs p 33% and O p 14%) | 0.0000, 0.0378, 0.0000 | 0.0000 | 0.0249 | 0.0000 | weak |
| 2.530 | V5 (O p 97%) | C1 (Cs s 43%, Cs p 33% and O p 14%) | 0.0000, 0.0016, 0.0000 | 0.0000 | 0.0011 | 0.0000 | weak |
| 2.547 | V6 (O p 97%) | C1 (Cs s 43%, Cs p 33% and O p 14%) | 0.0279, 0.0000, 0.0096 | 0.0186 | 0.0000 | 0.0064 | weak |
| 2.610 | V7 (O p 95%) | C1 (Cs s 43%, Cs p 33% and O p 14%) | 0.0553, 0.0000, 0.0111 | 0.0379 | 0.0000 | 0.0076 | weak |
| 2.630 | V8 (O p 94%) | C1 (Cs s 43%, Cs p 33% and O p 14%) | 0.0056, 0.0000, 0.2960 | 0.0039 | 0.0000 | 0.2043 | allowed |
| 2.670 | V9 (O p 95%) | C1 (Cs s 43%, Cs p 33% and O p 14%) | 0.0078, 0.0000, 0.0031 | 0.0055 | 0.0000 | 0.0022 | weak |
| 2.714 | V10 (O p 92%) | C1 (Cs s 43%, Cs p 33% and O p 14%) | 0.0000, 0.8191, 0.0000 | 0.0000 | 0.5835 | 0.0000 | allowed |
| 2.718 | V11 (O p 92%) | C1 (Cs s 43%, Cs p 33% and O p 14%) | 0.0000, 0.2549, 0.0000 | 0.0000 | 0.1819 | 0.0000 | allowed |
| 3.497 | V1 (O p 99%) | C2 (Na s 48%, O p 28% and O s 18%) | 0.0000, 0.4075, 0.0000 | 0.0000 | 0.3740 | 0.0000 | allowed |

The lowest transition, at Γ, goes from O p 99% to Cs s 56% and Cs p 24%. It is allowed, with f = 0.118 along y.

#### The spectrum

These are rows of VASP's imaginary part, every 0.1 eV and then every 0.5, on the 14×14×2 mesh, from just under the gap, before any shift.

```
  frequency dependent IMAGINARY DIELECTRIC FUNCTION (independent particle, no local field effects) density-density
     E(ev)      X         Y         Z        XY        YZ        ZX
    1.800000    0.000000    0.000000    0.000000    0.000000    0.000000    0.000000
    1.900000    0.000000    0.000000    0.000000    0.000000    0.000000    0.000000
    2.000000    0.000000    0.000000    0.000000    0.000000    0.000000    0.000000
    2.100000    0.060503    0.066503    0.025940    0.000000   -0.000000   -0.000313
    2.200000    0.079509    0.079011    0.227603    0.000000   -0.000000   -0.001296
    2.300000    0.076508    0.077471    0.199606    0.000000   -0.000000   -0.001090
    2.400000    0.706065    0.821641    0.302026    0.000000   -0.000000   -0.001174
    2.500000    0.670757    0.661755    0.522032    0.000000   -0.000000    0.000337
    2.600000    0.754973    0.755985    0.559649    0.000000   -0.000000    0.000035
    2.700000    0.744934    0.758650    0.682956    0.000000   -0.000000   -0.002685
    2.800000    0.753452    0.762664    0.818448    0.000000   -0.000000   -0.000378
    2.900000    0.911505    0.913483    0.941799    0.000000   -0.000000    0.001705
    3.000000    1.554017    1.660566    1.482346    0.000000   -0.000000   -0.006132
    3.100000    2.319563    2.389951    2.127821    0.000000   -0.000000    0.030075
    3.200000    2.987045    3.707278    3.256120    0.000000   -0.000000    0.087760
    3.300000    3.947576    2.994001    3.638797    0.000000   -0.000000    0.021717
    3.400000    2.432223    2.168944    3.778093    0.000000   -0.000000    0.014217
    3.500000    1.997270    1.907155    3.006050    0.000000   -0.000000   -0.000312
    3.600000    1.815087    1.631369    2.562252    0.000000   -0.000000   -0.023825
    3.700000    1.702151    1.630796    1.674329   -0.000000   -0.000000    0.029445
    3.800000    1.596384    1.431540    2.314322    0.000000   -0.000000    0.055266
    3.900000    2.115121    2.212773    3.117648    0.000000   -0.000000   -0.076700
    4.000000    2.653440    2.566630    3.494580    0.000000   -0.000000   -0.110324
    4.100000    2.771441    2.755157    3.203035    0.000000   -0.000000   -0.212589
    4.200000    3.135609    3.188345    3.322802    0.000000   -0.000000   -0.203289
    4.300000    2.936571    3.345059    2.976000    0.000000   -0.000000    0.001605
    4.400000    2.436983    2.509084    2.675394    0.000000   -0.000000    0.143656
    4.500000    2.272749    2.337671    2.191256    0.000000   -0.000000    0.034180
    4.600000    1.634607    1.591777    1.466668    0.000000   -0.000000    0.014940
    4.700000    2.163212    2.127567    1.271215    0.000000   -0.000000    0.000267
    4.800000    1.896532    2.016759    1.617895    0.000000   -0.000000    0.029036
    4.900000    1.676164    1.754721    1.603163    0.000000   -0.000000    0.043964
    5.000000    1.749129    1.855362    1.469698    0.000000   -0.000000   -0.002930
    5.100000    1.869909    1.925628    1.579123   -0.000000   -0.000000    0.010040
    5.200000    1.987114    2.011182    1.326799    0.000000   -0.000000   -0.014830
    5.300000    2.026322    2.079900    1.578628    0.000000   -0.000000   -0.007002
    5.400000    2.238182    2.257223    1.920097    0.000000   -0.000000   -0.009358
    5.500000    2.739744    2.809833    2.056842    0.000000   -0.000000    0.044935
    5.600000    2.944733    2.957584    2.548386    0.000000   -0.000000   -0.019121
    5.700000    2.798732    2.816071    2.313899    0.000000   -0.000000    0.002186
    5.800000    2.709021    2.706581    2.291223    0.000000   -0.000000   -0.014596
    5.900000    2.856752    2.825054    2.550153    0.000000   -0.000000   -0.027810
    6.000000    2.929320    2.996909    2.531966    0.000000   -0.000000    0.025092
    6.100000    2.574626    2.470007    2.214312    0.000000   -0.000000    0.038743
    6.200000    2.395580    2.300825    2.443909    0.000000   -0.000000    0.024383
    6.300000    2.245352    2.312408    2.592195    0.000000   -0.000000    0.019142
    6.400000    2.696215    2.506416    2.777204    0.000000   -0.000000   -0.120964
    6.500000    2.661055    2.626691    2.803629    0.000000   -0.000000    0.057153
    6.600000    2.519234    2.418247    2.722796    0.000000   -0.000000    0.017006
    6.700000    2.263279    2.336425    2.636360    0.000000   -0.000000    0.036560
    6.800000    2.334962    2.407209    3.035087    0.000000   -0.000000   -0.120316
    6.900000    1.497984    1.405673    1.380014    0.000000   -0.000000   -0.045979
    7.000000    1.253602    1.237784    1.314627    0.000000   -0.000000    0.009459
    7.100000    0.975325    0.980447    1.073231    0.000000   -0.000000    0.008002
    7.200000    0.673398    0.712999    0.641562    0.000000   -0.000000    0.007525
    7.300000    0.541162    0.559690    0.471877    0.000000   -0.000000   -0.004951
    7.400000    0.468730    0.521294    0.457798    0.000000   -0.000000   -0.007713
    7.500000    0.555194    0.693551    0.570349    0.000000   -0.000000   -0.008977
    7.600000    0.858496    1.027314    0.882333    0.000000   -0.000000    0.007350
    7.700000    1.236641    1.239576    0.997784    0.000000   -0.000000    0.004687
    7.800000    1.394582    1.229538    0.925257    0.000000   -0.000000    0.023311
    7.900000    1.151080    0.989236    0.789275    0.000000   -0.000000    0.023963
    8.000000    1.072923    1.039616    0.921606    0.000000   -0.000000   -0.009427
    8.100000    1.204989    1.217089    1.412274    0.000000   -0.000000    0.001127
    8.200000    1.066002    0.987241    1.160268    0.000000   -0.000000   -0.006824
    8.300000    1.361984    1.460064    1.977685    0.000000   -0.000000   -0.058755
    8.400000    1.492378    1.465362    1.598981    0.000000   -0.000000    0.010628
    8.500000    1.085754    1.088683    1.102067    0.000000   -0.000000    0.037966
    8.600000    0.747316    0.726509    0.995536    0.000000   -0.000000    0.024831
    8.700000    0.854661    0.924180    1.015016    0.000000   -0.000000   -0.003134
    8.800000    1.230559    1.279458    0.913807    0.000000   -0.000000    0.001870
    8.900000    1.359602    1.394263    1.581237    0.000000   -0.000000   -0.026705
    9.000000    1.514251    1.506483    1.853547    0.000000   -0.000000   -0.063199
    9.100000    1.294710    1.381647    1.577805    0.000000   -0.000000   -0.016448
    9.200000    1.351716    1.304040    1.320162    0.000000   -0.000000    0.065380
    9.300000    1.445933    1.420216    1.409257    0.000000   -0.000000    0.014099
    9.400000    1.409248    1.389050    1.319996    0.000000   -0.000000    0.008731
    9.500000    1.440959    1.420355    1.403859    0.000000   -0.000000    0.015434
    9.600000    1.322514    1.307759    1.372482    0.000000   -0.000000   -0.019094
    9.700000    1.106675    1.110825    1.050650    0.000000   -0.000000    0.008473
    9.800000    1.194428    1.205321    1.107468    0.000000   -0.000000   -0.012328
    9.900000    1.185085    1.228093    1.093877    0.000000   -0.000000   -0.009089
   10.000000    1.171826    1.179352    1.217089    0.000000   -0.000000   -0.000097
   10.100000    1.098621    1.088947    1.139017    0.000000   -0.000000    0.004323
   10.200000    1.055157    1.044178    0.985548    0.000000   -0.000000    0.001121
   10.300000    0.902008    0.901440    0.939117    0.000000   -0.000000   -0.003793
   10.400000    0.937532    0.923968    1.050049    0.000000   -0.000000   -0.008216
   10.500000    0.918546    0.905816    1.074028    0.000000   -0.000000   -0.013067
   10.600000    1.066066    1.055059    1.116831    0.000000   -0.000000   -0.003322
   10.700000    1.135862    1.117680    1.371502    0.000000   -0.000000    0.000699
   10.800000    1.305913    1.290977    1.657390    0.000000   -0.000000   -0.004277
   10.900000    1.490942    1.502813    1.755868    0.000000   -0.000000   -0.004141
   11.000000    1.665400    1.656462    1.929165    0.000000   -0.000000   -0.005317
   11.100000    1.864644    1.803434    2.200632    0.000000   -0.000000   -0.012142
   11.200000    1.822604    1.796975    2.598587    0.000000   -0.000000   -0.034497
   11.300000    1.849641    1.820554    2.394204    0.000000   -0.000000    0.003495
   11.400000    2.474427    2.019197    2.846548    0.000000   -0.000000   -0.475363
   11.500000    2.183192    2.418412    2.996250   -0.000000   -0.000000    0.210156
   11.600000    2.042611    2.005584    2.362059    0.000000   -0.000000   -0.035544
   11.700000    3.470031    3.282240    2.326926    0.000000   -0.000000    0.039662
   11.800000    3.725713    3.928076    2.634249    0.000000   -0.000000    0.057163
   11.900000    3.569764    3.804104    2.269522    0.000000   -0.000000    0.018862
   12.000000    3.651424    3.767078    2.490760    0.000000   -0.000000    0.076111
   12.500000    1.809594    2.046232    1.984443    0.000000   -0.000000   -0.135679
   13.000000    1.817418    1.735260    3.498679   -0.000000   -0.000000    0.060718
   13.500000    1.144374    1.123114    1.191407    0.000000   -0.000000   -0.024397
   14.000000    1.396661    1.327288    1.101921    0.000000   -0.000000   -0.032420
   14.500000    1.511000    1.554658    1.358300    0.000000   -0.000000    0.038400
   15.000000    1.198738    1.202080    0.803976    0.000000   -0.000000   -0.008344
   15.500000    0.920695    0.964919    1.023284    0.000000   -0.000000   -0.017409
   16.000000    1.116444    1.055650    0.949968    0.000000   -0.000000    0.009907
   16.500000    1.170639    1.110677    1.371714    0.000000   -0.000000    0.019846
   17.000000    0.953190    0.906102    1.704421    0.000000   -0.000000   -0.045009
   17.500000    0.795146    0.681279    1.008570    0.000000   -0.000000   -0.019980
   18.000000    0.703852    0.689508    1.008864    0.000000   -0.000000   -0.008090
   18.500000    0.520507    0.540680    0.603563    0.000000   -0.000000    0.008114
   19.000000    0.545752    0.555347    0.461678    0.000000   -0.000000    0.004181
   19.500000    0.546369    0.525077    0.501402    0.000000   -0.000000   -0.010806
   20.000000    0.530770    0.526748    0.497655    0.000000   -0.000000    0.005788
   20.500000    0.511483    0.514842    0.536292    0.000000   -0.000000   -0.006071
   21.000000    0.428205    0.439453    0.503634    0.000000   -0.000000   -0.005516
   21.500000    0.442268    0.442907    0.486186    0.000000   -0.000000   -0.006433
   22.000000    0.502817    0.487580    0.408764    0.000000   -0.000000    0.007144
   22.500000    0.460490    0.443994    0.489269    0.000000   -0.000000    0.008592
   23.000000    0.557407    0.530056    0.502550    0.000000   -0.000000    0.000250
   23.500000    0.480721    0.480470    0.463841    0.000000   -0.000000   -0.001555
   24.000000    0.458955    0.451116    0.333385    0.000000   -0.000000   -0.000410
```

Every transition under 30 eV was moved up by the 0.717 eV that brings the gap to HSE06's, with its dipole kept, and ε₁ was found again. That takes the mean static permittivity from 3.37 to 3.11, with principal values from 3.09 to 3.13.

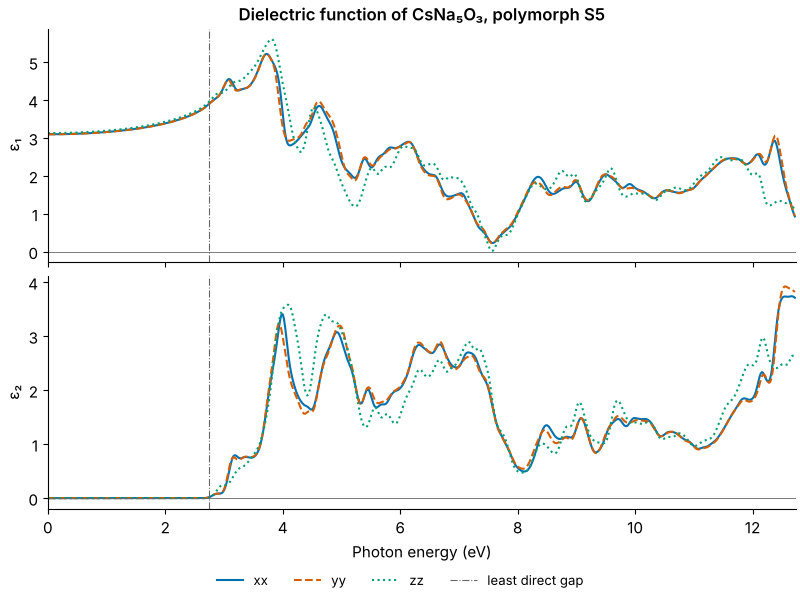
The real (top) and imaginary (bottom) diagonal parts of the dielectric tensor from independent transitions in r²SCAN+rVV10, moved up by 0.72 eV to HSE06's gap, smoothed by 0.05 eV.

The table gives the tensor that results, in the axes above, each value as a mean over 0.02 eV. The complex index is n + ik = √ε, the absorption coefficient is α = 4πk/λ, and the reflectance face on is |(√ε − 1)/(√ε + 1)|². In the table n, k and α are those of the mean of the tensor's diagonal, and R is the mean over its three principal polarisations.

| Energy (eV) | ε₁ xx | ε₁ yy | ε₁ zz | ε₁ xz | ε₂ xx | ε₂ yy | ε₂ zz | ε₂ xz | n | k | α (1/µm) | R (%) |
| --- | --- | --- | --- | --- | --- | --- | --- | --- | --- | --- | --- | --- |
| 0.0 | 3.10 | 3.09 | 3.13 | 0.00 | 0.00 | 0.00 | 0.00 | 0.00 | 1.763 | 0.000 | 0.00 | 7.6 |
| 0.5 | 3.11 | 3.11 | 3.14 | 0.00 | 0.00 | 0.00 | 0.00 | 0.00 | 1.767 | 0.000 | 0.00 | 7.7 |
| 1.0 | 3.16 | 3.15 | 3.19 | 0.00 | 0.00 | 0.00 | 0.00 | 0.00 | 1.780 | 0.000 | 0.00 | 7.9 |
| 1.5 | 3.24 | 3.24 | 3.28 | 0.00 | 0.00 | 0.00 | 0.00 | 0.00 | 1.803 | 0.000 | 0.00 | 8.2 |
| 1.8 | 3.32 | 3.32 | 3.36 | 0.00 | 0.00 | 0.00 | 0.00 | 0.00 | 1.825 | 0.000 | 0.00 | 8.5 |
| 1.9 | 3.35 | 3.35 | 3.39 | 0.00 | 0.00 | 0.00 | 0.00 | 0.00 | 1.834 | 0.000 | 0.00 | 8.7 |
| 2.0 | 3.38 | 3.38 | 3.43 | 0.00 | 0.00 | 0.00 | 0.00 | 0.00 | 1.843 | 0.000 | 0.00 | 8.8 |
| 2.1 | 3.42 | 3.42 | 3.47 | 0.00 | 0.00 | 0.00 | 0.00 | 0.00 | 1.854 | 0.000 | 0.00 | 9.0 |
| 2.2 | 3.47 | 3.46 | 3.51 | 0.00 | 0.00 | 0.00 | 0.00 | 0.00 | 1.866 | 0.000 | 0.00 | 9.1 |
| 2.3 | 3.52 | 3.51 | 3.56 | 0.00 | 0.00 | 0.00 | 0.00 | 0.00 | 1.879 | 0.000 | 0.00 | 9.3 |
| 2.4 | 3.58 | 3.57 | 3.62 | 0.00 | 0.00 | 0.00 | 0.00 | 0.00 | 1.895 | 0.000 | 0.00 | 9.6 |
| 2.5 | 3.64 | 3.64 | 3.69 | 0.00 | 0.00 | 0.00 | 0.00 | 0.00 | 1.913 | 0.000 | 0.00 | 9.8 |
| 2.6 | 3.72 | 3.72 | 3.78 | 0.00 | 0.00 | 0.00 | 0.00 | 0.00 | 1.934 | 0.000 | 0.00 | 10.1 |
| 2.7 | 3.83 | 3.83 | 3.88 | 0.00 | 0.00 | 0.00 | 0.00 | 0.00 | 1.961 | 0.000 | 0.00 | 10.5 |
| 2.8 | 3.98 | 3.98 | 4.05 | 0.00 | 0.04 | 0.05 | 0.02 | 0.00 | 2.001 | 0.009 | 0.26 | 11.1 |
| 2.9 | 4.06 | 4.06 | 4.20 | 0.00 | 0.09 | 0.09 | 0.19 | 0.00 | 2.027 | 0.031 | 0.91 | 11.5 |
| 3.0 | 4.33 | 4.35 | 4.15 | 0.00 | 0.07 | 0.08 | 0.22 | 0.00 | 2.068 | 0.030 | 0.92 | 12.1 |
| 3.1 | 4.66 | 4.63 | 4.38 | 0.00 | 0.59 | 0.69 | 0.28 | 0.00 | 2.139 | 0.121 | 3.81 | 13.3 |
| 3.2 | 4.16 | 4.20 | 4.50 | 0.00 | 0.89 | 0.68 | 0.49 | 0.00 | 2.077 | 0.165 | 5.37 | 12.5 |
| 3.3 | 4.30 | 4.31 | 4.49 | 0.00 | 0.74 | 0.74 | 0.55 | 0.00 | 2.096 | 0.160 | 5.36 | 12.8 |
| 3.4 | 4.30 | 4.30 | 4.68 | 0.00 | 0.76 | 0.77 | 0.65 | 0.00 | 2.111 | 0.173 | 5.97 | 13.0 |
| 3.5 | 4.50 | 4.48 | 4.84 | 0.00 | 0.75 | 0.76 | 0.79 | 0.00 | 2.154 | 0.178 | 6.32 | 13.7 |
| 3.6 | 4.86 | 4.84 | 5.06 | 0.01 | 0.87 | 0.87 | 0.94 | 0.00 | 2.227 | 0.201 | 7.32 | 14.8 |
| 3.7 | 5.28 | 5.32 | 5.43 | 0.01 | 1.40 | 1.45 | 1.40 | -0.01 | 2.331 | 0.303 | 11.37 | 16.7 |
| 3.8 | 5.07 | 5.03 | 5.66 | 0.03 | 2.25 | 2.32 | 2.00 | 0.03 | 2.339 | 0.469 | 18.06 | 17.7 |
| 3.9 | 4.83 | 4.76 | 5.35 | 0.02 | 2.81 | 3.51 | 3.07 | 0.08 | 2.331 | 0.672 | 26.55 | 19.3 |
| 4.0 | 3.68 | 3.24 | 4.43 | -0.09 | 4.04 | 3.04 | 3.50 | 0.06 | 2.116 | 0.834 | 33.81 | 18.7 |
| 4.1 | 2.78 | 2.86 | 3.80 | -0.05 | 2.52 | 2.28 | 3.66 | 0.02 | 1.920 | 0.734 | 30.51 | 15.1 |
| 4.2 | 2.85 | 2.96 | 2.82 | -0.03 | 2.07 | 2.00 | 3.19 | -0.02 | 1.821 | 0.665 | 28.29 | 13.3 |
| 4.3 | 3.05 | 3.01 | 2.52 | -0.04 | 1.78 | 1.71 | 2.72 | -0.03 | 1.788 | 0.579 | 25.23 | 12.0 |
| 4.4 | 3.32 | 3.52 | 2.97 | -0.01 | 1.66 | 1.50 | 1.80 | 0.01 | 1.862 | 0.444 | 19.79 | 11.3 |
| 4.5 | 3.53 | 3.53 | 3.84 | -0.02 | 1.47 | 1.42 | 2.24 | 0.00 | 1.957 | 0.437 | 19.95 | 12.4 |
| 4.6 | 3.91 | 4.10 | 3.59 | -0.16 | 2.01 | 2.04 | 3.16 | -0.04 | 2.051 | 0.586 | 27.31 | 15.2 |
| 4.7 | 3.71 | 3.78 | 3.19 | -0.08 | 2.61 | 2.53 | 3.44 | -0.12 | 2.016 | 0.709 | 33.79 | 16.1 |
| 4.8 | 3.41 | 3.59 | 2.50 | -0.04 | 2.74 | 2.71 | 3.22 | -0.20 | 1.930 | 0.748 | 36.39 | 15.8 |
| 4.9 | 3.04 | 3.24 | 2.31 | 0.24 | 3.08 | 3.13 | 3.28 | -0.25 | 1.888 | 0.837 | 41.59 | 16.7 |
| 5.0 | 2.38 | 2.61 | 1.75 | 0.12 | 2.89 | 3.22 | 3.03 | 0.11 | 1.736 | 0.877 | 44.44 | 16.0 |
| 5.1 | 2.10 | 1.99 | 1.39 | 0.10 | 2.43 | 2.54 | 2.69 | 0.04 | 1.575 | 0.810 | 41.89 | 13.7 |
| 5.2 | 1.92 | 1.84 | 1.15 | -0.04 | 2.31 | 2.42 | 2.29 | 0.05 | 1.498 | 0.781 | 41.15 | 12.7 |
| 5.3 | 2.04 | 2.05 | 1.18 | 0.00 | 1.69 | 1.64 | 1.59 | 0.00 | 1.443 | 0.569 | 30.56 | 8.6 |
| 5.4 | 2.66 | 2.65 | 1.81 | 0.00 | 2.04 | 2.04 | 1.27 | 0.01 | 1.634 | 0.546 | 29.90 | 9.6 |
| 5.5 | 2.09 | 2.21 | 2.35 | 0.02 | 1.98 | 2.10 | 1.47 | 0.02 | 1.597 | 0.580 | 32.35 | 9.9 |
| 5.6 | 2.49 | 2.39 | 1.91 | 0.02 | 1.65 | 1.71 | 1.74 | 0.03 | 1.596 | 0.533 | 30.23 | 9.2 |
| 5.7 | 2.51 | 2.55 | 2.24 | -0.01 | 1.81 | 1.85 | 1.43 | 0.00 | 1.643 | 0.516 | 29.82 | 9.4 |
| 5.8 | 2.81 | 2.75 | 2.16 | 0.00 | 1.80 | 1.83 | 1.65 | 0.02 | 1.687 | 0.522 | 30.66 | 10.0 |
| 5.9 | 2.71 | 2.72 | 2.36 | -0.01 | 1.98 | 1.98 | 1.33 | 0.00 | 1.694 | 0.521 | 31.17 | 10.0 |
| 6.0 | 2.78 | 2.79 | 2.77 | 0.01 | 2.01 | 2.03 | 1.50 | 0.00 | 1.749 | 0.528 | 32.10 | 10.7 |
| 6.1 | 2.87 | 2.84 | 2.77 | 0.02 | 2.22 | 2.23 | 1.89 | -0.01 | 1.782 | 0.592 | 36.63 | 11.9 |
| 6.2 | 2.92 | 2.95 | 2.73 | 0.02 | 2.65 | 2.66 | 2.03 | 0.03 | 1.822 | 0.672 | 42.25 | 13.4 |
| 6.3 | 2.53 | 2.47 | 2.62 | -0.01 | 2.91 | 2.96 | 2.50 | -0.03 | 1.776 | 0.785 | 50.14 | 14.7 |
| 6.4 | 2.18 | 2.11 | 2.24 | 0.00 | 2.77 | 2.81 | 2.30 | 0.01 | 1.672 | 0.786 | 50.97 | 13.8 |
| 6.5 | 2.04 | 2.00 | 2.34 | -0.01 | 2.70 | 2.71 | 2.26 | -0.02 | 1.650 | 0.774 | 50.96 | 13.5 |
| 6.6 | 2.12 | 2.06 | 2.38 | 0.01 | 2.72 | 2.73 | 2.43 | -0.03 | 1.673 | 0.784 | 52.45 | 13.8 |
| 6.7 | 1.69 | 1.60 | 1.88 | 0.06 | 2.89 | 3.00 | 2.60 | 0.02 | 1.586 | 0.892 | 60.59 | 15.3 |
| 6.8 | 1.46 | 1.39 | 1.94 | 0.01 | 2.55 | 2.49 | 2.22 | 0.03 | 1.500 | 0.807 | 55.60 | 13.2 |
| 6.9 | 1.49 | 1.40 | 1.90 | -0.01 | 2.39 | 2.33 | 2.46 | 0.02 | 1.495 | 0.800 | 55.93 | 13.0 |
| 7.0 | 1.44 | 1.46 | 1.96 | -0.01 | 2.41 | 2.48 | 2.67 | -0.01 | 1.519 | 0.829 | 58.80 | 13.7 |
| 7.1 | 1.46 | 1.32 | 1.71 | -0.06 | 2.80 | 2.69 | 2.87 | -0.08 | 1.526 | 0.912 | 65.63 | 15.4 |
| 7.2 | 1.10 | 1.13 | 1.12 | 0.07 | 2.66 | 2.64 | 2.94 | 0.04 | 1.429 | 0.962 | 70.18 | 16.2 |
| 7.3 | 0.70 | 0.70 | 1.12 | 0.01 | 2.62 | 2.52 | 2.68 | 0.00 | 1.337 | 0.974 | 72.06 | 16.7 |
| 7.4 | 0.63 | 0.74 | 0.52 | 0.02 | 2.24 | 2.28 | 2.67 | 0.03 | 1.246 | 0.963 | 72.20 | 16.5 |
| 7.5 | 0.39 | 0.36 | 0.36 | -0.05 | 2.18 | 2.22 | 2.47 | 0.03 | 1.159 | 0.988 | 75.09 | 17.7 |
| 7.6 | 0.21 | 0.19 | 0.02 | -0.02 | 1.64 | 1.62 | 1.57 | 0.00 | 0.936 | 0.860 | 66.22 | 16.6 |
| 7.7 | 0.50 | 0.52 | 0.47 | 0.00 | 1.23 | 1.22 | 1.27 | 0.00 | 0.957 | 0.649 | 50.65 | 10.0 |
| 7.8 | 0.58 | 0.61 | 0.46 | 0.00 | 1.00 | 1.00 | 1.10 | 0.01 | 0.927 | 0.556 | 43.97 | 7.9 |
| 7.9 | 0.65 | 0.69 | 0.59 | -0.02 | 0.74 | 0.77 | 0.63 | 0.02 | 0.895 | 0.398 | 31.90 | 4.5 |
| 8.0 | 1.01 | 1.05 | 0.99 | 0.00 | 0.58 | 0.61 | 0.48 | 0.00 | 1.043 | 0.266 | 21.60 | 1.7 |
| 8.1 | 1.32 | 1.34 | 1.29 | 0.00 | 0.48 | 0.53 | 0.47 | 0.00 | 1.166 | 0.212 | 17.38 | 1.5 |
| 8.2 | 1.67 | 1.71 | 1.65 | 0.00 | 0.53 | 0.64 | 0.53 | -0.01 | 1.313 | 0.217 | 18.03 | 2.7 |
| 8.3 | 1.96 | 1.85 | 1.83 | 0.02 | 0.79 | 0.95 | 0.82 | 0.00 | 1.405 | 0.304 | 25.55 | 4.4 |
| 8.4 | 1.98 | 1.82 | 1.69 | 0.01 | 1.19 | 1.18 | 1.02 | -0.01 | 1.412 | 0.400 | 34.08 | 5.5 |
| 8.5 | 1.66 | 1.49 | 1.59 | 0.00 | 1.42 | 1.28 | 0.97 | 0.03 | 1.338 | 0.457 | 39.35 | 5.7 |
| 8.6 | 1.50 | 1.50 | 1.73 | -0.02 | 1.19 | 1.02 | 0.82 | 0.02 | 1.312 | 0.384 | 33.49 | 4.6 |
| 8.7 | 1.60 | 1.69 | 2.10 | -0.02 | 1.07 | 1.01 | 0.83 | -0.01 | 1.385 | 0.351 | 30.95 | 4.8 |
| 8.8 | 1.72 | 1.75 | 2.12 | 0.00 | 1.12 | 1.15 | 1.34 | 0.00 | 1.428 | 0.420 | 37.46 | 5.9 |
| 8.9 | 1.65 | 1.67 | 1.86 | -0.02 | 1.08 | 1.04 | 1.25 | 0.00 | 1.377 | 0.407 | 36.74 | 5.3 |
| 9.0 | 1.94 | 2.03 | 2.20 | 0.01 | 1.24 | 1.33 | 1.77 | -0.08 | 1.511 | 0.479 | 43.69 | 7.5 |
| 9.1 | 1.48 | 1.50 | 1.36 | 0.01 | 1.55 | 1.51 | 1.72 | 0.02 | 1.341 | 0.594 | 54.74 | 8.1 |
| 9.2 | 1.28 | 1.29 | 1.27 | 0.02 | 1.15 | 1.15 | 1.21 | 0.02 | 1.228 | 0.477 | 44.45 | 5.4 |
| 9.3 | 1.53 | 1.54 | 1.51 | -0.03 | 0.78 | 0.77 | 1.02 | 0.03 | 1.279 | 0.333 | 31.43 | 3.6 |
| 9.4 | 1.84 | 1.97 | 1.71 | -0.03 | 0.97 | 0.88 | 1.02 | 0.03 | 1.400 | 0.341 | 32.49 | 4.7 |
| 9.5 | 2.12 | 2.07 | 1.90 | -0.04 | 1.15 | 1.23 | 0.95 | 0.00 | 1.474 | 0.377 | 36.30 | 5.9 |
| 9.6 | 1.92 | 2.00 | 2.28 | -0.03 | 1.38 | 1.38 | 1.53 | -0.03 | 1.512 | 0.472 | 45.96 | 7.4 |
| 9.7 | 1.82 | 1.81 | 1.74 | 0.05 | 1.51 | 1.56 | 1.99 | -0.08 | 1.458 | 0.577 | 56.75 | 8.6 |
| 9.8 | 1.62 | 1.62 | 1.41 | 0.03 | 1.32 | 1.40 | 1.65 | 0.00 | 1.356 | 0.537 | 53.39 | 7.2 |
| 9.9 | 1.83 | 1.63 | 1.44 | 0.06 | 1.34 | 1.37 | 1.42 | 0.05 | 1.372 | 0.501 | 50.31 | 6.7 |
| 10.0 | 1.64 | 1.65 | 1.54 | -0.03 | 1.48 | 1.46 | 1.47 | 0.03 | 1.376 | 0.534 | 54.14 | 7.2 |
| 10.1 | 1.59 | 1.56 | 1.48 | -0.02 | 1.47 | 1.45 | 1.43 | 0.00 | 1.352 | 0.536 | 54.89 | 7.1 |
| 10.2 | 1.50 | 1.51 | 1.53 | -0.02 | 1.47 | 1.43 | 1.54 | 0.03 | 1.349 | 0.549 | 56.74 | 7.3 |
| 10.3 | 1.39 | 1.39 | 1.41 | -0.01 | 1.37 | 1.35 | 1.38 | -0.01 | 1.294 | 0.529 | 55.21 | 6.6 |
| 10.4 | 1.44 | 1.46 | 1.36 | -0.01 | 1.12 | 1.12 | 1.08 | 0.01 | 1.268 | 0.436 | 45.92 | 4.9 |
| 10.5 | 1.64 | 1.65 | 1.60 | -0.01 | 1.18 | 1.17 | 1.09 | -0.01 | 1.345 | 0.427 | 45.48 | 5.3 |
| 10.6 | 1.56 | 1.61 | 1.57 | -0.01 | 1.23 | 1.22 | 1.15 | 0.00 | 1.335 | 0.449 | 48.23 | 5.6 |
| 10.7 | 1.54 | 1.53 | 1.73 | 0.00 | 1.24 | 1.23 | 1.19 | 0.00 | 1.343 | 0.454 | 49.21 | 5.7 |
| 10.8 | 1.54 | 1.53 | 1.60 | -0.02 | 1.12 | 1.10 | 1.19 | 0.00 | 1.321 | 0.431 | 47.16 | 5.2 |
| 10.9 | 1.63 | 1.63 | 1.57 | 0.00 | 1.07 | 1.05 | 1.09 | 0.00 | 1.331 | 0.402 | 44.38 | 4.8 |
| 11.0 | 1.64 | 1.64 | 1.79 | -0.01 | 0.95 | 0.95 | 0.97 | 0.00 | 1.347 | 0.356 | 39.64 | 4.4 |
| 11.1 | 1.89 | 1.89 | 2.01 | -0.01 | 0.91 | 0.89 | 1.01 | -0.01 | 1.427 | 0.328 | 36.94 | 4.8 |
| 11.2 | 1.97 | 1.97 | 2.06 | 0.00 | 0.93 | 0.92 | 1.08 | -0.01 | 1.455 | 0.336 | 38.09 | 5.2 |
| 11.3 | 2.16 | 2.16 | 2.24 | 0.00 | 1.02 | 1.01 | 1.10 | 0.00 | 1.518 | 0.345 | 39.46 | 6.0 |
| 11.4 | 2.31 | 2.32 | 2.47 | 0.00 | 1.10 | 1.08 | 1.31 | 0.00 | 1.582 | 0.368 | 42.50 | 7.0 |
| 11.5 | 2.42 | 2.43 | 2.52 | 0.00 | 1.26 | 1.25 | 1.60 | -0.01 | 1.623 | 0.423 | 49.36 | 8.0 |
| 11.6 | 2.47 | 2.48 | 2.37 | -0.01 | 1.46 | 1.46 | 1.78 | -0.01 | 1.635 | 0.480 | 56.39 | 8.9 |
| 11.7 | 2.47 | 2.45 | 2.45 | -0.02 | 1.62 | 1.62 | 1.89 | 0.00 | 1.651 | 0.518 | 61.47 | 9.5 |
| 11.8 | 2.43 | 2.42 | 2.47 | -0.01 | 1.82 | 1.78 | 2.11 | -0.02 | 1.663 | 0.572 | 68.47 | 10.3 |
| 11.9 | 2.29 | 2.27 | 2.30 | -0.01 | 1.80 | 1.77 | 2.47 | -0.04 | 1.633 | 0.616 | 74.25 | 10.7 |
| 12.0 | 2.40 | 2.40 | 1.96 | 0.00 | 1.83 | 1.81 | 2.41 | 0.00 | 1.625 | 0.620 | 75.40 | 10.8 |
| 12.1 | 2.79 | 2.61 | 2.21 | -0.21 | 2.07 | 1.97 | 2.54 | -0.10 | 1.717 | 0.639 | 78.34 | 12.0 |
| 12.2 | 2.11 | 2.25 | 1.21 | 0.13 | 2.23 | 2.47 | 3.07 | 0.22 | 1.588 | 0.815 | 100.77 | 14.1 |
| 12.3 | 2.54 | 2.54 | 1.14 | 0.06 | 2.05 | 2.00 | 2.52 | -0.05 | 1.596 | 0.687 | 85.59 | 12.3 |
| 12.4 | 3.04 | 3.33 | 1.26 | 0.07 | 3.31 | 3.08 | 2.43 | 0.04 | 1.794 | 0.820 | 103.03 | 15.9 |
| 12.5 | 2.02 | 2.28 | 1.39 | 0.04 | 3.68 | 3.91 | 2.51 | 0.04 | 1.697 | 0.992 | 125.74 | 17.7 |
| 12.6 | 1.45 | 1.50 | 1.25 | -0.01 | 3.66 | 3.82 | 2.30 | 0.04 | 1.572 | 1.037 | 132.38 | 18.0 |
| 12.7 | 0.91 | 0.92 | 0.93 | 0.02 | 3.80 | 3.88 | 2.75 | 0.07 | 1.502 | 1.157 | 148.94 | 20.8 |
| 13.0 | -0.06 | -0.06 | 0.77 | -0.07 | 3.04 | 3.16 | 3.38 | -0.08 | 1.307 | 1.221 | 160.85 | 23.6 |
| 13.5 | 0.12 | 0.05 | -0.15 | 0.02 | 1.90 | 1.77 | 1.16 | -0.02 | 0.899 | 0.895 | 122.39 | 19.0 |
| 14.0 | 0.19 | -0.11 | 0.28 | -0.03 | 1.40 | 1.13 | 1.02 | 0.03 | 0.809 | 0.733 | 103.97 | 15.4 |
| 14.5 | 0.66 | 0.65 | 0.41 | -0.01 | 1.00 | 1.02 | 1.17 | -0.01 | 0.943 | 0.563 | 82.70 | 7.9 |
| 15.0 | 0.38 | 0.42 | 0.74 | 0.03 | 1.81 | 1.74 | 1.33 | 0.02 | 1.054 | 0.772 | 117.37 | 12.5 |
| 15.5 | 0.17 | 0.12 | 0.52 | -0.03 | 1.29 | 1.30 | 1.31 | 0.03 | 0.892 | 0.727 | 114.28 | 13.4 |
| 16.0 | 0.21 | 0.23 | 0.57 | -0.02 | 0.90 | 0.89 | 1.02 | -0.01 | 0.816 | 0.573 | 92.92 | 10.5 |
| 16.5 | 0.54 | 0.50 | 0.57 | 0.01 | 1.04 | 0.95 | 1.02 | -0.08 | 0.914 | 0.548 | 91.72 | 7.8 |
| 17.0 | 0.47 | 0.47 | 0.88 | -0.05 | 0.94 | 0.95 | 0.87 | 0.01 | 0.923 | 0.498 | 85.80 | 6.8 |
| 17.5 | 0.31 | 0.22 | 0.56 | 0.00 | 0.91 | 0.94 | 1.16 | 0.01 | 0.846 | 0.593 | 105.17 | 10.4 |
| 18.0 | 0.28 | 0.28 | 0.37 | -0.02 | 0.83 | 0.81 | 1.05 | -0.01 | 0.793 | 0.565 | 103.08 | 10.4 |
| 18.5 | 0.33 | 0.34 | 0.20 | 0.01 | 0.70 | 0.66 | 0.95 | -0.02 | 0.745 | 0.516 | 96.83 | 10.0 |
| 19.0 | 0.31 | 0.31 | 0.23 | 0.01 | 0.65 | 0.72 | 0.84 | -0.01 | 0.734 | 0.503 | 96.80 | 9.9 |
| 19.5 | 0.47 | 0.47 | 0.21 | 0.01 | 0.62 | 0.60 | 0.45 | 0.01 | 0.727 | 0.382 | 75.58 | 7.7 |
| 20.0 | 0.44 | 0.42 | 0.34 | 0.01 | 0.48 | 0.48 | 0.50 | 0.01 | 0.718 | 0.339 | 68.80 | 6.4 |
| 20.5 | 0.47 | 0.47 | 0.49 | 0.01 | 0.50 | 0.50 | 0.44 | 0.01 | 0.759 | 0.318 | 66.11 | 5.0 |
| 21.0 | 0.47 | 0.48 | 0.54 | -0.01 | 0.61 | 0.60 | 0.51 | 0.01 | 0.793 | 0.362 | 76.97 | 5.2 |
| 21.5 | 0.47 | 0.45 | 0.48 | 0.00 | 0.49 | 0.51 | 0.46 | 0.00 | 0.755 | 0.323 | 70.46 | 5.2 |
| 22.0 | 0.47 | 0.47 | 0.46 | 0.00 | 0.41 | 0.41 | 0.48 | -0.01 | 0.743 | 0.292 | 65.11 | 4.8 |
| 22.5 | 0.54 | 0.52 | 0.44 | 0.01 | 0.60 | 0.56 | 0.41 | 0.00 | 0.783 | 0.335 | 76.44 | 4.9 |
| 23.0 | 0.50 | 0.50 | 0.55 | 0.00 | 0.44 | 0.42 | 0.49 | 0.00 | 0.777 | 0.289 | 67.43 | 4.1 |
| 23.5 | 0.58 | 0.58 | 0.53 | 0.00 | 0.43 | 0.44 | 0.50 | 0.00 | 0.802 | 0.285 | 67.93 | 3.6 |
| 24.0 | 0.45 | 0.45 | 0.32 | 0.00 | 0.48 | 0.48 | 0.49 | 0.00 | 0.719 | 0.334 | 81.28 | 6.3 |
| 24.5 | 0.41 | 0.43 | 0.39 | 0.00 | 0.47 | 0.48 | 0.40 | 0.00 | 0.712 | 0.313 | 77.73 | 6.0 |

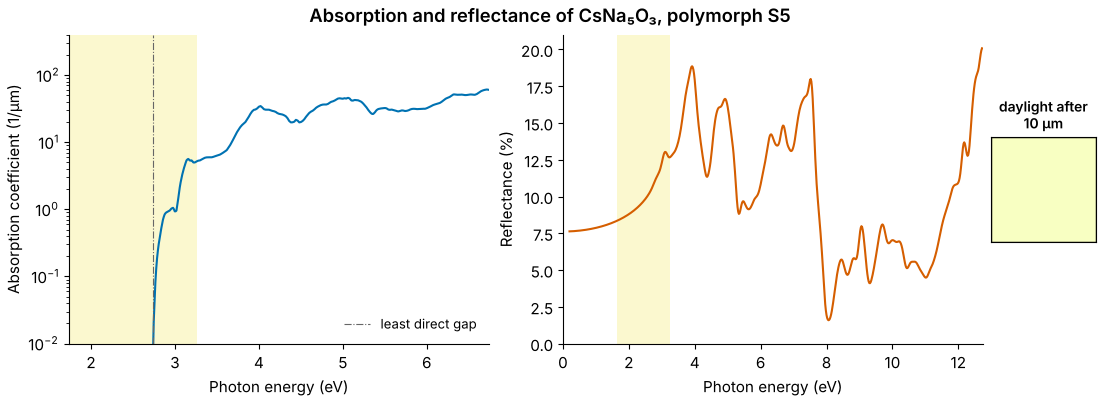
The absorption coefficient of the mean permittivity (left), and the reflectance face on as a mean over polarisations, smoothed by 0.05 eV (middle), moved up by 0.72 eV to HSE06's gap. Yellow marks the visible range. The square is the colour of daylight after 10 µm of the crystal, with no loss to reflection.

Daylight that has passed 10 µm of the crystal has the CIELAB coordinates L* 100, a* -15, b* 31, which is yellow-green. With no shift it has L* 44, a* 84, b* 76, which is red. Daylight and the eye are the CIE's standards, D65 and the observer of 1931.

These are the most prominent peaks of the mean ε₂ between bands below 13 eV, after smoothing by 0.1 eV. The shares are those of the transitions within 0.25 eV of each, by the shells on which they start and end.

| Energy (eV) | ε₂ | Largest shares |
| --- | --- | --- |
| 4.00 | 3.05 | O p → Cs p 26%, O p → Cs d 22% and O p → O p 14% |
| 4.92 | 3.05 | O p → Cs d 42%, O p → O p 15% and O p → Cs p 11% |
| 7.18 | 2.67 | O p → O p 33%, O p → Cs d 22% and O p → Na p 17% |
| 9.06 | 1.41 | O p → Cs d 38%, O p → Na s 19% and O p → O p 9% |
| 9.74 | 1.51 | O p → Cs d 35%, O p → Na s 20% and O p → Na p 11% |

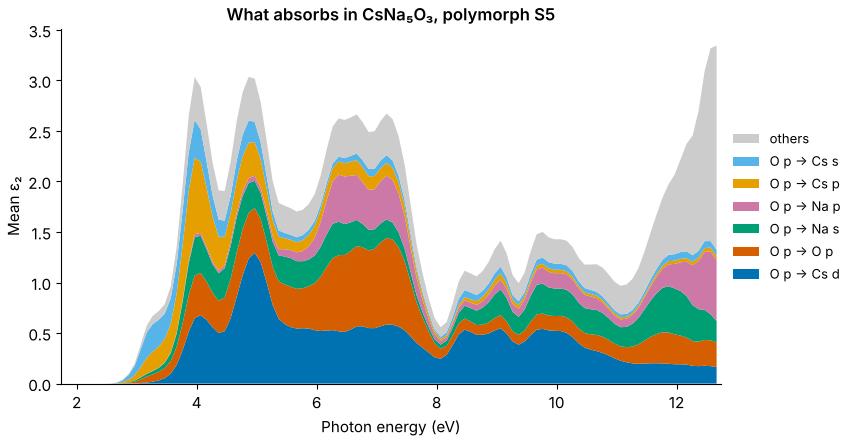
The mean ε₂, moved up by 0.72 eV to HSE06's gap, smoothed by 0.1 eV and split by the shells on which its transitions start and end. The shares are those at the coarser mesh's points, by the states' weights in the atoms' spheres.

#### Energy loss and films

A fast electron loses energy in proportion to −Im(1/ε), which peaks at a plasmon, where ε₁ passes through zero. A peak at which ε₁ stays far from zero comes from transitions between bands, and the main plasmon can lie above the range shown. Local fields, which are left out, move such peaks, and transitions above 30 eV count here only by their static part.

A free-standing film of thickness d passes the share |(1 − r²) e^(iδ) / (1 − r² e^(2iδ))|² of the light, with r = (√ε − 1)/(√ε + 1) and δ = 2π √ε d/λ. The table gives it in %, for the mean permittivity.

| Wavelength (nm) | 50 nm | 200 nm | 1000 nm |
| --- | --- | --- | --- |
| 193 | 7.2 | 0.0 | 0.0 |
| 248 | 9.9 | 0.0 | 0.0 |
| 355 | 48.2 | 19.9 | 0.1 |
| 405 | 54.4 | 54.2 | 7.5 |
| 486 | 69.4 | 68.5 | 96.7 |
| 589 | 76.8 | 81.4 | 78.2 |
| 656 | 80.3 | 94.9 | 72.3 |
| 1064 | 91.3 | 78.3 | 76.6 |
| 1550 | 95.7 | 73.6 | 81.5 |
| 2500 | 98.3 | 82.2 | 74.9 |

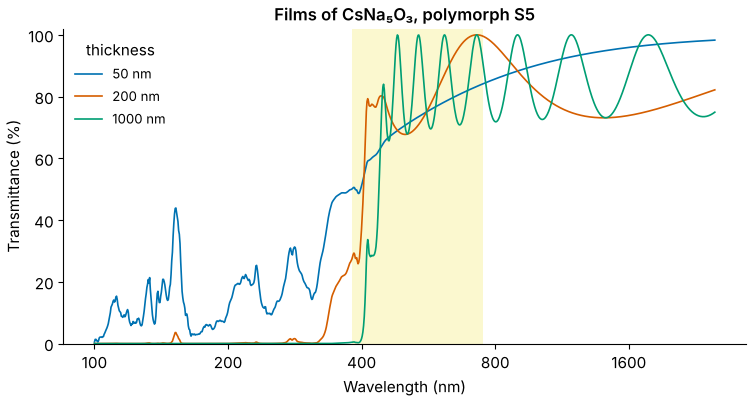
The transmittance of free-standing films of fine grains, with their interference fringes, moved up by 0.72 eV to HSE06's gap. Yellow marks the visible range.

#### Refractive index

Under the gap the principal indices are the roots of the tensor's eigenvalues, and the birefringence is the greatest less the least. The lattice's part, which lowers the index in the infrared, is left out.

| Wavelength (nm) | Least | Middle | Greatest | Mean | Birefringence |
| --- | --- | --- | --- | --- | --- |
| 486 | 1.918 | 1.919 | 1.932 | 1.923 | 0.014 |
| 589 | 1.850 | 1.851 | 1.863 | 1.854 | 0.013 |
| 656 | 1.828 | 1.829 | 1.840 | 1.833 | 0.012 |
| 1064 | 1.783 | 1.783 | 1.793 | 1.786 | 0.010 |
| 1550 | 1.770 | 1.770 | 1.780 | 1.773 | 0.010 |
| 2500 | 1.763 | 1.764 | 1.773 | 1.767 | 0.010 |
| 5000 | 1.760 | 1.761 | 1.770 | 1.764 | 0.009 |

The Abbe number is (n₅₈₉ − 1)/(n₄₈₆ − n₆₅₆) = 0.8545/0.09063 = 9. Infrared phonons and excitons, which are missing, would both lower it.

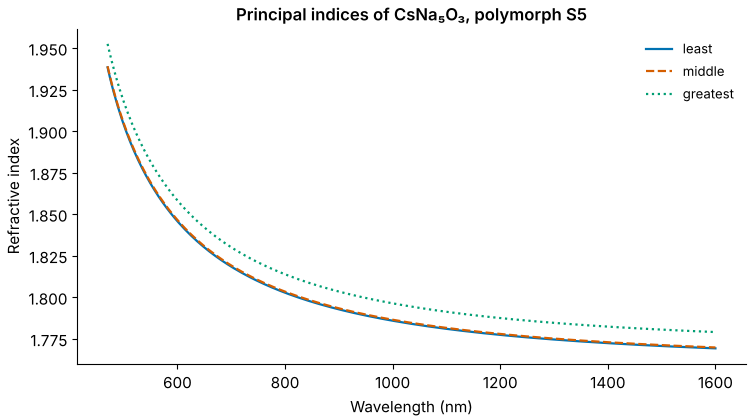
The three principal refractive indices where the crystal doesn't absorb by direct transitions, moved up by 0.72 eV to HSE06's gap. The lattice's part is left out.

Up to 2.05 eV the mean permittivity fits Sellmeier's form n² = 2.0490 + 1.0578 λ²/(λ² − 0.08276), with λ in µm, and misses by 1.3e-04 as a root mean square. From it come the group index, n − λ dn/dλ, and the dispersion of the group velocity, λ³/(2πc²) d²n/dλ². The lattice's part, which turns the dispersion negative in the infrared, is left out.

| Wavelength (nm) | Index | Group index | Dispersion (fs²/mm) |
| --- | --- | --- | --- |
| 656 | 1.833 | 2.003 | 763 |
| 1064 | 1.786 | 1.837 | 312 |
| 1550 | 1.773 | 1.795 | 189 |
| 2500 | 1.767 | 1.775 | 110 |

#### Excitons

The gap is indirect, so this is the exciton between the two band edges, and not the one that light makes directly. The band structure's run gave the edges' curvatures along x, y and z, as inverse masses in units of the free electron's: 0.052, 0.430, 0.000 for holes and 2.205, 2.205, 0.556 for electrons. Their means are 0.161 and 1.655, so the reduced mass is μ = 1/(0.161 + 1.655) = 0.551. With the electronic permittivity ε = 3.11, the hydrogen model binds an exciton by 13.606 eV × μ/ε² = 776 meV, at a radius of 0.529 Å × ε/μ = 3.0 Å. That radius is under 8 Å, the least at which the model is trusted here, so the number only says that the exciton is tightly bound.

#### As a solar absorber

A film of thickness d with a mirror behind it absorbs the share 1 − exp(−2αd) of each energy in the standard spectrum AM1.5G (ASTM G173, 1000 W/m²), which gives its short-circuit current J. Its dark current is taken as the emission of a perfect absorber with its gap of 2.7288 eV, without spin–orbit coupling, at 300 K: J₀ = 2πq (kT)³ (x² + 2x + 2) exp(−x)/(h³c²) = 4.47e-40 mA/cm², with q the electron's charge and x the gap over kT. So a weak edge lowers the current, and isn't allowed to raise the open-circuit voltage, V = kT ln(J/J₀ + 1)/q. The efficiency is the greatest power on the diode's curve, J × V × the fill factor, over the sunlight's. All the sunlight above the gap would give 3.7 mA/cm² and 8.3%, which is Shockley and Queisser's limit. Defects, reflection and transport are left out.

| Thickness (nm) | J (mA/cm²) | Share of the light above the gap (%) | V (V) | Fill factor | Efficiency (%) |
| --- | --- | --- | --- | --- | --- |
| 50 | 0.86 | 23 | 2.338 | 0.940 | 1.9 |
| 100 | 1.33 | 36 | 2.350 | 0.940 | 2.9 |
| 200 | 1.84 | 49 | 2.358 | 0.940 | 4.1 |
| 500 | 2.46 | 66 | 2.366 | 0.940 | 5.5 |
| 1000 | 2.86 | 77 | 2.370 | 0.940 | 6.4 |
| 2000 | 3.16 | 85 | 2.372 | 0.940 | 7.1 |
| 5000 | 3.38 | 91 | 2.374 | 0.940 | 7.5 |

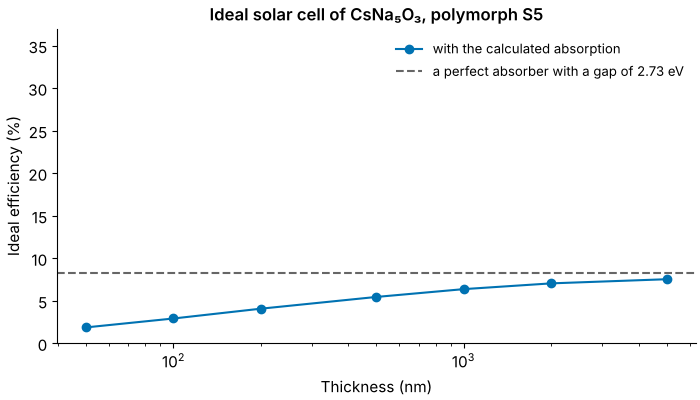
An ideal solar cell's efficiency against the film's thickness, with two passes of the light and a perfect absorber's dark current.

#### Error bars

Each value was found again from the coarser mesh's spectrum, and with the gap raised by its own error bar. Its error bar is the root of the sum of the two changes' squares. That covers the sampling of the Brillouin zone alone. The last column has each value with r²SCAN+rVV10's own gap, and so shows how much it hangs on the functional. Neither covers excitons, local fields or the lattice's motion.

|  | Finer mesh | Coarser mesh | Gap raised by its error bar | ± | With no shift |
| --- | --- | --- | --- | --- | --- |
| Mean electronic permittivity after the shift | 3.107 | 3.117 | 3.106 | 0.011 | 3.365 |
| Least principal permittivity | 3.095 | 3.102 | 3.095 | 0.007 | 3.350 |
| Greatest principal permittivity | 3.128 | 3.145 | 3.128 | 0.017 | 3.392 |
| Mean index at 589 nm | 1.8545 | 1.8571 | 1.8544 | 0.0026 | – |
| Birefringence at 589 nm without local fields | 0.0127 | 0.0169 | 0.0127 | 0.0043 | – |
| Abbe number | 9.4 | 9.5 | 9.4 | 0.1 | – |
| Energy at which absorption first reaches 1 per µm (eV) | 2.950 | 2.917 | 2.951 | 0.033 | 2.319 |
| Absorption 0.5 eV above the least direct gap (1/µm) | 5.00 | 6.27 | 5.00 | 1.27 | 3.83 |
| Absorption 1 eV above the least direct gap (1/µm) | 13.96 | 11.60 | 13.97 | 2.36 | 11.20 |
| Ideal solar efficiency of a 500 nm film (%) | 5.46 | 5.54 | 5.45 | 0.08 | 16.27 |
| Ideal solar efficiency of a 2 µm film (%) | 7.06 | 7.04 | 7.04 | 0.02 | 19.88 |
| Solar limit of a perfect absorber with the same gap (%) | 8.31 | 8.31 | 8.30 | 0.01 | 22.59 |
| Reflectance at 589 nm (%) | 8.96 | 9.00 | 8.96 | 0.04 | 11.69 |

The error bar of HSE06's gaps is the 0.0006 eV between its two meshes, and covers the mesh alone.

#### Limits

The shift rests on HSE06. Another hybrid can give another gap, which the error bars don't cover.

The exciton's radius is too small for the hydrogen model, so its binding is only a rough size.

Tetrahedra give too little absorption just above a light band's edge, and that converges slowly with the mesh. So the onset may be too high, and any thin film's efficiency too low, by more than their error bars.

Local fields differ between the axes, so they can change the birefringence by far more than its error bar here. A self-consistent response to a field includes them, and this spectrum doesn't.

HSE06's gap may not have fully settled, since a run with more cycles gives a slightly different one. The error bars don't cover that.



Further known sources of error: the limited number of empty bands; the electrons' incomplete convergence.

## Carrier masses of CsNa5O3 (S5)

The bands are VASP's, in r²SCAN, with a Hubbard U where the polymorph has one.

The values are those of state S5, which stands for the polymorph. The share of S5 includes that of S13, which relaxed to nearly the same energy, volume and gap.

### The bands

The cell, in Å, is the one relaxed in r²SCAN+rVV10, with 18 atoms. Tensors below are in its Cartesian frame, directions in square brackets are the nearest short multiples of its vectors, within 8°, and k-points are fractions of its reciprocal vectors.

```
    3.3757    -1.9487     0.0045
    3.3757     1.9487     0.0045
   -0.1267     0.0000    22.5529
```

The density was found in r²SCAN with spin–orbit coupling, in VASP, with plane waves to 500 eV on an 8×8×2 mesh. rVV10, which serves the forces, is left out.

VASP printed these iterations, with the energy, its change and the residuals:

```
       N       E                     dE             d eps       ncg     rms          rms(c)
DAV:   1    -0.149529925620E+03   -0.14953E+03   -0.27817E+00 16296   0.206E+01    0.577E+00
DAV:   2    -0.149551811209E+03   -0.21886E-01   -0.94874E-01 15904   0.615E+00    0.557E+00
DAV:   3    -0.149490901659E+03    0.60910E-01   -0.93309E-02 17536   0.194E+00    0.231E+00
DAV:   4    -0.149479180307E+03    0.11721E-01   -0.20631E-02 18408   0.911E-01    0.182E+00
DAV:   5    -0.149458387535E+03    0.20793E-01   -0.97837E-03 18408   0.981E-01    0.101E+00
DAV:   6    -0.149437314991E+03    0.21073E-01   -0.19019E-02 17632   0.157E+00    0.574E-01
DAV:   7    -0.149434142897E+03    0.31721E-02   -0.82838E-03 17552   0.827E-01    0.151E-01
DAV:   8    -0.149428704265E+03    0.54386E-02   -0.23702E-03 21448   0.133E+00    0.121E-01
DAV:   9    -0.149425763252E+03    0.29410E-02   -0.31459E-03 21808   0.211E+00    0.142E-01
DAV:  10    -0.149426484362E+03   -0.72111E-03   -0.73072E-03 18360   0.934E-01    0.227E-01
DAV:  11    -0.149426800040E+03   -0.31568E-03   -0.37459E-03 16408   0.458E-01    0.168E-01
DAV:  12    -0.149426831681E+03   -0.31641E-04   -0.84895E-05 11520   0.633E-02    0.144E-01
DAV:  13    -0.149426839784E+03   -0.81029E-05   -0.14269E-04 12720   0.265E-01    0.104E-01
DAV:  14    -0.149426878726E+03   -0.38942E-04   -0.23289E-04 14896   0.213E-01    0.366E-02
DAV:  15    -0.149426883512E+03   -0.47854E-05   -0.11279E-04 11568   0.144E-01    0.306E-02
DAV:  16    -0.149426868599E+03    0.14913E-04   -0.26783E-05  8040   0.761E-02    0.204E-02
DAV:  17    -0.149426866036E+03    0.25628E-05   -0.14749E-05  7736   0.672E-02
   1 F= -.14942687E+03 E0= -.14942687E+03  d E =-.359596E-21  mag=    -0.0000    -0.0000    -0.0000
```

Transport needs the bands' slopes within a few kT of each edge, which a uniform mesh smooths over where a valley is narrow. So the levels were found on a 12×12×2 mesh, and its spacing was then halved, up to three times, wherever a band bends sharply near an edge. That gave 126 distinct k-points, 86 of them on the uniform mesh. 18 valence and 2 conduction bands come within 1.2 eV of the edges, and BoltzTraP2 fitted each by a Fourier series that reaches 83 Å in real space.

These are the levels in eV that VASP returned at those k-points, beginning with the nearest to either edge. V1 is the highest valence level and C1 the lowest conduction level, and each stands for a pair of spinors.

| k | V3 | V2 | V1 | C1 | C2 |
| --- | --- | --- | --- | --- | --- |
| (0, 0, 0) | 1.4513 | 1.4594 | 1.4693 | 3.5521 | 4.5117 |
| (0.125, 0.125, −0.25) | 1.4354 | 1.4468 | 1.4694 | 3.9105 | 4.8703 |
| (0, 0, 0.5) | 1.4510 | 1.4597 | 1.4693 | 3.5708 | 4.3822 |
| (0, 0, 0.25) | 1.4512 | 1.4596 | 1.4693 | 3.5613 | 4.4363 |
| (0.125, 0.125, 0.25) | 1.4352 | 1.4468 | 1.4693 | 3.9097 | 4.8803 |
| (0.125, 0.125, 0) | 1.4353 | 1.4468 | 1.4692 | 3.9078 | 4.9073 |
| (0.125, 0.125, 0.5) | 1.4353 | 1.4468 | 1.4692 | 3.9124 | 4.8488 |
| (0.083, 0.083, 0) | 1.4425 | 1.4511 | 1.4685 | 3.7316 | 4.6958 |
| (0, 0.125, 0) | 1.4350 | 1.4463 | 1.4685 | 3.9089 | 4.9081 |
| (0, 0.125, 0.25) | 1.4350 | 1.4462 | 1.4685 | 3.9117 | 4.8703 |
| (0, 0.125, −0.25) | 1.4350 | 1.4463 | 1.4685 | 3.9107 | 4.8822 |
| (0.083, 0.083, 0.5) | 1.4423 | 1.4509 | 1.4684 | 3.7418 | 4.6039 |
| (0, 0.125, 0.5) | 1.4350 | 1.4462 | 1.4684 | 3.9135 | 4.8497 |
| (0.083, 0.083, 0.25) | 1.4425 | 1.4510 | 1.4684 | 3.7365 | 4.6451 |
| (0.083, 0.083, −0.25) | 1.4424 | 1.4511 | 1.4683 | 3.7368 | 4.6424 |
| (0.167, 0.167, 0.5) | 1.4304 | 1.4424 | 1.4677 | 4.0900 | 5.1471 |
| (0, 0.083, 0) | 1.4423 | 1.4506 | 1.4676 | 3.7319 | 4.6962 |
| (0, 0.083, 0.5) | 1.4422 | 1.4504 | 1.4676 | 3.7420 | 4.6044 |
| (0.167, 0.167, 0) | 1.4302 | 1.4421 | 1.4676 | 4.0887 | 5.1751 |
| (0, 0.083, 0.25) | 1.4422 | 1.4505 | 1.4676 | 3.7372 | 4.6419 |
| (0, 0.083, −0.25) | 1.4422 | 1.4504 | 1.4676 | 3.7366 | 4.6466 |
| (0, 0.167, 0) | 1.4298 | 1.4416 | 1.4668 | 4.0920 | 5.1765 |
| (0, 0.167, 0.5) | 1.4301 | 1.4420 | 1.4668 | 4.0933 | 5.1486 |
| (0.042, 0.042, 0.25) | 1.4488 | 1.4579 | 1.4662 | 3.6087 | 4.4902 |
| (0.042, 0.042, 0.5) | 1.4488 | 1.4580 | 1.4662 | 3.6169 | 4.4402 |
| (0.042, 0.042, 0) | 1.4488 | 1.4579 | 1.4661 | 3.6009 | 4.5591 |
| (0.042, 0.042, −0.25) | 1.4488 | 1.4580 | 1.4661 | 3.6087 | 4.4905 |
| (0, 0.042, 0) | 1.4485 | 1.4578 | 1.4657 | 3.6009 | 4.5592 |
| (0, 0.042, 0.25) | 1.4484 | 1.4580 | 1.4656 | 3.6088 | 4.4900 |
| (0, 0.042, 0.5) | 1.4484 | 1.4580 | 1.4656 | 3.6169 | 4.4403 |
| (0, 0.042, −0.25) | 1.4485 | 1.4579 | 1.4656 | 3.6087 | 4.4910 |
| (0.042, 0.083, 0) | 1.4446 | 1.4558 | 1.4628 | 3.6905 | 4.6513 |
| (0.042, 0.083, 0.25) | 1.4445 | 1.4559 | 1.4627 | 3.6964 | 4.5936 |
| (0.042, 0.083, 0.5) | 1.4444 | 1.4559 | 1.4627 | 3.7023 | 4.5511 |
| (0.042, 0.083, −0.25) | 1.4446 | 1.4559 | 1.4627 | 3.6963 | 4.5948 |
| (0.083, 0.125, 0) | 1.4390 | 1.4481 | 1.4625 | 3.8434 | 4.8253 |
| (0.083, 0.125, 0.25) | 1.4389 | 1.4480 | 1.4624 | 3.8464 | 4.7879 |
| (0.083, 0.125, 0.5) | 1.4387 | 1.4479 | 1.4624 | 3.8497 | 4.7550 |
| (0.083, 0.125, −0.25) | 1.4388 | 1.4480 | 1.4624 | 3.8467 | 4.7847 |
| (0.042, −0.042, 0) | 1.4444 | 1.4554 | 1.4622 | 3.6907 | 4.6516 |
| (0.042, −0.042, 0.25) | 1.4442 | 1.4554 | 1.4621 | 3.6965 | 4.5945 |
| (0.042, 0.125, 0) | 1.4390 | 1.4478 | 1.4620 | 3.8437 | 4.8255 |
| (0.042, 0.125, −0.25) | 1.4389 | 1.4477 | 1.4620 | 3.8466 | 4.7894 |
| (0.042, −0.042, 0.5) | 1.4441 | 1.4554 | 1.4620 | 3.7025 | 4.5515 |
| (0.042, 0.125, 0.25) | 1.4388 | 1.4477 | 1.4619 | 3.8471 | 4.7838 |
| (0.042, 0.125, 0.5) | 1.4387 | 1.4476 | 1.4619 | 3.8500 | 4.7553 |
| (0.042, −0.083, 0) | 1.4384 | 1.4475 | 1.4616 | 3.8442 | 4.8260 |
| (0.042, −0.083, 0.25) | 1.4383 | 1.4474 | 1.4616 | 3.8472 | 4.7895 |
| (0.042, −0.083, −0.25) | 1.4383 | 1.4474 | 1.4616 | 3.8476 | 4.7847 |
| (0.042, −0.083, 0.5) | 1.4382 | 1.4473 | 1.4615 | 3.8506 | 4.7558 |
| (0.25, 0.25, 0) | 1.4152 | 1.4326 | 1.4591 | 4.3508 | 5.4847 |
| (0.25, 0.25, 0.5) | 1.4154 | 1.4336 | 1.4588 | 4.3507 | 5.4873 |
| (0, 0.25, 0) | 1.4146 | 1.4324 | 1.4581 | 4.3665 | 5.5077 |
| (0, 0.25, 0.5) | 1.4149 | 1.4333 | 1.4579 | 4.3663 | 5.5108 |
| (0.167, −0.167, 0.5) | 1.3610 | 1.3843 | 1.4546 | 4.5165 | 5.7500 |
| (0.167, 0.333, 0.5) | 1.3621 | 1.3853 | 1.4544 | 4.4971 | 5.7738 |
| (0.167, −0.167, 0) | 1.3653 | 1.3754 | 1.4544 | 4.5165 | 5.7480 |
| (0.167, 0.333, 0) | 1.3663 | 1.3760 | 1.4542 | 4.4971 | 5.7725 |
| (0.083, 0.167, 0) | 1.4366 | 1.4408 | 1.4522 | 3.9968 | 5.0279 |
| (0.083, 0.167, 0.5) | 1.4366 | 1.4409 | 1.4520 | 3.9996 | 4.9847 |
| (0.167, 0.25, 0.5) | 1.3983 | 1.4327 | 1.4520 | 4.2963 | 5.5838 |
| (0.083, −0.167, 0.5) | 1.3975 | 1.4317 | 1.4519 | 4.3070 | 5.5846 |
| (0.083, 0.25, 0.5) | 1.3978 | 1.4323 | 1.4517 | 4.3007 | 5.5846 |
| (0.083, −0.083, 0) | 1.4359 | 1.4402 | 1.4516 | 3.9988 | 5.0290 |
| (0.083, −0.083, 0.5) | 1.4360 | 1.4403 | 1.4516 | 4.0017 | 4.9854 |
| (0.167, 0.25, 0) | 1.3993 | 1.4323 | 1.4516 | 4.2962 | 5.5715 |
| (0.083, 0.25, 0) | 1.3988 | 1.4318 | 1.4514 | 4.3006 | 5.5751 |
| (0.083, −0.167, 0) | 1.3987 | 1.4313 | 1.4514 | 4.3069 | 5.5750 |
| (0.333, 0.333, 0) | 1.3978 | 1.4206 | 1.4477 | 4.4461 | 5.1788 |
| (0.083, −0.25, 0.5) | 1.3736 | 1.4167 | 1.4471 | 4.4956 | 5.4490 |
| (0.25, 0.333, 0.5) | 1.3745 | 1.4177 | 1.4470 | 4.4654 | 5.4384 |
| (0.333, 0.333, 0.5) | 1.3989 | 1.4220 | 1.4470 | 4.4461 | 5.1789 |
| (0, 0.333, 0) | 1.3971 | 1.4207 | 1.4467 | 4.4889 | 5.1894 |
| (0.083, 0.333, 0.5) | 1.3738 | 1.4172 | 1.4467 | 4.4869 | 5.4628 |
| (0.25, 0.333, 0) | 1.3765 | 1.4174 | 1.4467 | 4.4654 | 5.4382 |
| (0.083, −0.25, 0) | 1.3758 | 1.4164 | 1.4466 | 4.4956 | 5.4488 |
| (0.083, 0.333, 0) | 1.3755 | 1.4170 | 1.4464 | 4.4869 | 5.4626 |
| (0, 0.333, 0.5) | 1.3983 | 1.4215 | 1.4461 | 4.4889 | 5.1895 |
| (0.167, −0.25, 0) | 1.3546 | 1.3682 | 1.4460 | 4.6631 | 5.5177 |
| (0.167, 0.417, 0) | 1.3550 | 1.3687 | 1.4457 | 4.6424 | 5.5191 |
| (0.167, −0.25, 0.5) | 1.3565 | 1.3722 | 1.4457 | 4.6631 | 5.5177 |
| (0.25, 0.417, 0) | 1.3551 | 1.3692 | 1.4457 | 4.6222 | 5.5038 |
| (0.167, 0.417, 0.5) | 1.3579 | 1.3726 | 1.4454 | 4.6424 | 5.5191 |
| (0.25, 0.417, 0.5) | 1.3595 | 1.3732 | 1.4454 | 4.6222 | 5.5038 |
| (0.417, 0.417, 0) | 1.3854 | 1.4103 | 1.4388 | 4.4433 | 4.9942 |
| (0, 0.417, 0) | 1.3847 | 1.4104 | 1.4379 | 4.5232 | 4.9831 |
| (0.417, 0.417, 0.5) | 1.3883 | 1.4090 | 1.4374 | 4.4433 | 4.9942 |
| (0, 0.417, 0.5) | 1.3877 | 1.4091 | 1.4365 | 4.5232 | 4.9831 |
| (0.333, 0.417, 0.5) | 1.3558 | 1.4054 | 1.4359 | 4.5149 | 5.1648 |
| (0.083, −0.333, 0.5) | 1.3551 | 1.4044 | 1.4358 | 4.5761 | 5.1695 |
| (0.083, −0.333, 0) | 1.3632 | 1.4038 | 1.4356 | 4.5761 | 5.1695 |
| (0.083, 0.417, 0.5) | 1.3553 | 1.4047 | 1.4355 | 4.5709 | 5.1635 |
| (0.5, 0.5, 0) | 1.3808 | 1.4062 | 1.4353 | 4.4254 | 4.9615 |
| (0.083, 0.417, 0) | 1.3633 | 1.4043 | 1.4351 | 4.5709 | 5.1635 |
| (0.333, 0.417, 0) | 1.3648 | 1.4048 | 1.4351 | 4.5149 | 5.1648 |
| (0, 0.5, 0) | 1.3801 | 1.4057 | 1.4343 | 4.5219 | 4.9474 |
| (0.5, 0.5, 0.5) | 1.3856 | 1.4025 | 1.4336 | 4.4254 | 4.9614 |
| (0, 0.5, 0.5) | 1.3846 | 1.4031 | 1.4327 | 4.5220 | 4.9474 |
| (0.25, −0.25, 0) | 1.3523 | 1.3617 | 1.4288 | 4.8274 | 5.5427 |
| (0.25, 0.5, 0) | 1.3526 | 1.3630 | 1.4283 | 4.7882 | 5.5329 |
| (0.167, −0.333, 0) | 1.3475 | 1.3722 | 1.4282 | 4.7524 | 5.3331 |
| (0.25, −0.25, 0.5) | 1.3355 | 1.3659 | 1.4279 | 4.8274 | 5.5427 |
| (0.167, 0.5, 0) | 1.3479 | 1.3727 | 1.4278 | 4.7403 | 5.3156 |
| (0.167, −0.333, 0.5) | 1.3423 | 1.3750 | 1.4278 | 4.7524 | 5.3331 |
| (0.333, 0.5, 0) | 1.3492 | 1.3733 | 1.4277 | 4.6829 | 5.3263 |
| (0.25, 0.5, 0.5) | 1.3371 | 1.3670 | 1.4276 | 4.7881 | 5.5329 |
| (0.167, 0.5, 0.5) | 1.3418 | 1.3754 | 1.4273 | 4.7404 | 5.3156 |
| (0.333, 0.5, 0.5) | 1.3443 | 1.3762 | 1.4270 | 4.6830 | 5.3263 |
| (0.083, 0.5, 0.5) | 1.3446 | 1.4013 | 1.4252 | 4.5995 | 5.0349 |
| (0.083, −0.417, 0.5) | 1.3445 | 1.4012 | 1.4252 | 4.5998 | 5.0473 |
| (0.417, 0.5, 0.5) | 1.3447 | 1.4025 | 1.4250 | 4.5090 | 5.0564 |
| (0.083, −0.417, 0) | 1.3523 | 1.3991 | 1.4245 | 4.5998 | 5.0473 |
| (0.083, 0.5, 0) | 1.3523 | 1.3993 | 1.4242 | 4.5995 | 5.0349 |
| (0.417, 0.5, 0) | 1.3541 | 1.4000 | 1.4240 | 4.5090 | 5.0564 |
| (0.167, −0.417, 0.5) | 1.3321 | 1.3789 | 1.4168 | 4.7830 | 5.2578 |
| (0.417, −0.417, 0.5) | 1.3336 | 1.3801 | 1.4163 | 4.6991 | 5.2742 |
| (0.167, −0.417, 0) | 1.3328 | 1.3808 | 1.4142 | 4.7830 | 5.2578 |
| (0.417, −0.417, 0) | 1.3354 | 1.3817 | 1.4136 | 4.6991 | 5.2742 |
| (0.25, −0.333, 0) | 1.3415 | 1.3681 | 1.4020 | 4.9296 | 5.4932 |
| (0.333, −0.417, 0) | 1.3430 | 1.3691 | 1.4018 | 4.8758 | 5.5047 |
| (0.25, −0.417, 0) | 1.3435 | 1.3684 | 1.4013 | 4.9115 | 5.4950 |
| (0.25, −0.333, 0.5) | 1.3484 | 1.3642 | 1.4010 | 4.9296 | 5.4932 |
| (0.25, −0.417, 0.5) | 1.3468 | 1.3650 | 1.4009 | 4.9115 | 5.4950 |
| (0.333, −0.417, 0.5) | 1.3485 | 1.3655 | 1.4002 | 4.8758 | 5.5047 |
| (0.333, −0.333, 0.5) | 1.3419 | 1.3721 | 1.3813 | 4.9806 | 5.5578 |
| (0.333, −0.333, 0) | 1.3578 | 1.3647 | 1.3660 | 4.9806 | 5.5578 |

BoltzTraP2 returned 1.4697 eV for the valence band's top and 3.5521 eV for the conduction band's bottom. Their difference is a gap of 2.082 eV, against 2.011 eV in the run that relaxed the cell, which had rVV10 and other settings, and no spin–orbit coupling. A semilocal gap is too narrow, and a hybrid functional widens it by mixing in exact exchange. In separate runs in our DFT code, the dielectric-dependent hybrid of r²SCAN made this state's gap 2.003 eV wider than r²SCAN did, so for transport the two sides were moved that much further apart. That matters only for carriers that heat excites across it, and leaves the masses as they are.

A series can swing between its points, so 24 further k-points beside the edges were calculated and kept out of the fit:

| k | V1 calculated | V1 fitted | C1 calculated | C1 fitted |
| --- | --- | --- | --- | --- |
| (0.006, 0.003, 0.021) | 1.4691 | 1.4692 | 3.5530 | 3.5530 |
| (0.004, 0.017, −0.056) | 1.4681 | 1.4685 | 3.5598 | 3.5598 |
| (−0.016, −0.008, 0.141) | 1.4684 | 1.4687 | 3.5609 | 3.5609 |
| (−0.029, 0.005, −0.113) | 1.4658 | 1.4666 | 3.5833 | 3.5833 |
| (0.006, 0.003, −0.479) | 1.4692 | 1.4692 | 3.5714 | 3.5714 |
| (0.004, 0.017, 0.444) | 1.4681 | 1.4685 | 3.5769 | 3.5769 |
| (−0.016, −0.008, −0.359) | 1.4684 | 1.4687 | 3.5724 | 3.5724 |
| (−0.029, 0.005, 0.387) | 1.4658 | 1.4665 | 3.5961 | 3.5961 |
| (0.006, 0.087, 0.021) | 1.4676 | 1.4675 | 3.7346 | 3.7347 |
| (0.004, 0.101, −0.056) | 1.4682 | 1.4686 | 3.7939 | 3.7939 |
| (−0.016, 0.076, 0.141) | 1.4666 | 1.4663 | 3.7388 | 3.7389 |
| (−0.029, 0.088, −0.113) | 1.4648 | 1.4646 | 3.8254 | 3.8254 |
| (0.006, 0.087, −0.479) | 1.4675 | 1.4675 | 3.7445 | 3.7445 |
| (0.004, 0.101, 0.444) | 1.4681 | 1.4686 | 3.8016 | 3.8016 |
| (−0.016, 0.076, −0.359) | 1.4665 | 1.4662 | 3.7447 | 3.7447 |
| (−0.029, 0.088, 0.387) | 1.4648 | 1.4645 | 3.8310 | 3.8310 |
| (0.089, 0.087, 0.021) | 1.4686 | 1.4689 | 3.7502 | 3.7501 |
| (0.088, 0.101, −0.056) | 1.4681 | 1.4685 | 3.7781 | 3.7781 |
| (0.067, 0.076, 0.141) | 1.4675 | 1.4667 | 3.6912 | 3.6912 |
| (0.054, 0.088, −0.113) | 1.4637 | 1.4633 | 3.7087 | 3.7087 |
| (0.089, 0.087, −0.479) | 1.4686 | 1.4688 | 3.7596 | 3.7596 |
| (0.088, 0.101, 0.444) | 1.4682 | 1.4684 | 3.7859 | 3.7859 |
| (0.067, 0.076, −0.359) | 1.4675 | 1.4666 | 3.6988 | 3.6988 |
| (0.054, 0.088, 0.387) | 1.4636 | 1.4633 | 3.7171 | 3.7171 |

Over all the bands, weighted by how near each level is to its edge, the root mean square miss is 0.5 meV. The series doesn't overshoot the calculated edges.

### Valleys and band edges

A valley is a minimum of a band's distance from the gap. Minima with a barrier of under 15 meV between them count as one valley, which is placed at a point of symmetry if it holds one, and its depth is that of its lowest point. These lie within 0.3 eV of their edge. Copies are those that symmetry makes, less any that are joined in that way, and more copies or bands hold more carriers at the same energy.

| Carriers | k | Depth (eV) | Copies | Bands |
| --- | --- | --- | --- | --- |
| holes | (0, 0, 0) | 0.000 | 1 | 1 |
| holes | (0, 0, 0.5) | 0.010 | 1 | 6 |
| holes | (0, 0, 0) | 0.018 | 1 | 1 |
| holes | (0, 0, 0) | 0.089 | 1 | 1 |
| holes | (0, −0.25, 0.5) | 0.143 | 4 | 1 |
| holes | (−0.25, −0.25, 0.5) | 0.144 | 2 | 1 |
| holes | (0.333, −0.333, 0) | 0.175 | 2 | 1 |
| holes | (0, −0.296, 0.5) | 0.231 | 4 | 1 |
| holes | (0.296, 0.296, 0.5) | 0.232 | 2 | 1 |
| holes | (0.278, −0.407, 0) | 0.233 | 2 | 1 |
| electrons | (0, 0, 0) | 0.000 | 1 | 1 |

The highest valence band is 0.10 eV wide among the calculated points, and the lowest conduction band 1.43 eV.

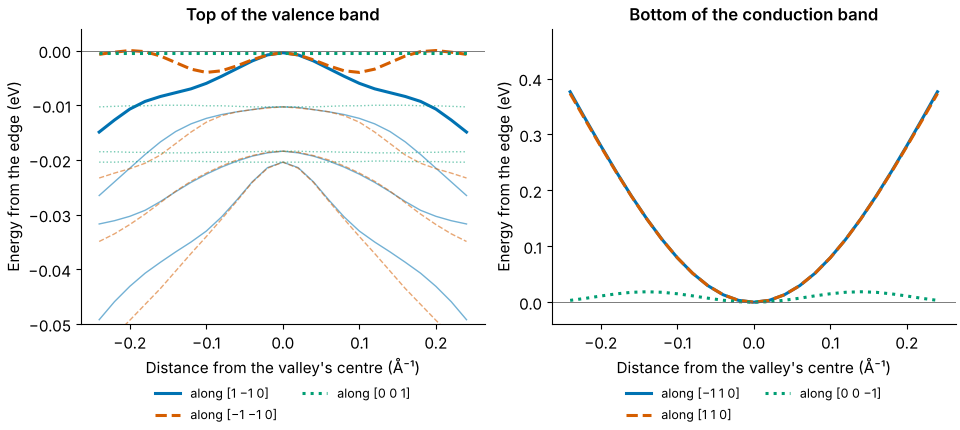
The interpolated bands of CsNa5O3 (S5) near each edge, in r²SCAN with spin–orbit coupling, along the three principal axes of that side's conductivity. Thick lines are the band at the edge, and thin ones any of the next three that come into view. The two panels have their own scales.

The band at the holes' edge, in eV from that edge, through k = (0, 0, 0):

| Distance (Å⁻¹) | Along [1 −1 0] | Along [−1 −1 0] | Along [0 0 1] |
| --- | --- | --- | --- |
| −0.24 | −0.0149 | −0.0007 | −0.0004 |
| −0.22 | −0.0127 | −0.0003 | −0.0004 |
| −0.20 | −0.0107 | 0.0000 | −0.0004 |
| −0.18 | −0.0093 | −0.0002 | −0.0004 |
| −0.16 | −0.0084 | −0.0010 | −0.0004 |
| −0.14 | −0.0077 | −0.0022 | −0.0004 |
| −0.12 | −0.0070 | −0.0034 | −0.0004 |
| −0.10 | −0.0060 | −0.0040 | −0.0004 |
| −0.08 | −0.0047 | −0.0037 | −0.0004 |
| −0.06 | −0.0033 | −0.0028 | −0.0004 |
| −0.04 | −0.0019 | −0.0017 | −0.0004 |
| −0.02 | −0.0008 | −0.0008 | −0.0004 |
| 0.00 | −0.0004 | −0.0004 | −0.0004 |
| 0.02 | −0.0008 | −0.0008 | −0.0004 |
| 0.04 | −0.0019 | −0.0017 | −0.0004 |
| 0.06 | −0.0033 | −0.0028 | −0.0004 |
| 0.08 | −0.0047 | −0.0037 | −0.0004 |
| 0.10 | −0.0060 | −0.0040 | −0.0004 |
| 0.12 | −0.0070 | −0.0034 | −0.0004 |
| 0.14 | −0.0077 | −0.0022 | −0.0004 |
| 0.16 | −0.0084 | −0.0010 | −0.0004 |
| 0.18 | −0.0093 | −0.0002 | −0.0004 |
| 0.20 | −0.0107 | 0.0000 | −0.0004 |
| 0.22 | −0.0127 | −0.0003 | −0.0004 |
| 0.24 | −0.0149 | −0.0007 | −0.0004 |

Its rise is its mean move away from the gap at ±0.04 Å⁻¹, and a parabola has m/mₑ = 3.81 eV Å² × k² over that rise. These masses are the fitted series' at this one point, and the next section's average over all the warm carriers.

| Along | Rise (meV) | Mass (mₑ) |
| --- | --- | --- |
| [1 −1 0] | 1.50 | 4.1 |
| [−1 −1 0] | 1.30 | 4.7 |
| [0 0 1] | 0.00 | flat |

The band at the electrons' edge, in eV from that edge, through k = (0, 0, 0):

| Distance (Å⁻¹) | Along [−1 1 0] | Along [1 1 0] | Along [0 0 −1] |
| --- | --- | --- | --- |
| −0.24 | 0.3764 | 0.3732 | 0.0033 |
| −0.22 | 0.3277 | 0.3256 | 0.0069 |
| −0.20 | 0.2800 | 0.2787 | 0.0111 |
| −0.18 | 0.2340 | 0.2331 | 0.0149 |
| −0.16 | 0.1902 | 0.1897 | 0.0177 |
| −0.14 | 0.1495 | 0.1492 | 0.0187 |
| −0.12 | 0.1124 | 0.1122 | 0.0178 |
| −0.10 | 0.0796 | 0.0796 | 0.0151 |
| −0.08 | 0.0518 | 0.0518 | 0.0114 |
| −0.06 | 0.0296 | 0.0296 | 0.0072 |
| −0.04 | 0.0133 | 0.0133 | 0.0035 |
| −0.02 | 0.0033 | 0.0033 | 0.0009 |
| 0.00 | 0.0000 | 0.0000 | 0.0000 |
| 0.02 | 0.0033 | 0.0033 | 0.0009 |
| 0.04 | 0.0133 | 0.0133 | 0.0035 |
| 0.06 | 0.0296 | 0.0296 | 0.0072 |
| 0.08 | 0.0518 | 0.0518 | 0.0114 |
| 0.10 | 0.0796 | 0.0796 | 0.0151 |
| 0.12 | 0.1124 | 0.1122 | 0.0178 |
| 0.14 | 0.1495 | 0.1492 | 0.0187 |
| 0.16 | 0.1902 | 0.1897 | 0.0177 |
| 0.18 | 0.2340 | 0.2331 | 0.0149 |
| 0.20 | 0.2800 | 0.2787 | 0.0111 |
| 0.22 | 0.3277 | 0.3256 | 0.0069 |
| 0.24 | 0.3764 | 0.3732 | 0.0033 |

Its rises and masses are found in the same way.

| Along | Rise (meV) | Mass (mₑ) |
| --- | --- | --- |
| [−1 1 0] | 13.30 | 0.46 |
| [1 1 0] | 13.30 | 0.46 |
| [0 0 −1] | 3.50 | 1.7 |

### Effective masses

The mass that counts for conduction averages over every valley and band that the carriers occupy. With one time τ between collisions, σ = ne²τ/m, so the calculated σ/τ and n give the tensor 1/m without any knowledge of τ.

For holes at 300 K, BoltzTraP2 returned these densities and conductivities, with σ/τ in 10¹⁶ S/(m s):

| Fermi level into the band (eV) | Holes per cm³ | xx | xy | xz | yy | yz | zz |
| --- | --- | --- | --- | --- | --- | --- | --- |
| −0.330 | 1.18×10¹⁶ | 0.0016 | 0.0000 | 0.0000 | 0.0016 | 0.0000 | 0.0000 |
| −0.310 | 2.56×10¹⁶ | 0.0035 | 0.0000 | 0.0000 | 0.0036 | 0.0000 | 0.0000 |
| −0.290 | 5.54×10¹⁶ | 0.0076 | 0.0000 | 0.0000 | 0.0077 | 0.0000 | 0.0001 |
| −0.270 | 1.20×10¹⁷ | 0.0165 | 0.0000 | 0.0000 | 0.0167 | 0.0000 | 0.0002 |
| −0.250 | 2.60×10¹⁷ | 0.0358 | 0.0000 | 0.0000 | 0.0362 | 0.0000 | 0.0004 |
| −0.230 | 5.64×10¹⁷ | 0.0777 | 0.0000 | 0.0001 | 0.0785 | 0.0000 | 0.0009 |
| −0.210 | 1.22×10¹⁸ | 0.1684 | 0.0000 | 0.0002 | 0.1702 | 0.0000 | 0.0021 |
| −0.190 | 2.65×10¹⁸ | 0.3649 | 0.0000 | 0.0005 | 0.3689 | 0.0000 | 0.0045 |
| −0.170 | 5.74×10¹⁸ | 0.7908 | 0.0000 | 0.0011 | 0.7994 | 0.0000 | 0.0097 |
| −0.150 | 1.24×10¹⁹ | 1.7129 | 0.0000 | 0.0023 | 1.7314 | 0.0000 | 0.0209 |
| −0.130 | 2.69×10¹⁹ | 3.7071 | 0.0000 | 0.0050 | 3.7471 | 0.0000 | 0.0453 |
| −0.110 | 5.82×10¹⁹ | 8.0085 | 0.0000 | 0.0108 | 8.0942 | 0.0000 | 0.0982 |

Between those rows, the 1.0×10¹⁷ holes per cm³ of a net doping of 10¹⁷ have this σ/τ, in the same unit:

```
    0.013771     0.000000     0.000019
    0.000000     0.013921     0.000000
    0.000019     0.000000     0.000168
```

Dividing by ne²/mₑ = 0.2818, also in that unit, gives 1/m in 1/mₑ:

```
    0.04887     0.00000     0.00007
    0.00000     0.04940     0.00000
    0.00007     0.00000     0.00060
```

Its principal masses are 20 along [−1 1 0], 20 along [1 1 0] and over 30 along [0 0 1]. The conductivity mass of grains side by side is their harmonic mean, 30.3 mₑ, which says only that the band is flat and its carriers are localised. The Fermi level lies 0.275 eV from the edge, inside the gap, where one parabolic band of free electrons would hold 6.09×10¹⁴ per cm³. The density-of-states mass is therefore (1.00×10¹⁷/6.09×10¹⁴)^(2/3) = 30.0 mₑ.

With four different tenths of the k-points left out of the fit, though never the two at the edges, the conductivity mass is 31.91, 30.47, 31.11 and 30.94. Its largest change, 1.6 mₑ, is taken as the error from the sampling.

For electrons at 300 K, BoltzTraP2 returned these densities and conductivities, with σ/τ in 10¹⁶ S/(m s):

| Fermi level into the band (eV) | Electrons per cm³ | xx | xy | xz | yy | yz | zz |
| --- | --- | --- | --- | --- | --- | --- | --- |
| −0.190 | 1.07×10¹⁶ | 0.0607 | 0.0000 | 0.0001 | 0.0608 | 0.0000 | 0.0028 |
| −0.170 | 2.32×10¹⁶ | 0.1316 | 0.0000 | 0.0001 | 0.1317 | 0.0000 | 0.0061 |
| −0.150 | 5.03×10¹⁶ | 0.2850 | 0.0000 | 0.0003 | 0.2852 | 0.0000 | 0.0133 |
| −0.130 | 1.09×10¹⁷ | 0.6170 | 0.0000 | 0.0007 | 0.6174 | 0.0000 | 0.0288 |
| −0.110 | 2.36×10¹⁷ | 1.3334 | 0.0000 | 0.0015 | 1.3343 | 0.0000 | 0.0620 |
| −0.090 | 5.07×10¹⁷ | 2.8720 | 0.0000 | 0.0033 | 2.8740 | 0.0000 | 0.1326 |
| −0.070 | 1.09×10¹⁸ | 6.1415 | 0.0000 | 0.0070 | 6.1460 | 0.0000 | 0.2798 |
| −0.050 | 2.29×10¹⁸ | 12.9409 | 0.0000 | 0.0149 | 12.9504 | 0.0000 | 0.5734 |
| −0.030 | 4.70×10¹⁸ | 26.4970 | 0.0000 | 0.0307 | 26.5176 | 0.0000 | 1.1111 |
| −0.010 | 9.18×10¹⁸ | 51.5856 | 0.0000 | 0.0606 | 51.6293 | 0.0000 | 1.9556 |
| +0.010 | 1.67×10¹⁹ | 93.0659 | 0.0000 | 0.1119 | 93.1547 | 0.0000 | 2.9959 |
| +0.030 | 2.76×10¹⁹ | 152.7400 | 0.0000 | 0.1891 | 152.9070 | 0.0000 | 3.9151 |
| +0.050 | 4.16×10¹⁹ | 227.6640 | 0.0000 | 0.2902 | 227.9460 | 0.0000 | 4.4398 |
| +0.070 | 5.80×10¹⁹ | 312.2170 | 0.0000 | 0.4063 | 312.6580 | 0.0000 | 4.5467 |
| +0.090 | 7.58×10¹⁹ | 401.2210 | 0.0000 | 0.5276 | 401.8770 | 0.0000 | 4.3707 |
| +0.110 | 9.47×10¹⁹ | 491.2770 | 0.0000 | 0.6489 | 492.2210 | 0.0000 | 4.0507 |

Between those rows, the 1.0×10¹⁷ electrons per cm³ of a net doping of 10¹⁷ have this σ/τ, in the same unit:

```
    0.5662     0.0000     0.0006
    0.0000     0.5666     0.0000
    0.0006     0.0000     0.0264
```

Dividing by ne²/mₑ = 0.2818, also in that unit, gives 1/m in 1/mₑ:

```
    2.009     0.000     0.002
    0.000     2.011     0.000
    0.002     0.000     0.094
```

Its principal masses are 0.50 along [−1 1 0], 0.50 along [1 1 0] and 11 along [0 0 1]. The conductivity mass of grains side by side is their harmonic mean, 0.729 mₑ. The Fermi level lies 0.132 eV from the edge, inside the gap, where one parabolic band of free electrons would hold 1.50×10¹⁷ per cm³. The density-of-states mass is therefore (1.00×10¹⁷/1.50×10¹⁷)^(2/3) = 0.762 mₑ.

With four different tenths of the k-points left out of the fit, though never the two at the edges, the conductivity mass is 0.7292, 0.7291, 0.7294 and 0.7292. Its largest change, 1.7×10⁻⁴ mₑ, is taken as the error from the sampling. BoltzTraP2's four fits and sums, for both carriers, took 24 s on 4 CPUs (AMD EPYC).

Hotter carriers reach further from the edge, where a band is no longer a parabola and other valleys begin:

| Carriers | T (K) | Lightest | Middle | Heaviest | Conductivity mass | Density-of-states mass |
| --- | --- | --- | --- | --- | --- | --- |
| holes | 300 | 20.2 | 20.5 | over 30 | over 30 | 30.0 |
| holes | 600 | 24.5 | 24.6 | over 30 | over 30 | 26.2 |
| holes | 900 | 28.6 | 28.6 | over 30 | over 30 | 23.5 |
| electrons | 300 | 0.497 | 0.498 | 10.7 | 0.729 | 0.762 |
| electrons | 600 | 0.531 | 0.532 | 24.5 | 0.788 | 0.686 |
| electrons | 900 | 0.569 | 0.571 | over 30 | 0.849 | 0.637 |

### The undoped crystal

A band holds carriers as N = 2(m kT/2πħ²)^(3/2) levels at its edge would, with m the density-of-states mass above. Heat then excites nᵢ = √(N_c N_v) exp(−E_g/2kT) of each kind. The gap is 2.082 + 2.003 = 4.085 eV, with the correction from the dielectric-dependent hybrid of r²SCAN, and is kept at its value for atoms at rest. Hybrids differ in how much exact exchange they mix in, and so in the gap. In the calculation of this polymorph's optics, HSE06 widens it by 2.729 − 2.012 = 0.717 eV. That would multiply nᵢ at 300 K by exp((2.003 − 0.717) eV/2kT), which is about 6.3×10¹⁰, and shows how uncertain nᵢ is.

| T (K) | N_c (per cm³) | N_v (per cm³) | E_g/2kT | nᵢ (per cm³) | Fermi level above the valence top (eV) |
| --- | --- | --- | --- | --- | --- |
| 300 | 1.67×10¹⁹ | 4.12×10²¹ | 79.01 | 1.27×10⁻¹⁴ | 2.114 |
| 600 | 4.03×10¹⁹ | 9.52×10²¹ | 39.51 | 4310 | 2.184 |
| 900 | 6.63×10¹⁹ | 1.49×10²² | 26.34 | 3.62×10⁹ | 2.253 |

### The Hall effect

With one kind of carrier alone, a Hall measurement gives n/r in place of the carriers' density n. With one time between collisions, the factor r is 1 for a single parabolic band, and departs from it where bands are warped or where light and heavy carriers conduct together. The sums were taken on a mesh of 147×147×21. For each carrier, S is the sum of v²(−∂f/∂E) along an axis, in 1/mₑ, and A is that of the slopes times the band's curvature in the plane of two axes, in 1/mₑ². For a field along axis 3, r₃ = A₁₂/(S₁S₂), and likewise for the others. None is given where the carriers would have to move along an axis with a mass over 3, since they would hop. A time that changes with energy would raise r.

For electrons, axes 1, 2 and 3 lie along [−1 1 0], [1 1 0] and [0 0 −1].

| T (K) | Per cm³ | S₁ | S₂ | S₃ | A₂₃ | A₁₃ | A₁₂ | r₃ |
| --- | --- | --- | --- | --- | --- | --- | --- | --- |
| 300 | 10¹⁷ | 2.013 | 2.011 | 0.09362 | 0.2034 | 0.2036 | 4.058 | 1.00 |
| 300 | 10¹⁹ | 1.997 | 1.995 | 0.07419 | 0.1617 | 0.1619 | 3.993 | 1.00 |
| 300 | 10²⁰ | 1.833 | 1.830 | 0.01402 | 0.03211 | 0.03224 | 3.365 | 1.00 |
| 600 | 10¹⁷ | 1.884 | 1.881 | 0.04080 | 0.08971 | 0.08984 | 3.575 | 1.01 |
| 600 | 10¹⁹ | 1.871 | 1.868 | 0.03580 | 0.07895 | 0.07908 | 3.526 | 1.01 |
| 600 | 10²⁰ | 1.738 | 1.733 | 0.01203 | 0.02746 | 0.02753 | 3.047 | 1.01 |
| 900 | 10¹⁷ | 1.757 | 1.752 | 0.02359 | 0.05237 | 0.05246 | 3.145 | 1.02 |
| 900 | 10¹⁹ | 1.745 | 1.739 | 0.02149 | 0.04782 | 0.04791 | 3.103 | 1.02 |
| 900 | 10²⁰ | 1.626 | 1.619 | 0.009534 | 0.02177 | 0.02182 | 2.706 | 1.03 |

### Limits

A mass's error bar is its largest change when a tenth of the k-points is left out of the fit. That covers the sampling alone, and not the functional or the model. Along [0 0 1] the electrons' mass is over 3, so their motion that way would be by hopping, and band transport's values along it aren't to be believed. No Boltzmann mobility is given for holes. The holes' conductivity mass is over 3 electron masses, so they would go only about an atomic spacing between collisions, and band transport doesn't describe them. No Boltzmann mobility is given for electrons. It would need the static permittivity and the elastic constants of this cell from DFT. Whether the crystal can be doped is a question for its defects.

## Thermoelectric transport in CsNa5O3 (S5)

The bands are VASP's, in r²SCAN, with a Hubbard U where the polymorph has one.

The values are those of state S5, which stands for the polymorph. The bands, and any rates of scattering, are those of the calculation of the carriers.

### From the bands alone

The Seebeck coefficient S is the mean entropy that a carrier takes with it, over its charge. It depends on how the time between collisions changes with energy, and not on its size, so with few carriers, all of one kind, the bands nearly settle it. Rigid bands are filled to each doping. Two simple models show how much it hangs on the scattering: one time for all carriers, and a rate in proportion to the density of states, as sound waves give. σ/τ is the conductivity for each second of that one time. A mean S is tr(σS)/tr σ, in which each direction counts by its conductivity, so off-diagonal terms can put it outside the three entries shown. The second model's rate can turn the sign of S, which is that model's doing and no prediction. Where heat excites about as many carriers as the doping gives, electrons and holes cancel in S, which then hangs on the gap and on the ratio of their times.

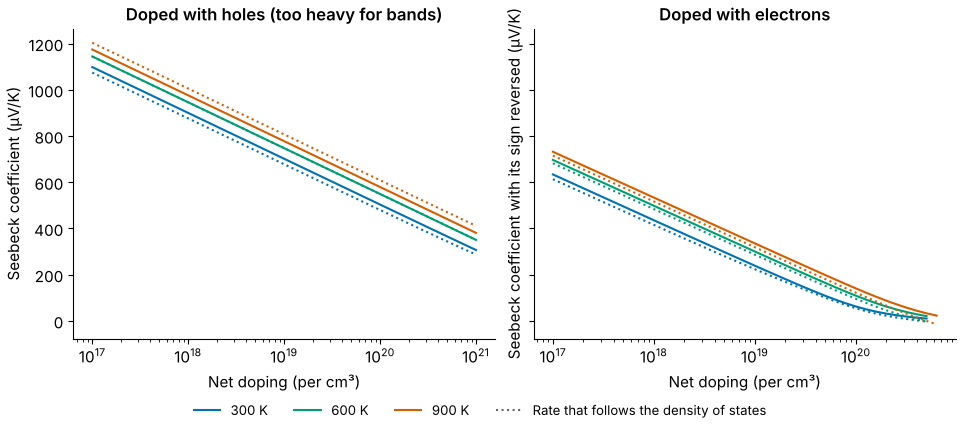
The Seebeck coefficient of CsNa5O3 (S5) from its bands alone, for grains side by side. Solid lines give every carrier the same time between collisions, and dotted ones a rate of scattering in proportion to the density of states. Where the carriers are too heavy for bands, the values are only formal.

With holes, which are too heavy for band transport, so that these are formal values, BoltzTraP2's sums give the following, with S in μV/K:

| T (K) | Net doping per cm³ | Fermi level into the band (eV) | S xx | S yy | S zz | Mean S | Mean S in the second model | σ/τ (S/(m s)) |
| --- | --- | --- | --- | --- | --- | --- | --- | --- |
| 300 | 10¹⁷ | −0.275 | +1098 | +1097 | +1312 | +1099 | +1075 | 9.29×10¹³ |
| 300 | 3×10¹⁷ | −0.246 | +1003 | +1002 | +1217 | +1004 | +980 | 2.79×10¹⁴ |
| 300 | 10¹⁸ | −0.215 | +900 | +898 | +1113 | +900 | +876 | 9.29×10¹⁴ |
| 300 | 3×10¹⁸ | −0.187 | +805 | +803 | +1019 | +806 | +782 | 2.79×10¹⁵ |
| 300 | 10¹⁹ | −0.156 | +701 | +700 | +915 | +702 | +678 | 9.29×10¹⁵ |
| 300 | 3×10¹⁹ | −0.127 | +607 | +605 | +820 | +607 | +584 | 2.78×10¹⁶ |
| 300 | 10²⁰ | −0.096 | +503 | +502 | +716 | +504 | +480 | 9.27×10¹⁶ |
| 300 | 3×10²⁰ | −0.067 | +409 | +407 | +621 | +409 | +387 | 2.77×10¹⁷ |
| 300 | 10²¹ | −0.034 | +306 | +305 | +514 | +307 | +287 | 9.17×10¹⁷ |
| 600 | 10¹⁷ | −0.593 | +1141 | +1141 | +1281 | +1145 | +1144 | 7.85×10¹³ |
| 600 | 3×10¹⁷ | −0.536 | +1047 | +1046 | +1187 | +1050 | +1050 | 2.35×10¹⁴ |
| 600 | 10¹⁸ | −0.474 | +943 | +942 | +1083 | +946 | +946 | 7.85×10¹⁴ |
| 600 | 3×10¹⁸ | −0.417 | +848 | +848 | +988 | +851 | +851 | 2.35×10¹⁵ |
| 600 | 10¹⁹ | −0.355 | +744 | +744 | +884 | +748 | +748 | 7.85×10¹⁵ |
| 600 | 3×10¹⁹ | −0.298 | +650 | +649 | +790 | +653 | +653 | 2.35×10¹⁶ |
| 600 | 10²⁰ | −0.235 | +546 | +545 | +686 | +549 | +549 | 7.84×10¹⁶ |
| 600 | 3×10²⁰ | −0.178 | +451 | +451 | +591 | +454 | +455 | 2.35×10¹⁷ |
| 600 | 10²¹ | −0.114 | +347 | +346 | +485 | +350 | +351 | 7.78×10¹⁷ |
| 900 | 10¹⁷ | −0.924 | +1171 | +1171 | +1260 | +1175 | +1204 | 6.85×10¹³ |
| 900 | 3×10¹⁷ | −0.838 | +1076 | +1076 | +1165 | +1080 | +1109 | 2.06×10¹⁴ |
| 900 | 10¹⁸ | −0.745 | +973 | +972 | +1061 | +976 | +1006 | 6.85×10¹⁴ |
| 900 | 3×10¹⁸ | −0.660 | +878 | +878 | +967 | +882 | +911 | 2.06×10¹⁵ |
| 900 | 10¹⁹ | −0.566 | +774 | +774 | +863 | +778 | +807 | 6.85×10¹⁵ |
| 900 | 3×10¹⁹ | −0.481 | +680 | +679 | +768 | +683 | +713 | 2.06×10¹⁶ |
| 900 | 10²⁰ | −0.388 | +576 | +575 | +664 | +579 | +609 | 6.85×10¹⁶ |
| 900 | 3×10²⁰ | −0.302 | +481 | +481 | +569 | +485 | +514 | 2.05×10¹⁷ |
| 900 | 10²¹ | −0.207 | +377 | +377 | +464 | +381 | +411 | 6.80×10¹⁷ |

With four different tenths of the k-points left out of the fit, the mean S at 300 K and 10¹⁹ holes per cm³ is +703.9, +702.1, +704.6 and +701.6.

With electrons, BoltzTraP2's sums give the following, with S in μV/K:

| T (K) | Net doping per cm³ | Fermi level into the band (eV) | S xx | S yy | S zz | Mean S | Mean S in the second model | σ/τ (S/(m s)) |
| --- | --- | --- | --- | --- | --- | --- | --- | --- |
| 300 | 10¹⁷ | −0.132 | −636 | −636 | −545 | −634 | −613 | 3.86×10¹⁵ |
| 300 | 3×10¹⁷ | −0.104 | −541 | −541 | −450 | −539 | −519 | 1.16×10¹⁶ |
| 300 | 10¹⁸ | −0.072 | −438 | −438 | −346 | −436 | −416 | 3.86×10¹⁶ |
| 300 | 3×10¹⁸ | −0.043 | −343 | −343 | −252 | −341 | −323 | 1.15×10¹⁷ |
| 300 | 10¹⁹ | −0.007 | −241 | −241 | −147 | −239 | −224 | 3.82×10¹⁷ |
| 300 | 3×10¹⁹ | +0.034 | −149 | −149 | −53 | −148 | −138 | 1.12×10¹⁸ |
| 300 | 10²⁰ | +0.116 | −63 | −63 | +29 | −62 | −55 | 3.45×10¹⁸ |
| 300 | 3×10²⁰ | +0.295 | −20 | −20 | +56 | −20 | −10 | 8.24×10¹⁸ |
| 600 | 10¹⁷ | −0.310 | −698 | −698 | −599 | −697 | −682 | 3.57×10¹⁵ |
| 600 | 3×10¹⁷ | −0.253 | −603 | −603 | −504 | −602 | −588 | 1.07×10¹⁶ |
| 600 | 10¹⁸ | −0.191 | −499 | −500 | −400 | −498 | −484 | 3.57×10¹⁶ |
| 600 | 3×10¹⁸ | −0.133 | −405 | −405 | −305 | −404 | −390 | 1.07×10¹⁷ |
| 600 | 10¹⁹ | −0.067 | −301 | −301 | −200 | −300 | −287 | 3.55×10¹⁷ |
| 600 | 3×10¹⁹ | +0.001 | −207 | −208 | −102 | −207 | −194 | 1.05×10¹⁸ |
| 600 | 10²⁰ | +0.105 | −109 | −110 | +7 | −109 | −95 | 3.27×10¹⁸ |
| 600 | 3×10²⁰ | +0.290 | −41 | −41 | +92 | −41 | −22 | 7.97×10¹⁸ |
| 900 | 10¹⁷ | −0.504 | −733 | −733 | −630 | −732 | −715 | 3.32×10¹⁵ |
| 900 | 3×10¹⁷ | −0.419 | −638 | −638 | −535 | −637 | −621 | 9.95×10¹⁵ |
| 900 | 10¹⁸ | −0.325 | −534 | −535 | −431 | −534 | −517 | 3.32×10¹⁶ |
| 900 | 3×10¹⁸ | −0.239 | −440 | −440 | −336 | −439 | −422 | 9.93×10¹⁶ |
| 900 | 10¹⁹ | −0.142 | −336 | −336 | −231 | −336 | −319 | 3.29×10¹⁷ |
| 900 | 3×10¹⁹ | −0.046 | −242 | −242 | −134 | −241 | −224 | 9.72×10¹⁷ |
| 900 | 10²⁰ | +0.084 | −141 | −141 | −22 | −141 | −122 | 3.06×10¹⁸ |
| 900 | 3×10²⁰ | +0.280 | −60 | −61 | +47 | −61 | −35 | 7.55×10¹⁸ |

With four different tenths of the k-points left out of the fit, the mean S at 300 K and 10¹⁹ electrons per cm³ is −238.9, −238.9, −238.9 and −238.9.

### Limits

The error bar on a Seebeck coefficient from the bands alone is its largest change when a tenth of the k-points is left out of the fit. That covers the sampling alone, and not the functional or the model. Along [0 0 1] the electrons' mass is over 3, so their motion that way would be by hopping, and band transport's values along it aren't to be believed. No power factor is given for holes. The holes' conductivity mass is over 3 electron masses, so they would go only about an atomic spacing between collisions, and band transport doesn't describe them. No power factor is given for electrons. It would need the static permittivity and the elastic constants of this cell from DFT. The holes are so heavy that they may hop, and the Seebeck coefficient of a band then doesn't apply. The bands are taken as rigid, and as they are at 0 K. Whether the crystal can be doped so far, or survives these temperatures, isn't decided here.

## The gap against temperature of CsNa5O3 in polymorph S5

Structure: S5 (C2/m), 18 atoms

Atoms move even at 0 K, and that moves the band edges. The shift is found here by freezing the motion. In a supercell every phonon is given its root mean square amplitude at a temperature, with a random sign, and DFT gives the levels of that one arrangement. Each pattern of signs is calculated forward and reversed, which cancels every term that is odd in the displacements, and several patterns show how much is left of the cross terms between modes. The same signs serve at every temperature. Freezing the atoms is sound between levels that lie far more than a phonon's energy apart, and is rough for closer ones.

The levels are from VASP with r²SCAN+rVV10 at a cutoff of 500 eV. The density is summed at the one wave vector (¼, ¼, ¼) of the supercell, which can split degenerate levels a little, and the wave vectors of the band edges are added with no weight. The weighted point alone sets the Fermi level, so the occupations that VASP prints at the others mean nothing, and the edges are found by counting bands. Only differences from the same supercell at rest are used. A single edge's shift is measured from the cell's mean electrostatic potential, and only the gap's is free of that reference.

### The supercells and their phonons

A displaced supercell samples only the phonons whose waves fit it, so it should be wide in every direction. Among the multiples of the cell of its size, the roundest was taken, and a smaller one to show how much the size matters.

| Supercell | Atoms | Rows, in the cell's vectors | Lengths (Å) | Volume (Å³) |
| --- | --- | --- | --- | --- |
| Main | 126 | −2 3 0; −3 1 0; 0 0 1 | 10.31, 10.31, 22.55 | 2077 |
| Small | 54 | −1 2 0; −2 1 0; 0 0 1 | 6.75, 6.75, 22.55 | 890 |

The phonons come from PET-MAD, a potential learned from r²SCAN, which is the one meant here unless another is named, by displacements of 0.02 Å at DFT's lattice. Its atoms were first relaxed, and moved by at most 0.014 Å. The modes are then laid on DFT's own positions. The main supercell has 375 modes besides the translations, all real. Their frequencies in THz are:

```
0.63 0.64 1.35 1.38 1.39 1.90 1.90 1.90 1.90 1.90 1.90 1.93 1.93 1.93 1.93 1.93
1.93 2.06 2.06 2.07 2.07 2.07 2.07 2.11 2.11 2.12 2.12 2.13 2.13 2.18 2.19 2.30
2.51 2.51 2.51 2.51 2.52 2.52 2.62 2.62 2.62 2.62 2.63 2.63 3.07 3.08 3.32 3.32
3.33 3.33 3.33 3.33 3.65 3.65 3.65 3.65 3.65 3.65 3.67 3.73 3.73 3.73 3.73 3.74
3.74 3.85 3.85 3.87 3.87 3.88 3.88 3.90 3.90 3.90 3.90 3.90 3.91 3.91 3.91 3.98
3.98 3.98 3.98 3.99 3.99 4.19 4.19 4.19 4.19 4.20 4.20 4.27 4.27 4.28 4.28 4.28
4.28 4.51 4.51 4.51 4.51 4.51 4.51 4.61 4.61 4.62 4.62 4.62 4.62 4.62 4.63 4.84
4.86 5.00 5.11 5.11 5.12 5.12 5.13 5.13 5.18 5.18 5.18 5.18 5.19 5.19 5.60 5.60
5.60 5.60 5.61 5.61 5.79 5.79 5.80 5.80 5.80 5.80 5.86 5.86 5.87 5.87 5.87 5.87
6.11 6.32 6.32 6.33 6.33 6.34 6.34 6.47 6.47 6.47 6.47 6.48 6.48 6.51 6.51 6.66
6.66 6.66 6.66 6.66 6.66 6.80 6.80 6.80 6.80 6.80 6.80 6.82 6.83 7.08 7.08 7.09
7.09 7.09 7.09 7.10 7.11 7.13 7.13 7.14 7.14 7.14 7.14 7.26 7.27 7.27 7.29 7.30
7.30 7.30 7.30 7.30 7.30 7.36 7.42 7.42 7.42 7.42 7.42 7.42 7.45 7.50 7.50 7.50
7.50 7.50 7.50 7.55 7.57 7.64 7.64 7.64 7.64 7.64 7.64 7.68 7.72 7.73 7.73 7.74
7.74 7.74 7.74 7.74 7.74 7.87 7.87 7.87 7.87 7.87 7.87 7.97 7.97 7.97 7.97 7.98
7.98 8.08 8.08 8.08 8.08 8.09 8.09 8.14 8.14 8.14 8.14 8.15 8.15 8.26 8.26 8.28
8.28 8.28 8.28 8.51 8.51 8.52 8.52 8.52 8.52 8.59 8.59 8.59 8.59 8.59 8.59 8.66
8.67 8.69 8.71 8.73 8.75 8.76 8.79 8.84 8.84 8.84 8.84 8.84 8.84 8.89 8.89 8.89
8.89 8.90 8.90 8.94 8.94 8.95 8.95 8.96 8.96 9.00 9.00 9.00 9.00 9.01 9.01 9.03
9.03 9.03 9.03 9.06 9.06 9.20 9.20 9.21 9.21 9.21 9.21 9.23 9.23 9.23 9.23 9.24
9.24 9.46 9.46 9.47 9.47 9.48 9.48 9.66 9.66 9.66 9.66 9.66 9.66 9.77 9.86 9.86
9.88 9.88 9.88 9.88 10.37 10.37 10.37 10.37 10.38 10.38 10.86 10.86 10.87 10.87 10.87 10.87
11.18 11.37 11.37 11.38 11.38 11.38 11.38 11.51 11.71 11.71 11.71 11.71 11.72 11.72 11.74 11.86
11.86 11.88 11.88 11.88 11.88 12.19 12.32
```

A mode of angular frequency ω has the mean square amplitude σ² = (ħ/2ω) coth(ħω/2kT), in coordinates weighted by the square root of the mass. Summed over the modes, that gives each element's root mean square displacement along one axis, in pm:

| T (K) | O | Na | Cs |
| --- | --- | --- | --- |
| 0 | 6.3 | 6.3 | 4.3 |
| 75 | 6.8 | 6.9 | 6.2 |
| 150 | 7.8 | 8.3 | 8.4 |
| 300 | 10.0 | 11.0 | 11.8 |
| 600 | 13.7 | 15.3 | 16.6 |

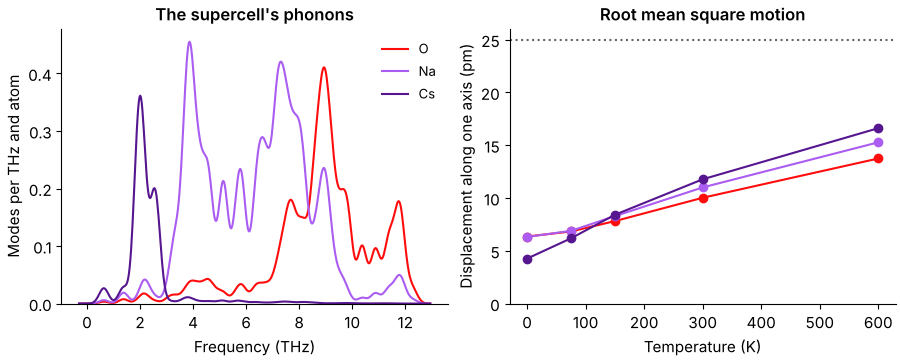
The phonons from which the supercell of 126 atoms is displaced, divided among the elements by their shares of each mode's kinetic energy (left), and each element's harmonic motion (right). Temperatures at which any element passes the dotted line aren't used.

Harmonic motion is taken as a guide only up to 25 pm, and the supercells are displaced as at 0, 300 and 600 K.

### The main supercell, of 126 atoms

At rest its 868 electrons fill 434 bands. VASP's settings, its cycles and its levels round the gap were:

```
ENCUT = 500
EDIFF = 3.78e-05
NBANDS = 548
ISMEAR = 0
SIGMA = 0.02
METAGGA = R2SCAN
LUSE_VDW = True
BPARAM = 11.95
CPARAM = 0.0093
ISYM = -1
```

```
       N       E                     dE             d eps       ncg     rms          rms(c)
DAV:   1    -0.101167512119E+04   -0.10117E+04   -0.20699E+01  3765   0.151E+01    0.108E+01
DAV:   2    -0.101133700565E+04    0.33812E+00   -0.33407E+00  4170   0.574E+00    0.887E+00
DAV:   3    -0.101121082097E+04    0.12618E+00   -0.64005E-01  4545   0.302E+00    0.157E+00
DAV:   4    -0.101119567626E+04    0.15145E-01   -0.11224E-01  5160   0.113E+00    0.155E+00
DAV:   5    -0.101119163624E+04    0.40400E-02   -0.15101E-02  4920   0.540E-01    0.813E-01
DAV:   6    -0.101118211080E+04    0.95254E-02   -0.64865E-03  5865   0.118E+00    0.852E-01
DAV:   7    -0.101118251353E+04   -0.40273E-03   -0.80116E-03  4185   0.307E-01    0.800E-02
DAV:   8    -0.101118254700E+04   -0.33461E-04   -0.12888E-03  4005   0.124E-01    0.471E-02
DAV:   9    -0.101118257047E+04   -0.23478E-04   -0.83627E-05  2985   0.486E-02    0.446E-02
DAV:  10    -0.101118227729E+04    0.29319E-03   -0.53799E-05  2940   0.100E-01    0.511E-02
DAV:  11    -0.101118236224E+04   -0.84948E-04   -0.14386E-04  2925   0.336E-02    0.285E-02
DAV:  12    -0.101118236205E+04    0.18862E-06   -0.21314E-05  2025   0.145E-02
   1 F= -.10111824E+04 E0= -.10111824E+04  d E =-.521179E-16
```

```
 k-point     2 :       0.1429   -0.2858    0.0000
  band No.  band energies     occupation
    429       1.4098      2.00000
    430       1.4120      2.00000
    431       1.4145      2.00000
    432       1.4238      2.00000
    433       1.4257      2.00000
    434       1.4391      2.00000
    435       3.8908      0.00000
    436       4.3000      0.00000
    437       4.3442      0.00000
    438       4.4392      0.00000
    439       4.5554      0.00000
    440       4.5726      0.00000
 k-point     3 :       0.0000    0.0000    0.0000
  band No.  band energies     occupation
    429       1.4144      2.00000
    430       1.4145      2.00000
    431       1.4216      2.00000
    432       1.4224      2.00000
    433       1.4312      2.00000
    434       1.4324      2.00000
    435       3.4492      0.00000
    436       4.4230      0.00000
    437       4.5203      0.00000
    438       4.5203      0.00000
    439       4.5571      0.00000
    440       4.5571      0.00000
```
The first 53 valence levels, from the gap outwards: 1.4391 1.4257 1.4238 1.4145 1.4120 1.4098 1.4059 1.4003 1.3894 1.3858 1.3820 1.3817 1.3759 1.3640 1.3624 1.3615 1.3564 1.3547 1.3463 1.3452 1.3446 1.3340 1.3318 1.3313 1.3222 1.3202 1.3116 1.3074 1.3070 1.3058 1.3045 1.3017 1.2922 1.2866 1.2828 1.2720 1.2711 1.2664 1.2636 1.2625 1.2536 1.2503 1.2482 1.2476 1.2440 1.2341 1.2329 1.2230 1.2216 1.2196 1.2131 1.2113 1.2107

In the supercell's zone the valence edge lies at (0.143, −0.286, 0), and the conduction edge at Γ. The gap at rest is 3.4492 − 1.4391 = 2.0101 eV, the energy is −1011.1824 eV, and the root mean square force 0.015 eV/Å.

Vibrations mix levels that are closer than a phonon's energy, which here reaches 51 meV. So each edge is followed as the mean of a group of levels, cut off at the widest spacing that starts within 51 meV of the edge and ends beyond 35 meV. That is the mean of 8 levels within 0.039 eV for the valence edge, at 1.4164 eV, and one level for the conduction edge, at 3.4492 eV. Their separation at rest is 2.0328 eV, and its change is taken as the gap's shift.

#### Main supercell at 0 K

Pattern 1, forward: 12 cycles, energy −1008.5064 eV, root mean square force 0.286 eV/Å.

```
 k-point     2 :       0.1429   -0.2858    0.0000
  band No.  band energies     occupation
    429       1.5574      2.00000
    430       1.5738      2.00000
    431       1.5949      2.00000
    432       1.6149      2.00000
    433       1.6380      2.00000
    434       1.6633      2.00000
    435       3.8886      0.00000
    436       4.2982      0.00000
    437       4.3358      0.00000
    438       4.4752      0.00000
    439       4.5387      0.00000
    440       4.5790      0.00000
 k-point     3 :       0.0000    0.0000    0.0000
  band No.  band energies     occupation
    429       1.5457      2.00000
    430       1.6082      2.00000
    431       1.6119      2.00000
    432       1.6330      2.00000
    433       1.6473      2.00000
    434       1.6592      2.00000
    435       3.4443      0.00000
    436       4.4315      0.00000
    437       4.4556      0.00000
    438       4.4828      0.00000
    439       4.5384      0.00000
    440       4.5690      0.00000
```
The first 53 valence levels, from the gap outwards: 1.6633 1.6380 1.6149 1.5949 1.5738 1.5574 1.5329 1.5105 1.5006 1.4847 1.4720 1.4608 1.4592 1.4514 1.4462 1.4401 1.4269 1.4170 1.4037 1.4002 1.3880 1.3817 1.3777 1.3720 1.3585 1.3517 1.3483 1.3413 1.3282 1.3213 1.3166 1.3125 1.3058 1.3016 1.2971 1.2904 1.2849 1.2825 1.2743 1.2627 1.2554 1.2533 1.2408 1.2315 1.2250 1.2215 1.2150 1.2058 1.1983 1.1870 1.1863 1.1781 1.1730

Pattern 1, reversed: 12 cycles, energy −1008.3704 eV, root mean square force 0.307 eV/Å.

```
 k-point     2 :       0.1429   -0.2858    0.0000
  band No.  band energies     occupation
    429       1.5004      2.00000
    430       1.5077      2.00000
    431       1.5283      2.00000
    432       1.5423      2.00000
    433       1.5487      2.00000
    434       1.6052      2.00000
    435       3.8616      0.00000
    436       4.2551      0.00000
    437       4.3147      0.00000
    438       4.4243      0.00000
    439       4.5338      0.00000
    440       4.5859      0.00000
 k-point     3 :       0.0000    0.0000    0.0000
  band No.  band energies     occupation
    429       1.5019      2.00000
    430       1.5223      2.00000
    431       1.5425      2.00000
    432       1.5493      2.00000
    433       1.5503      2.00000
    434       1.6086      2.00000
    435       3.4349      0.00000
    436       4.3471      0.00000
    437       4.4270      0.00000
    438       4.4660      0.00000
    439       4.5000      0.00000
    440       4.5453      0.00000
```
The first 53 valence levels, from the gap outwards: 1.6052 1.5487 1.5423 1.5283 1.5077 1.5004 1.4767 1.4733 1.4626 1.4455 1.4386 1.4339 1.4278 1.4222 1.4152 1.4084 1.4058 1.3989 1.3938 1.3833 1.3793 1.3712 1.3650 1.3640 1.3587 1.3523 1.3464 1.3454 1.3384 1.3331 1.3263 1.3223 1.3169 1.3113 1.3041 1.3024 1.2959 1.2907 1.2846 1.2810 1.2787 1.2703 1.2683 1.2530 1.2497 1.2464 1.2426 1.2359 1.2339 1.2265 1.2206 1.2114 1.2056

Pattern 2, forward: 12 cycles, energy −1008.4061 eV, root mean square force 0.308 eV/Å.

```
 k-point     2 :       0.1429   -0.2858    0.0000
  band No.  band energies     occupation
    429       1.4648      2.00000
    430       1.4783      2.00000
    431       1.4843      2.00000
    432       1.5021      2.00000
    433       1.5469      2.00000
    434       1.5566      2.00000
    435       4.0188      0.00000
    436       4.4164      0.00000
    437       4.4925      0.00000
    438       4.5997      0.00000
    439       4.6740      0.00000
    440       4.7243      0.00000
 k-point     3 :       0.0000    0.0000    0.0000
  band No.  band energies     occupation
    429       1.4729      2.00000
    430       1.4837      2.00000
    431       1.4937      2.00000
    432       1.5032      2.00000
    433       1.5482      2.00000
    434       1.5579      2.00000
    435       3.5596      0.00000
    436       4.2814      0.00000
    437       4.5890      0.00000
    438       4.6513      0.00000
    439       4.6879      0.00000
    440       4.7143      0.00000
```
The first 53 valence levels, from the gap outwards: 1.5566 1.5469 1.5021 1.4843 1.4783 1.4648 1.4598 1.4421 1.4349 1.4318 1.4289 1.4189 1.4154 1.4070 1.4006 1.3927 1.3901 1.3851 1.3790 1.3723 1.3664 1.3630 1.3576 1.3537 1.3455 1.3419 1.3379 1.3268 1.3209 1.3178 1.3144 1.3106 1.3030 1.2964 1.2901 1.2864 1.2794 1.2754 1.2678 1.2619 1.2574 1.2505 1.2406 1.2353 1.2331 1.2205 1.2163 1.2094 1.2062 1.2004 1.1956 1.1901 1.1814

Pattern 2, reversed: 12 cycles, energy −1008.4733 eV, root mean square force 0.296 eV/Å.

```
 k-point     2 :       0.1429   -0.2858    0.0000
  band No.  band energies     occupation
    429       1.6150      2.00000
    430       1.6350      2.00000
    431       1.6554      2.00000
    432       1.6592      2.00000
    433       1.7037      2.00000
    434       1.7250      2.00000
    435       3.7647      0.00000
    436       4.1568      0.00000
    437       4.2169      0.00000
    438       4.2982      0.00000
    439       4.4195      0.00000
    440       4.4576      0.00000
 k-point     3 :       0.0000    0.0000    0.0000
  band No.  band energies     occupation
    429       1.6241      2.00000
    430       1.6465      2.00000
    431       1.6553      2.00000
    432       1.6735      2.00000
    433       1.7191      2.00000
    434       1.7313      2.00000
    435       3.3349      0.00000
    436       4.3336      0.00000
    437       4.3735      0.00000
    438       4.4032      0.00000
    439       4.4242      0.00000
    440       4.4620      0.00000
```
The first 53 valence levels, from the gap outwards: 1.7250 1.7037 1.6592 1.6554 1.6350 1.6150 1.6039 1.5886 1.5817 1.5670 1.5493 1.5383 1.5284 1.5234 1.5095 1.5010 1.4923 1.4853 1.4788 1.4668 1.4633 1.4494 1.4404 1.4295 1.4140 1.4073 1.3980 1.3881 1.3752 1.3708 1.3612 1.3554 1.3460 1.3305 1.3228 1.3147 1.3112 1.3030 1.2981 1.2925 1.2779 1.2641 1.2600 1.2501 1.2455 1.2340 1.2223 1.2126 1.2107 1.1966 1.1906 1.1846 1.1736

Pattern 3, forward: 12 cycles, energy −1008.4054 eV, root mean square force 0.303 eV/Å.

```
 k-point     2 :       0.1429   -0.2858    0.0000
  band No.  band energies     occupation
    429       1.6348      2.00000
    430       1.6496      2.00000
    431       1.6691      2.00000
    432       1.6830      2.00000
    433       1.7187      2.00000
    434       1.7227      2.00000
    435       3.7012      0.00000
    436       4.0834      0.00000
    437       4.1613      0.00000
    438       4.2915      0.00000
    439       4.3516      0.00000
    440       4.4055      0.00000
 k-point     3 :       0.0000    0.0000    0.0000
  band No.  band energies     occupation
    429       1.6476      2.00000
    430       1.6584      2.00000
    431       1.6744      2.00000
    432       1.6946      2.00000
    433       1.7177      2.00000
    434       1.7210      2.00000
    435       3.2846      0.00000
    436       4.2184      0.00000
    437       4.3276      0.00000
    438       4.3598      0.00000
    439       4.3741      0.00000
    440       4.4243      0.00000
```
The first 53 valence levels, from the gap outwards: 1.7227 1.7187 1.6830 1.6691 1.6496 1.6348 1.6256 1.6175 1.5935 1.5874 1.5823 1.5741 1.5598 1.5410 1.5360 1.5240 1.5134 1.5064 1.4958 1.4778 1.4732 1.4676 1.4520 1.4436 1.4341 1.4273 1.4181 1.4087 1.3972 1.3836 1.3788 1.3750 1.3602 1.3565 1.3490 1.3435 1.3237 1.3158 1.3043 1.2916 1.2880 1.2752 1.2692 1.2625 1.2579 1.2480 1.2390 1.2331 1.2249 1.2198 1.2044 1.1983 1.1919

Pattern 3, reversed: 12 cycles, energy −1008.5075 eV, root mean square force 0.294 eV/Å.

```
 k-point     2 :       0.1429   -0.2858    0.0000
  band No.  band energies     occupation
    429       1.5167      2.00000
    430       1.5353      2.00000
    431       1.5489      2.00000
    432       1.5577      2.00000
    433       1.5851      2.00000
    434       1.6017      2.00000
    435       4.0623      0.00000
    436       4.4678      0.00000
    437       4.5363      0.00000
    438       4.6132      0.00000
    439       4.7247      0.00000
    440       4.7529      0.00000
 k-point     3 :       0.0000    0.0000    0.0000
  band No.  band energies     occupation
    429       1.5262      2.00000
    430       1.5453      2.00000
    431       1.5529      2.00000
    432       1.5664      2.00000
    433       1.5864      2.00000
    434       1.6211      2.00000
    435       3.5992      0.00000
    436       4.2631      0.00000
    437       4.6466      0.00000
    438       4.6700      0.00000
    439       4.6968      0.00000
    440       4.7658      0.00000
```
The first 53 valence levels, from the gap outwards: 1.6017 1.5851 1.5577 1.5489 1.5353 1.5167 1.5079 1.4990 1.4863 1.4793 1.4696 1.4540 1.4456 1.4356 1.4295 1.4190 1.4040 1.3993 1.3955 1.3789 1.3682 1.3561 1.3474 1.3417 1.3279 1.3230 1.3193 1.3144 1.3080 1.3034 1.2975 1.2923 1.2874 1.2832 1.2775 1.2693 1.2602 1.2541 1.2500 1.2407 1.2343 1.2298 1.2265 1.2216 1.2119 1.2028 1.1992 1.1887 1.1838 1.1819 1.1728 1.1694 1.1613

| Pattern | Separation, forward (eV) | Reversed (eV) | Their mean (eV) | Less that at rest (meV) | Valence edge's shift (meV) | Conduction edge's shift (meV) |
| --- | --- | --- | --- | --- | --- | --- |
| 1 | 1.8586 | 1.9121 | 1.8853 | −147.5 | +137.9 | −9.6 |
| 2 | 2.0677 | 1.6867 | 1.8772 | −155.6 | +153.7 | −1.9 |
| 3 | 1.6195 | 2.0552 | 1.8373 | −195.5 | +188.2 | −7.3 |

The mean shift of the gap is −166.2 meV, with a standard error of 14.8 meV over the 3 patterns.

#### Main supercell at 300 K

Pattern 1, forward: 12 cycles, energy −1005.6462 eV, root mean square force 0.395 eV/Å.

```
 k-point     2 :       0.1429   -0.2858    0.0000
  band No.  band energies     occupation
    429       1.6196      2.00000
    430       1.6398      2.00000
    431       1.6602      2.00000
    432       1.6797      2.00000
    433       1.7086      2.00000
    434       1.7420      2.00000
    435       3.9087      0.00000
    436       4.2960      0.00000
    437       4.3460      0.00000
    438       4.4794      0.00000
    439       4.5498      0.00000
    440       4.6075      0.00000
 k-point     3 :       0.0000    0.0000    0.0000
  band No.  band energies     occupation
    429       1.5962      2.00000
    430       1.6692      2.00000
    431       1.6745      2.00000
    432       1.7046      2.00000
    433       1.7228      2.00000
    434       1.7397      2.00000
    435       3.4642      0.00000
    436       4.3904      0.00000
    437       4.3951      0.00000
    438       4.4446      0.00000
    439       4.5226      0.00000
    440       4.5856      0.00000
```
The first 53 valence levels, from the gap outwards: 1.7420 1.7086 1.6797 1.6602 1.6398 1.6196 1.5896 1.5575 1.5447 1.5302 1.5169 1.5084 1.4964 1.4903 1.4818 1.4757 1.4689 1.4583 1.4447 1.4301 1.4257 1.4101 1.4034 1.3984 1.3856 1.3802 1.3700 1.3608 1.3578 1.3467 1.3348 1.3283 1.3265 1.3157 1.3054 1.3011 1.2945 1.2838 1.2767 1.2692 1.2658 1.2567 1.2527 1.2312 1.2267 1.2251 1.2158 1.2054 1.1981 1.1910 1.1808 1.1767 1.1696

Pattern 1, reversed: 12 cycles, energy −1005.0599 eV, root mean square force 0.463 eV/Å.

```
 k-point     2 :       0.1429   -0.2858    0.0000
  band No.  band energies     occupation
    429       1.5580      2.00000
    430       1.5882      2.00000
    431       1.5983      2.00000
    432       1.6084      2.00000
    433       1.6781      2.00000
    434       1.6872      2.00000
    435       3.7755      0.00000
    436       4.1472      0.00000
    437       4.2511      0.00000
    438       4.3470      0.00000
    439       4.4533      0.00000
    440       4.6348      0.00000
 k-point     3 :       0.0000    0.0000    0.0000
  band No.  band energies     occupation
    429       1.5765      2.00000
    430       1.5952      2.00000
    431       1.6001      2.00000
    432       1.6090      2.00000
    433       1.6844      2.00000
    434       1.6921      2.00000
    435       3.3726      0.00000
    436       4.3074      0.00000
    437       4.3230      0.00000
    438       4.3478      0.00000
    439       4.4456      0.00000
    440       4.5153      0.00000
```
The first 53 valence levels, from the gap outwards: 1.6872 1.6781 1.6084 1.5983 1.5882 1.5580 1.5359 1.5313 1.5220 1.5163 1.4910 1.4786 1.4709 1.4675 1.4568 1.4524 1.4424 1.4356 1.4309 1.4180 1.4153 1.4062 1.3959 1.3916 1.3828 1.3810 1.3772 1.3688 1.3627 1.3594 1.3547 1.3435 1.3418 1.3287 1.3247 1.3195 1.3167 1.3087 1.3005 1.2953 1.2901 1.2844 1.2792 1.2685 1.2661 1.2543 1.2478 1.2444 1.2409 1.2341 1.2298 1.2243 1.2152

Pattern 2, forward: 12 cycles, energy −1005.3009 eV, root mean square force 0.446 eV/Å.

```
 k-point     2 :       0.1429   -0.2858    0.0000
  band No.  band energies     occupation
    429       1.5318      2.00000
    430       1.5410      2.00000
    431       1.5525      2.00000
    432       1.5692      2.00000
    433       1.5996      2.00000
    434       1.6683      2.00000
    435       3.9810      0.00000
    436       4.3445      0.00000
    437       4.4757      0.00000
    438       4.5747      0.00000
    439       4.6687      0.00000
    440       4.7309      0.00000
 k-point     3 :       0.0000    0.0000    0.0000
  band No.  band energies     occupation
    429       1.5275      2.00000
    430       1.5418      2.00000
    431       1.5639      2.00000
    432       1.5679      2.00000
    433       1.6073      2.00000
    434       1.6697      2.00000
    435       3.5365      0.00000
    436       4.2451      0.00000
    437       4.4724      0.00000
    438       4.5807      0.00000
    439       4.6339      0.00000
    440       4.6995      0.00000
```
The first 53 valence levels, from the gap outwards: 1.6683 1.5996 1.5692 1.5525 1.5410 1.5318 1.5117 1.5013 1.4990 1.4852 1.4736 1.4683 1.4638 1.4533 1.4474 1.4371 1.4279 1.4216 1.4122 1.4031 1.4008 1.3967 1.3912 1.3816 1.3718 1.3645 1.3613 1.3480 1.3471 1.3433 1.3322 1.3235 1.3145 1.3116 1.3071 1.2990 1.2866 1.2820 1.2769 1.2623 1.2611 1.2492 1.2440 1.2378 1.2342 1.2234 1.2181 1.2098 1.2069 1.2024 1.1958 1.1936 1.1805

Pattern 2, reversed: 12 cycles, energy −1005.5138 eV, root mean square force 0.418 eV/Å.

```
 k-point     2 :       0.1429   -0.2858    0.0000
  band No.  band energies     occupation
    429       1.6786      2.00000
    430       1.6862      2.00000
    431       1.7242      2.00000
    432       1.7263      2.00000
    433       1.8031      2.00000
    434       1.8359      2.00000
    435       3.7749      0.00000
    436       4.1134      0.00000
    437       4.2199      0.00000
    438       4.2549      0.00000
    439       4.3604      0.00000
    440       4.5196      0.00000
 k-point     3 :       0.0000    0.0000    0.0000
  band No.  band energies     occupation
    429       1.6734      2.00000
    430       1.6946      2.00000
    431       1.7254      2.00000
    432       1.7341      2.00000
    433       1.8154      2.00000
    434       1.8495      2.00000
    435       3.3437      0.00000
    436       4.2346      0.00000
    437       4.3025      0.00000
    438       4.3805      0.00000
    439       4.4045      0.00000
    440       4.4679      0.00000
```
The first 53 valence levels, from the gap outwards: 1.8359 1.8031 1.7263 1.7242 1.6862 1.6786 1.6405 1.6325 1.6183 1.6049 1.5922 1.5833 1.5739 1.5622 1.5405 1.5344 1.5281 1.5154 1.5103 1.5020 1.4870 1.4820 1.4589 1.4532 1.4370 1.4283 1.4210 1.4081 1.3978 1.3904 1.3837 1.3770 1.3641 1.3553 1.3467 1.3372 1.3271 1.3129 1.3072 1.3016 1.2902 1.2824 1.2744 1.2661 1.2585 1.2500 1.2368 1.2218 1.2166 1.2049 1.1947 1.1925 1.1767

Pattern 3, forward: 13 cycles, energy −1005.3049 eV, root mean square force 0.431 eV/Å.

```
 k-point     2 :       0.1429   -0.2858    0.0000
  band No.  band energies     occupation
    429       1.6924      2.00000
    430       1.7102      2.00000
    431       1.7324      2.00000
    432       1.7624      2.00000
    433       1.7774      2.00000
    434       1.8000      2.00000
    435       3.5976      0.00000
    436       3.9431      0.00000
    437       4.0602      0.00000
    438       4.2117      0.00000
    439       4.2775      0.00000
    440       4.3699      0.00000
 k-point     3 :       0.0000    0.0000    0.0000
  band No.  band energies     occupation
    429       1.7052      2.00000
    430       1.7174      2.00000
    431       1.7328      2.00000
    432       1.7661      2.00000
    433       1.7799      2.00000
    434       1.7950      2.00000
    435       3.2064      0.00000
    436       4.0060      0.00000
    437       4.2151      0.00000
    438       4.2475      0.00000
    439       4.2993      0.00000
    440       4.3836      0.00000
```
The first 53 valence levels, from the gap outwards: 1.8000 1.7774 1.7624 1.7324 1.7102 1.6924 1.6849 1.6757 1.6473 1.6367 1.6271 1.6154 1.6032 1.5936 1.5804 1.5649 1.5493 1.5384 1.5330 1.5191 1.5078 1.4985 1.4916 1.4801 1.4697 1.4660 1.4538 1.4497 1.4300 1.4241 1.4112 1.4076 1.3983 1.3921 1.3809 1.3684 1.3544 1.3430 1.3384 1.3231 1.3203 1.3075 1.3014 1.2954 1.2817 1.2770 1.2686 1.2559 1.2495 1.2361 1.2289 1.2160 1.2085

Pattern 3, reversed: 12 cycles, energy −1005.6523 eV, root mean square force 0.399 eV/Å.

```
 k-point     2 :       0.1429   -0.2858    0.0000
  band No.  band energies     occupation
    429       1.6003      2.00000
    430       1.6131      2.00000
    431       1.6247      2.00000
    432       1.6367      2.00000
    433       1.6442      2.00000
    434       1.6672      2.00000
    435       4.1099      0.00000
    436       4.4639      0.00000
    437       4.5941      0.00000
    438       4.6452      0.00000
    439       4.6878      0.00000
    440       4.7435      0.00000
 k-point     3 :       0.0000    0.0000    0.0000
  band No.  band energies     occupation
    429       1.6167      2.00000
    430       1.6221      2.00000
    431       1.6284      2.00000
    432       1.6326      2.00000
    433       1.6453      2.00000
    434       1.6765      2.00000
    435       3.6418      0.00000
    436       4.2136      0.00000
    437       4.5755      0.00000
    438       4.6525      0.00000
    439       4.7238      0.00000
    440       4.8127      0.00000
```
The first 53 valence levels, from the gap outwards: 1.6672 1.6442 1.6367 1.6247 1.6131 1.6003 1.5966 1.5677 1.5485 1.5309 1.5225 1.5132 1.5025 1.4936 1.4671 1.4615 1.4544 1.4406 1.4301 1.4184 1.4027 1.3833 1.3743 1.3595 1.3493 1.3401 1.3340 1.3303 1.3186 1.3140 1.3048 1.3000 1.2924 1.2892 1.2799 1.2755 1.2592 1.2527 1.2442 1.2389 1.2299 1.2277 1.2210 1.2045 1.2040 1.1906 1.1841 1.1770 1.1691 1.1653 1.1583 1.1507 1.1446

| Pattern | Separation, forward (eV) | Reversed (eV) | Their mean (eV) | Less that at rest (meV) | Valence edge's shift (meV) | Conduction edge's shift (meV) |
| --- | --- | --- | --- | --- | --- | --- |
| 1 | 1.8146 | 1.7744 | 1.7945 | −238.3 | +207.5 | −30.8 |
| 2 | 1.9771 | 1.6278 | 1.8024 | −230.4 | +221.3 | −9.1 |
| 3 | 1.4770 | 2.0230 | 1.7500 | −282.8 | +257.7 | −25.1 |

The mean shift of the gap is −250.5 meV, with a standard error of 16.3 meV over the 3 patterns.

#### Main supercell at 600 K

Pattern 1, forward: 12 cycles, energy −1000.7814 eV, root mean square force 0.576 eV/Å.

```
 k-point     2 :       0.1429   -0.2858    0.0000
  band No.  band energies     occupation
    429       1.7229      2.00000
    430       1.7462      2.00000
    431       1.7699      2.00000
    432       1.7943      2.00000
    433       1.8222      2.00000
    434       1.8701      2.00000
    435       3.8985      0.00000
    436       4.2546      0.00000
    437       4.3248      0.00000
    438       4.4462      0.00000
    439       4.5555      0.00000
    440       4.6018      0.00000
 k-point     3 :       0.0000    0.0000    0.0000
  band No.  band energies     occupation
    429       1.7037      2.00000
    430       1.7735      2.00000
    431       1.7873      2.00000
    432       1.8161      2.00000
    433       1.8425      2.00000
    434       1.8654      2.00000
    435       3.4562      0.00000
    436       4.3218      0.00000
    437       4.3525      0.00000
    438       4.4028      0.00000
    439       4.4981      0.00000
    440       4.5415      0.00000
```
The first 53 valence levels, from the gap outwards: 1.8701 1.8222 1.7943 1.7699 1.7462 1.7229 1.6856 1.6467 1.6270 1.6101 1.6062 1.5908 1.5704 1.5601 1.5495 1.5470 1.5351 1.5221 1.5105 1.4842 1.4770 1.4520 1.4480 1.4393 1.4291 1.4182 1.4110 1.4052 1.3911 1.3852 1.3643 1.3619 1.3516 1.3383 1.3333 1.3264 1.3173 1.3081 1.2958 1.2817 1.2781 1.2685 1.2630 1.2437 1.2369 1.2322 1.2269 1.2084 1.2059 1.1877 1.1865 1.1787 1.1725

Pattern 1, reversed: 12 cycles, energy −999.1184 eV, root mean square force 0.747 eV/Å.

```
 k-point     2 :       0.1429   -0.2858    0.0000
  band No.  band energies     occupation
    429       1.6782      2.00000
    430       1.6881      2.00000
    431       1.7097      2.00000
    432       1.7340      2.00000
    433       1.8089      2.00000
    434       1.8531      2.00000
    435       3.7050      0.00000
    436       4.0727      0.00000
    437       4.1898      0.00000
    438       4.2992      0.00000
    439       4.4226      0.00000
    440       4.6444      0.00000
 k-point     3 :       0.0000    0.0000    0.0000
  band No.  band energies     occupation
    429       1.6817      2.00000
    430       1.6913      2.00000
    431       1.7087      2.00000
    432       1.7326      2.00000
    433       1.8159      2.00000
    434       1.8560      2.00000
    435       3.3264      0.00000
    436       4.2222      0.00000
    437       4.2366      0.00000
    438       4.2784      0.00000
    439       4.4032      0.00000
    440       4.4932      0.00000
```
The first 53 valence levels, from the gap outwards: 1.8531 1.8089 1.7340 1.7097 1.6881 1.6782 1.6374 1.6336 1.6026 1.5887 1.5644 1.5555 1.5371 1.5307 1.5237 1.5151 1.5049 1.4902 1.4818 1.4719 1.4648 1.4550 1.4465 1.4385 1.4250 1.4162 1.4116 1.4051 1.3963 1.3911 1.3889 1.3788 1.3717 1.3566 1.3513 1.3448 1.3379 1.3317 1.3280 1.3188 1.3077 1.3056 1.2994 1.2921 1.2868 1.2709 1.2655 1.2618 1.2571 1.2481 1.2393 1.2291 1.2258

Pattern 2, forward: 12 cycles, energy −999.8694 eV, root mean square force 0.677 eV/Å.

```
 k-point     2 :       0.1429   -0.2858    0.0000
  band No.  band energies     occupation
    429       1.6383      2.00000
    430       1.6514      2.00000
    431       1.6648      2.00000
    432       1.6777      2.00000
    433       1.7198      2.00000
    434       1.8287      2.00000
    435       3.9926      0.00000
    436       4.3409      0.00000
    437       4.5023      0.00000
    438       4.5711      0.00000
    439       4.6432      0.00000
    440       4.7213      0.00000
 k-point     3 :       0.0000    0.0000    0.0000
  band No.  band energies     occupation
    429       1.6313      2.00000
    430       1.6505      2.00000
    431       1.6710      2.00000
    432       1.6761      2.00000
    433       1.7300      2.00000
    434       1.8360      2.00000
    435       3.5481      0.00000
    436       4.1679      0.00000
    437       4.4534      0.00000
    438       4.5842      0.00000
    439       4.6355      0.00000
    440       4.6945      0.00000
```
The first 53 valence levels, from the gap outwards: 1.8287 1.7198 1.6777 1.6648 1.6514 1.6383 1.6066 1.5964 1.5848 1.5612 1.5539 1.5423 1.5329 1.5285 1.5187 1.5077 1.4951 1.4797 1.4632 1.4528 1.4479 1.4385 1.4228 1.4174 1.4095 1.3983 1.3911 1.3809 1.3731 1.3692 1.3623 1.3548 1.3384 1.3324 1.3258 1.3150 1.3087 1.2967 1.2888 1.2727 1.2633 1.2587 1.2539 1.2427 1.2355 1.2321 1.2262 1.2214 1.2107 1.2003 1.1881 1.1856 1.1710

Pattern 2, reversed: 12 cycles, energy −1000.3924 eV, root mean square force 0.624 eV/Å.

```
 k-point     2 :       0.1429   -0.2858    0.0000
  band No.  band energies     occupation
    429       1.7858      2.00000
    430       1.7958      2.00000
    431       1.8452      2.00000
    432       1.8519      2.00000
    433       1.9542      2.00000
    434       2.0087      2.00000
    435       3.7367      0.00000
    436       4.0363      0.00000
    437       4.1384      0.00000
    438       4.2203      0.00000
    439       4.2870      0.00000
    440       4.4611      0.00000
 k-point     3 :       0.0000    0.0000    0.0000
  band No.  band energies     occupation
    429       1.7778      2.00000
    430       1.7913      2.00000
    431       1.8487      2.00000
    432       1.8592      2.00000
    433       1.9614      2.00000
    434       2.0258      2.00000
    435       3.3129      0.00000
    436       4.1137      0.00000
    437       4.2050      0.00000
    438       4.3213      0.00000
    439       4.3587      0.00000
    440       4.4397      0.00000
```
The first 53 valence levels, from the gap outwards: 2.0087 1.9542 1.8519 1.8452 1.7958 1.7858 1.7397 1.7162 1.7072 1.6955 1.6774 1.6709 1.6522 1.6433 1.6085 1.6032 1.5981 1.5855 1.5672 1.5611 1.5515 1.5377 1.5218 1.5084 1.5000 1.4781 1.4730 1.4501 1.4435 1.4314 1.4248 1.4143 1.4044 1.3917 1.3852 1.3798 1.3622 1.3421 1.3310 1.3235 1.3129 1.3016 1.2937 1.2861 1.2768 1.2687 1.2574 1.2414 1.2324 1.2196 1.2091 1.1977 1.1838

Pattern 3, forward: 12 cycles, energy −999.9402 eV, root mean square force 0.643 eV/Å.

```
 k-point     2 :       0.1429   -0.2858    0.0000
  band No.  band energies     occupation
    429       1.8147      2.00000
    430       1.8200      2.00000
    431       1.8467      2.00000
    432       1.8933      2.00000
    433       1.9107      2.00000
    434       1.9292      2.00000
    435       3.4930      0.00000
    436       3.8016      0.00000
    437       3.9452      0.00000
    438       4.1276      0.00000
    439       4.1846      0.00000
    440       4.3216      0.00000
 k-point     3 :       0.0000    0.0000    0.0000
  band No.  band energies     occupation
    429       1.8151      2.00000
    430       1.8309      2.00000
    431       1.8435      2.00000
    432       1.8936      2.00000
    433       1.9149      2.00000
    434       1.9228      2.00000
    435       3.1227      0.00000
    436       3.8256      0.00000
    437       4.0870      0.00000
    438       4.1578      0.00000
    439       4.2185      0.00000
    440       4.3182      0.00000
```
The first 53 valence levels, from the gap outwards: 1.9292 1.9107 1.8933 1.8467 1.8200 1.8147 1.7879 1.7762 1.7462 1.7280 1.7182 1.7011 1.6904 1.6802 1.6578 1.6459 1.6233 1.6095 1.6057 1.5886 1.5767 1.5644 1.5535 1.5456 1.5365 1.5302 1.5191 1.5147 1.4921 1.4809 1.4770 1.4659 1.4569 1.4464 1.4349 1.4116 1.4005 1.3947 1.3790 1.3702 1.3647 1.3551 1.3474 1.3357 1.3244 1.3103 1.3019 1.2946 1.2786 1.2646 1.2507 1.2333 1.2274

Pattern 3, reversed: 12 cycles, energy −1000.8190 eV, root mean square force 0.568 eV/Å.

```
 k-point     2 :       0.1429   -0.2858    0.0000
  band No.  band energies     occupation
    429       1.7281      2.00000
    430       1.7417      2.00000
    431       1.7502      2.00000
    432       1.7651      2.00000
    433       1.7957      2.00000
    434       1.7995      2.00000
    435       4.1458      0.00000
    436       4.4765      0.00000
    437       4.5752      0.00000
    438       4.6657      0.00000
    439       4.7077      0.00000
    440       4.8045      0.00000
 k-point     3 :       0.0000    0.0000    0.0000
  band No.  band energies     occupation
    429       1.7383      2.00000
    430       1.7497      2.00000
    431       1.7563      2.00000
    432       1.7730      2.00000
    433       1.7952      2.00000
    434       1.8008      2.00000
    435       3.6754      0.00000
    436       4.1397      0.00000
    437       4.5537      0.00000
    438       4.6524      0.00000
    439       4.7016      0.00000
    440       4.8735      0.00000
```
The first 53 valence levels, from the gap outwards: 1.7995 1.7957 1.7651 1.7502 1.7417 1.7281 1.7066 1.6773 1.6576 1.6405 1.6140 1.6041 1.5867 1.5706 1.5551 1.5385 1.5329 1.5104 1.4935 1.4763 1.4677 1.4468 1.4346 1.4179 1.3939 1.3780 1.3725 1.3555 1.3480 1.3359 1.3248 1.3176 1.3104 1.3006 1.2979 1.2838 1.2763 1.2584 1.2513 1.2445 1.2330 1.2211 1.2122 1.1986 1.1956 1.1917 1.1715 1.1676 1.1566 1.1433 1.1389 1.1309 1.1136

| Pattern | Separation, forward (eV) | Reversed (eV) | Their mean (eV) | Less that at rest (meV) | Valence edge's shift (meV) | Conduction edge's shift (meV) |
| --- | --- | --- | --- | --- | --- | --- |
| 1 | 1.6990 | 1.6085 | 1.6537 | −379.1 | +321.2 | −57.9 |
| 2 | 1.8751 | 1.4757 | 1.6754 | −357.4 | +338.7 | −18.7 |
| 3 | 1.2754 | 1.9299 | 1.6026 | −430.2 | +380.0 | −50.1 |

The mean shift of the gap is −388.9 meV, with a standard error of 21.6 meV over the 3 patterns.

### The small supercell, of 54 atoms

At rest its 372 electrons fill 186 bands. VASP's settings, its cycles and its levels round the gap were:

```
ENCUT = 500
EDIFF = 1.62e-05
NBANDS = 235
ISMEAR = 0
SIGMA = 0.02
METAGGA = R2SCAN
LUSE_VDW = True
BPARAM = 11.95
CPARAM = 0.0093
ISYM = -1
```

```
       N       E                     dE             d eps       ncg     rms          rms(c)
DAV:   1    -0.433485697948E+03   -0.43349E+03   -0.89111E+00  1725   0.147E+01    0.801E+00
DAV:   2    -0.433333001118E+03    0.15270E+00   -0.14230E+00  1755   0.558E+00    0.585E+00
DAV:   3    -0.433279468243E+03    0.53533E-01   -0.34056E-01  2100   0.345E+00    0.102E+00
DAV:   4    -0.433271459873E+03    0.80084E-02   -0.56047E-02  2115   0.129E+00    0.127E+00
DAV:   5    -0.433271342202E+03    0.11767E-03   -0.14026E-02  2070   0.551E-01    0.699E-01
DAV:   6    -0.433270415641E+03    0.92656E-03   -0.21421E-02  2640   0.924E-01    0.437E-01
DAV:   7    -0.433266019043E+03    0.43966E-02   -0.10350E-02  2295   0.624E-01    0.255E-01
DAV:   8    -0.433266168885E+03   -0.14984E-03   -0.46873E-03  1845   0.208E-01    0.460E-02
DAV:   9    -0.433266124603E+03    0.44281E-04   -0.17030E-04  1845   0.578E-02    0.391E-02
DAV:  10    -0.433266051062E+03    0.73541E-04   -0.54112E-05  1575   0.174E-01    0.297E-02
DAV:  11    -0.433266024086E+03    0.26976E-04   -0.64472E-05  1680   0.143E-01    0.294E-02
DAV:  12    -0.433266033633E+03   -0.95468E-05   -0.72469E-05  1425   0.396E-02
   1 F= -.43326603E+03 E0= -.43326603E+03  d E =-.122674E-39
```

```
 k-point     3 :       0.0000    0.0000    0.0000
  band No.  band energies     occupation
    181       1.4298      2.00000
    182       1.4317      2.00000
    183       1.4336      2.00000
    184       1.4415      2.00000
    185       1.4434      2.00000
    186       1.4537      2.00000
    187       3.4285      0.00000
    188       4.4365      0.00000
    189       4.7303      0.00000
    190       4.8745      0.00000
    191       4.8745      0.00000
    192       5.3605      0.00000
```
The first 21 valence levels, from the gap outwards: 1.4537 1.4434 1.4415 1.4336 1.4317 1.4298 1.4208 1.4178 1.3640 1.3488 1.3487 1.3459 1.3457 1.3406 1.3402 1.2790 1.2786 1.2701 1.2699 1.2673 1.2672

In the supercell's zone the valence edge lies at Γ, and the conduction edge at Γ. The gap at rest is 3.4285 − 1.4537 = 1.9748 eV, the energy is −433.2660 eV, and the root mean square force 0.021 eV/Å.

Vibrations mix levels that are closer than a phonon's energy, which here reaches 51 meV. So each edge is followed as the mean of a group of levels, cut off at the widest spacing that starts within 51 meV of the edge and ends beyond 35 meV. That is the mean of 8 levels within 0.036 eV for the valence edge, at 1.4340 eV, and one level for the conduction edge, at 3.4285 eV. Their separation at rest is 1.9945 eV, and its change is taken as the gap's shift.

#### Small supercell at 300 K

Pattern 1, forward: 12 cycles, energy −430.7572 eV, root mean square force 0.433 eV/Å.

```
 k-point     3 :       0.0000    0.0000    0.0000
  band No.  band energies     occupation
    181       1.5198      2.00000
    182       1.5431      2.00000
    183       1.5880      2.00000
    184       1.6403      2.00000
    185       1.7109      2.00000
    186       1.7699      2.00000
    187       3.2791      0.00000
    188       4.4524      0.00000
    189       4.6629      0.00000
    190       4.6945      0.00000
    191       4.8620      0.00000
    192       5.2168      0.00000
```
The first 21 valence levels, from the gap outwards: 1.7699 1.7109 1.6403 1.5880 1.5431 1.5198 1.4752 1.4608 1.4512 1.4367 1.4132 1.4040 1.3997 1.3841 1.3622 1.3364 1.2983 1.2933 1.2695 1.2583 1.2438

Pattern 1, reversed: 12 cycles, energy −430.8932 eV, root mean square force 0.388 eV/Å.

```
 k-point     3 :       0.0000    0.0000    0.0000
  band No.  band energies     occupation
    181       1.4816      2.00000
    182       1.5006      2.00000
    183       1.5018      2.00000
    184       1.5399      2.00000
    185       1.5531      2.00000
    186       1.6010      2.00000
    187       3.5737      0.00000
    188       4.2944      0.00000
    189       4.7292      0.00000
    190       4.9409      0.00000
    191       5.0151      0.00000
    192       5.3648      0.00000
```
The first 21 valence levels, from the gap outwards: 1.6010 1.5531 1.5399 1.5018 1.5006 1.4816 1.4318 1.4272 1.4157 1.3778 1.3613 1.3358 1.3236 1.3052 1.3014 1.2937 1.2660 1.2514 1.2429 1.2378 1.2368

Pattern 2, forward: 12 cycles, energy −430.6277 eV, root mean square force 0.467 eV/Å.

```
 k-point     3 :       0.0000    0.0000    0.0000
  band No.  band energies     occupation
    181       1.5260      2.00000
    182       1.5592      2.00000
    183       1.5855      2.00000
    184       1.7124      2.00000
    185       1.7334      2.00000
    186       1.7471      2.00000
    187       3.2922      0.00000
    188       4.4816      0.00000
    189       4.6701      0.00000
    190       4.8005      0.00000
    191       4.8742      0.00000
    192       5.2293      0.00000
```
The first 21 valence levels, from the gap outwards: 1.7471 1.7334 1.7124 1.5855 1.5592 1.5260 1.5028 1.4793 1.4707 1.4189 1.3934 1.3634 1.3567 1.3382 1.3158 1.2922 1.2723 1.2688 1.2572 1.2276 1.2124

Pattern 2, reversed: 12 cycles, energy −430.9805 eV, root mean square force 0.385 eV/Å.

```
 k-point     3 :       0.0000    0.0000    0.0000
  band No.  band energies     occupation
    181       1.4717      2.00000
    182       1.5113      2.00000
    183       1.5179      2.00000
    184       1.5704      2.00000
    185       1.6501      2.00000
    186       1.6813      2.00000
    187       3.4823      0.00000
    188       4.2986      0.00000
    189       4.6551      0.00000
    190       4.7531      0.00000
    191       4.8571      0.00000
    192       5.2572      0.00000
```
The first 21 valence levels, from the gap outwards: 1.6813 1.6501 1.5704 1.5179 1.5113 1.4717 1.4498 1.4382 1.4131 1.4071 1.3872 1.3729 1.3550 1.3499 1.3347 1.3146 1.3125 1.2931 1.2672 1.2587 1.2408

| Pattern | Separation, forward (eV) | Reversed (eV) | Their mean (eV) | Less that at rest (meV) | Valence edge's shift (meV) | Conduction edge's shift (meV) |
| --- | --- | --- | --- | --- | --- | --- |
| 1 | 1.6906 | 2.0691 | 1.8798 | −114.6 | +112.5 | −2.1 |
| 2 | 1.6865 | 1.9460 | 1.8162 | −178.2 | +137.0 | −41.3 |

The mean shift of the gap is −146.4 meV, with a standard error of 31.8 meV over the 2 patterns.

### Wider groups of levels

Displacements also make the edge's levels repel those a little further out. That narrows the gap in the real crystal too, but a supercell holds only a few of those levels, and one that happens to lie close can push far too hard. In a flat band the outermost level is also just that of the site which the displacements favour most. The mean of a wider group, cut off at the widest spacing between 0.15 and 0.35 eV from the edge, has none of these effects among its own levels, real or not, though it keeps those with deeper ones, and may take in other bands that move differently. Its difference from the edge's own shift is counted as an error. In the main supercell the wide groups have 53 and 1 of the valence and conduction levels, whose means lie 2.1329 eV apart at rest. In the small supercell the wide groups have 21 and 1 of the valence and conduction levels, whose means lie 2.0695 eV apart at rest.

| Supercell | T (K) | Pattern | Separation, forward (eV) | Reversed (eV) | Their mean less that at rest (meV) |
| --- | --- | --- | --- | --- | --- |
| Main | 0 | 1 | 2.0798 | 2.0773 | −54.3 |
| Main | 0 | 2 | 2.2210 | 1.9254 | −59.6 |
| Main | 0 | 3 | 1.8576 | 2.2567 | −75.7 |
| Main | 300 | 1 | 2.0734 | 1.9816 | −105.4 |
| Main | 300 | 2 | 2.1700 | 1.9053 | −95.2 |
| Main | 300 | 3 | 1.7408 | 2.2757 | −124.6 |
| Main | 600 | 1 | 2.0186 | 1.8857 | −180.7 |
| Main | 600 | 2 | 2.1379 | 1.8185 | −154.6 |
| Main | 600 | 3 | 1.5904 | 2.2634 | −206.0 |
| Small | 300 | 1 | 1.8382 | 2.1934 | −53.7 |
| Small | 300 | 2 | 1.8620 | 2.0729 | −102.1 |

### The amplitudes against DFT's forces

The displaced supercells also test the amplitudes. DFT's forces F do the work W = −F·u against the displacements u, which for harmonic motion is twice the energy E above rest. So 2E − W/2 is the quadratic part of DFT's energy, which should equal the potential's harmonic energy, and W/2 − E is the quartic part.

| T (K) | Pattern | Potential's harmonic energy (eV) | E, mean of the pair (eV) | W, mean of the pair (eV) | Quadratic part (eV) | Quartic part (eV) |
| --- | --- | --- | --- | --- | --- | --- |
| 0 | 1 | 2.602 | 2.744 | 5.588 | 2.694 | 0.050 |
| 0 | 2 | 2.602 | 2.743 | 5.602 | 2.684 | 0.058 |
| 0 | 3 | 2.602 | 2.726 | 5.527 | 2.688 | 0.038 |
| 300 | 1 | 5.374 | 5.829 | 12.180 | 5.569 | 0.261 |
| 300 | 2 | 5.374 | 5.775 | 12.038 | 5.531 | 0.244 |
| 300 | 3 | 5.374 | 5.704 | 11.670 | 5.573 | 0.131 |
| 600 | 1 | 9.964 | 11.232 | 24.330 | 10.300 | 0.933 |
| 600 | 2 | 9.964 | 11.051 | 23.774 | 10.216 | 0.836 |
| 600 | 3 | 9.964 | 10.803 | 22.668 | 10.272 | 0.531 |

The mean work over twice the potential's mean harmonic energy is r = 1.071 at 0 K, r = 1.113 at 300 K and r = 1.184 at 600 K. A ratio above 1, from either part, means that DFT's own amplitudes would be smaller. Their squares, and with them the shift, go as 1/√r at 0 K and nearer to 1/r when warm.

### Polar waves longer than the supercell

The Born charges haven't been calculated, so the part of the polar phonons whose waves are longer than the supercell isn't given. It would narrow the gap further.

### Thermal expansion

The gap's change with volume hasn't been calculated, so the shifts are at a fixed lattice.

### Error bars and the sum

The sampling error is the standard error over the patterns. The error from the choice of levels is the difference from the wide groups' mean shifts, of −63.2 meV at 0 K, −108.4 meV at 300 K and −180.5 meV at 600 K. The error from the size is the difference between the two supercells' wide groups at 300 K, |−108.4 − (−77.9)| = 30.5 meV, or that difference's standard error of 25.7 meV if it is more. It includes the smaller supercell's sampling noise and its coarser sum over the electrons' wave vectors, and tests no direction in which the two are equally long. At another temperature it is multiplied by the ratio of the wide groups' shifts, capped at 2. The error from the amplitudes is the shift times |1/√r − 1| at 0 K, and times |1/r − 1| above.

| T (K) | Sampling (meV) | Choice of levels (meV) | Supercell's size, by the wider groups (meV) | Amplitudes (meV) | In quadrature (meV) | DFT's restoring work over the harmonic one |
| --- | --- | --- | --- | --- | --- | --- |
| 0 | 14.8 | 103.0 | 17.8 | 5.6 | 105.7 | 1.07 |
| 300 | 16.3 | 142.1 | 30.5 | 25.4 | 148.4 | 1.11 |
| 600 | 21.6 | 208.4 | 50.8 | 60.4 | 223.9 | 1.18 |

| T (K) | In the supercell (meV) |
| --- | --- |
| 0 | −166 ± 106 |
| 300 | −251 ± 148 |
| 600 | −389 ± 224 |

Between 300 and 600 K the slope is (−389 − (−251))/300 = −0.460 meV/K. The patterns' own slopes in the supercell are −0.469, −0.423 and −0.491 meV/K, with a standard error of 0.020. The errors from the levels, the size and the amplitudes change between those temperatures by 0.221, 0.068 and 0.116 meV/K, and all four in quadrature give ±0.260 meV/K.

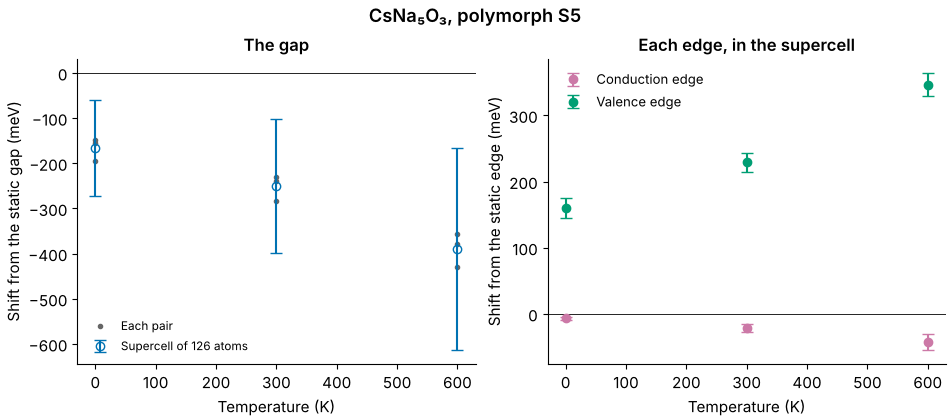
The gap's shift from its value with the atoms at rest, with its error bars (left), and each edge's shift in the main supercell, with its standard error (right).

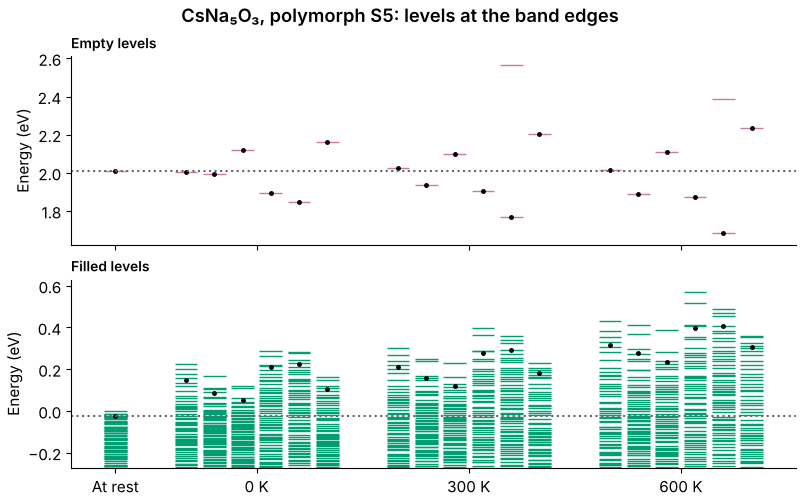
The levels at each band edge's wave vector in the main supercell, at rest and in each displaced arrangement that is used, measured from the highest filled level at rest. Black dots are the means that stand for the edges, and the dotted lines are those at rest.

### Limits

No bar covers the functional's error in the coupling. Self-trapping and spin–orbit coupling are left out. Each edge is followed at one wave vector, and another may pass it.

The valence edge lies among many close levels, so its outermost ones pick out whichever sites the displacements favour. Reversal doesn't cancel that, and it grows with the supercell. Its wider group moves by +57, +87 and +138 meV, which that edge's standard errors don't cover, and the error from the choice of levels is one-sided, towards a smaller shift.

The polar waves longer than the supercell are left out, and would narrow the gap further.

Thermal expansion is left out.

### Wall time and hardware

Phonons by finite displacements in PET-MAD, supercells of 126 and 54 atoms: 63 s of wall time on 16 virtual x86-64 CPUs (Intel(R) Xeon(R) Processor), loading included

## Absorption with the atoms in motion, of CsNa5O3 in polymorph S5

Structure: S5 (C2/m), 18 atoms

Displacing a supercell's atoms lets light drive transitions that the static crystal forbids, by momentum or by symmetry, and it shifts and smears the allowed ones. So the independent-particle spectrum of the main supercell of 126 atoms, from the calculation of the gap against temperature, is compared at rest and as displaced for 300 K. Each is VASP's, in r²SCAN+rVV10 at the held density, on a 4×4×1 mesh of 8 distinct wave vectors, with Gaussians of 0.1 eV. It is used up to 6.07 eV, within which the empty bands cover every transition. The density comes from one wave vector and the mesh need not have the crystal's symmetry, so directions that should be alike can differ a little.

### At rest

The least gap on the mesh is 2.0723 eV. VASP printed these diagonal components:

```
  frequency dependent IMAGINARY DIELECTRIC FUNCTION (independent particle, no local field effects) density-density
     E(ev)      X         Y         Z
    1.000000    0.000000    0.000000    0.000000
    1.100000    0.000000    0.000000    0.000000
    1.200000    0.000000    0.000000    0.000000
    1.300000    0.000000    0.000000    0.000000
    1.400000    0.000000    0.000000    0.000000
    1.500000    0.000000    0.000000    0.000000
    1.600000    0.000000    0.000000    0.000000
    1.700000    0.000000    0.000000    0.000000
    1.800000    0.000028    0.000003    0.000005
    1.900000    0.003087    0.000591    0.000943
    2.000000    0.047730    0.016632    0.032095
    2.100000    0.107039    0.083301    0.243450
    2.200000    0.096305    0.129307    0.414520
    2.300000    0.477642    0.385320    0.340672
    2.400000    0.655121    0.913197    0.331127
    2.500000    0.564539    0.709185    0.446371
    2.600000    0.813570    0.505733    0.562425
    2.700000    0.913799    0.587591    0.732709
    2.800000    0.604385    0.908575    0.796274
    2.900000    0.862769    1.026081    1.046179
    3.000000    1.814478    1.525401    1.460169
    3.100000    2.313881    2.929722    2.205061
    3.200000    3.011551    3.159993    2.741116
    3.300000    3.264353    2.559948    3.348913
    3.400000    2.854177    2.481717    3.993084
    3.500000    2.413408    1.987391    3.489551
    3.600000    1.753541    1.691216    2.246363
    3.700000    1.470359    2.043858    2.033625
    3.800000    1.631572    1.784106    2.477518
    3.900000    1.892732    1.492504    3.203328
    4.000000    2.541865    2.102254    3.713806
    4.100000    2.571415    2.746016    3.154441
    4.200000    2.788099    2.790451    2.977557
    4.300000    2.770488    2.981784    2.980637
    4.400000    2.407647    2.621433    2.449533
    4.500000    2.233447    2.386623    2.001585
    4.600000    2.034498    2.381594    1.750243
    4.700000    2.279248    2.174731    1.628636
    4.800000    2.075870    1.798800    1.724067
    4.900000    1.725333    1.562386    1.555669
    5.000000    1.509175    1.801867    1.333378
    5.100000    1.541559    1.872210    1.254290
    5.200000    1.872504    1.797759    1.173319
    5.300000    1.999851    2.046005    1.559510
    5.400000    2.492711    2.614001    1.950976
    5.500000    3.326034    3.035020    2.515191
    5.600000    3.166103    3.162305    2.618278
    5.700000    2.584991    2.819489    2.292801
    5.800000    2.316382    2.401878    2.207291
    5.900000    2.454182    2.424336    2.125636
    6.000000    2.788782    2.805136    2.294570
```

### At 300 K, pattern 1, forward

The least gap on the mesh is 1.7848 eV. VASP printed these diagonal components:

```
  frequency dependent IMAGINARY DIELECTRIC FUNCTION (independent particle, no local field effects) density-density
     E(ev)      X         Y         Z
    1.000000    0.000000    0.000000    0.000000
    1.100000    0.000000    0.000000    0.000000
    1.200000    0.000000    0.000000    0.000000
    1.300000    0.000000    0.000000    0.000000
    1.400000    0.000000    0.000000    0.000000
    1.500000    0.000003    0.000000    0.000007
    1.600000    0.000392    0.000050    0.000779
    1.700000    0.007736    0.001868    0.013037
    1.800000    0.023360    0.012415    0.038860
    1.900000    0.022441    0.027491    0.060730
    2.000000    0.066749    0.065020    0.139635
    2.100000    0.136654    0.142288    0.265190
    2.200000    0.201579    0.202932    0.292844
    2.300000    0.310154    0.261016    0.303679
    2.400000    0.405371    0.387033    0.323473
    2.500000    0.545811    0.526332    0.359035
    2.600000    0.726228    0.557773    0.465545
    2.700000    0.959355    0.748148    0.611949
    2.800000    1.117903    1.086911    0.861546
    2.900000    1.364169    1.376000    1.154452
    3.000000    1.728948    1.655480    1.558638
    3.100000    2.178303    1.987330    2.009981
    3.200000    2.427901    2.032553    2.322253
    3.300000    2.660872    2.229695    2.816224
    3.400000    2.747891    2.463828    3.054426
    3.500000    2.540004    2.213579    3.010647
    3.600000    2.445670    2.080050    3.037576
    3.700000    2.416573    2.062496    2.779044
    3.800000    2.329185    2.021509    2.814200
    3.900000    2.270238    2.148936    2.952141
    4.000000    2.222138    2.211725    2.872315
    4.100000    2.250461    2.247884    2.753252
    4.200000    2.444854    2.468304    2.765509
    4.300000    2.548128    2.650982    2.736482
    4.400000    2.531716    2.637933    2.541263
    4.500000    2.403185    2.539252    2.356689
    4.600000    2.300948    2.365628    2.276285
    4.700000    2.189304    2.203160    2.110256
    4.800000    2.036678    2.081377    1.938190
    4.900000    1.950498    1.996934    1.797762
    5.000000    1.983261    2.052322    1.687813
    5.100000    2.091209    2.176522    1.750802
    5.200000    2.201271    2.346418    1.918451
    5.300000    2.379383    2.538514    2.092895
    5.400000    2.610946    2.587593    2.202170
    5.500000    2.715276    2.667040    2.355039
    5.600000    2.688154    2.648156    2.372726
    5.700000    2.612467    2.558840    2.262608
    5.800000    2.468434    2.442417    2.198120
    5.900000    2.389353    2.407360    2.257843
    6.000000    2.406639    2.467374    2.329745
```

### At 300 K, pattern 1, reversed

The least gap on the mesh is 1.7411 eV. VASP printed these diagonal components:

```
  frequency dependent IMAGINARY DIELECTRIC FUNCTION (independent particle, no local field effects) density-density
     E(ev)      X         Y         Z
    1.000000    0.000000    0.000000    0.000000
    1.100000    0.000000    0.000000    0.000000
    1.200000    0.000000    0.000000    0.000000
    1.300000    0.000000    0.000000    0.000000
    1.400000    0.000000    0.000000    0.000000
    1.500000    0.000014    0.000027    0.000081
    1.600000    0.000825    0.001530    0.004305
    1.700000    0.011451    0.016345    0.035390
    1.800000    0.065942    0.059999    0.082518
    1.900000    0.163750    0.135142    0.177768
    2.000000    0.286762    0.294652    0.347916
    2.100000    0.470933    0.484646    0.442532
    2.200000    0.618344    0.600425    0.526451
    2.300000    0.719919    0.713850    0.617551
    2.400000    0.851457    0.746257    0.754612
    2.500000    0.949032    0.754404    0.875733
    2.600000    1.010291    0.909775    0.981652
    2.700000    1.189984    1.112899    1.228194
    2.800000    1.588245    1.463971    1.587560
    2.900000    1.880516    1.909734    2.058737
    3.000000    2.081247    2.256688    2.542553
    3.100000    2.211688    2.364240    2.715443
    3.200000    2.163133    2.303751    2.823106
    3.300000    2.104158    2.235206    2.868461
    3.400000    2.012042    2.142628    2.694524
    3.500000    1.858055    2.041361    2.565377
    3.600000    1.766795    1.979114    2.547520
    3.700000    1.915167    2.010100    2.698152
    3.800000    2.159725    2.196847    2.995835
    3.900000    2.361153    2.299715    3.047565
    4.000000    2.406983    2.334746    2.936187
    4.100000    2.399157    2.443393    2.765021
    4.200000    2.399380    2.414250    2.566270
    4.300000    2.277165    2.252301    2.337604
    4.400000    2.219504    2.245590    2.142781
    4.500000    2.158941    2.208721    1.977471
    4.600000    2.102588    2.086743    1.856403
    4.700000    1.992095    1.918054    1.792780
    4.800000    1.916646    1.873411    1.661308
    4.900000    1.893373    1.983404    1.547240
    5.000000    1.874431    1.985072    1.495835
    5.100000    1.981711    2.028912    1.557490
    5.200000    2.181908    2.209800    1.697488
    5.300000    2.318450    2.327299    1.872685
    5.400000    2.497894    2.504008    2.026483
    5.500000    2.643213    2.642873    2.172749
    5.600000    2.592016    2.660734    2.172274
    5.700000    2.503731    2.634837    2.195485
    5.800000    2.512190    2.596186    2.267571
    5.900000    2.512752    2.528090    2.362684
    6.000000    2.498424    2.556356    2.360675
```

### At 300 K, pattern 2, forward

The least gap on the mesh is 1.9297 eV. VASP printed these diagonal components:

```
  frequency dependent IMAGINARY DIELECTRIC FUNCTION (independent particle, no local field effects) density-density
     E(ev)      X         Y         Z
    1.000000    0.000000    0.000000    0.000000
    1.100000    0.000000    0.000000    0.000000
    1.200000    0.000000    0.000000    0.000000
    1.300000    0.000000    0.000000    0.000000
    1.400000    0.000000    0.000000    0.000000
    1.500000    0.000000    0.000000    0.000000
    1.600000    0.000001    0.000000    0.000000
    1.700000    0.000192    0.000071    0.000023
    1.800000    0.007225    0.002784    0.001096
    1.900000    0.045254    0.020377    0.012280
    2.000000    0.122665    0.075815    0.051611
    2.100000    0.292800    0.247694    0.152994
    2.200000    0.392912    0.513434    0.368844
    2.300000    0.505545    0.626616    0.542765
    2.400000    0.621077    0.597855    0.615200
    2.500000    0.668144    0.573584    0.744708
    2.600000    0.759263    0.739133    0.838393
    2.700000    0.926715    0.858529    0.985237
    2.800000    1.191340    1.119813    1.291756
    2.900000    1.497695    1.626169    1.709377
    3.000000    2.046007    2.041313    2.089277
    3.100000    2.401292    2.147128    2.367009
    3.200000    2.428091    2.081687    2.729601
    3.300000    2.472801    2.049253    2.893802
    3.400000    2.630222    2.106840    2.759694
    3.500000    2.341710    1.890764    2.665681
    3.600000    1.972358    1.824199    2.576008
    3.700000    2.001797    1.889675    2.630530
    3.800000    2.148861    1.918847    2.865783
    3.900000    2.256394    2.094597    3.060377
    4.000000    2.388950    2.243331    2.938332
    4.100000    2.318503    2.266747    2.768771
    4.200000    2.305991    2.321410    2.591644
    4.300000    2.213004    2.509182    2.484413
    4.400000    2.221527    2.679533    2.425249
    4.500000    2.310517    2.667456    2.351964
    4.600000    2.248071    2.440893    2.056925
    4.700000    2.150056    2.207193    1.825900
    4.800000    2.019763    2.076192    1.755052
    4.900000    1.932134    2.049974    1.757270
    5.000000    1.915753    2.151515    1.705077
    5.100000    1.943583    2.175317    1.697670
    5.200000    2.113476    2.212266    1.774585
    5.300000    2.357859    2.345273    1.911956
    5.400000    2.563821    2.442677    2.024224
    5.500000    2.648631    2.566268    2.169751
    5.600000    2.609091    2.649189    2.260348
    5.700000    2.560663    2.581905    2.296771
    5.800000    2.543483    2.494298    2.315576
    5.900000    2.588009    2.467022    2.311761
    6.000000    2.554807    2.444578    2.257456
```

### At 300 K, pattern 2, reversed

The least gap on the mesh is 1.5562 eV. VASP printed these diagonal components:

```
  frequency dependent IMAGINARY DIELECTRIC FUNCTION (independent particle, no local field effects) density-density
     E(ev)      X         Y         Z
    1.000000    0.000000    0.000000    0.000000
    1.100000    0.000000    0.000000    0.000000
    1.200000    0.000000    0.000000    0.000000
    1.300000    0.000009    0.000001    0.000001
    1.400000    0.000629    0.000145    0.000114
    1.500000    0.006096    0.002746    0.002719
    1.600000    0.014235    0.010327    0.024040
    1.700000    0.028674    0.015681    0.082876
    1.800000    0.051401    0.034834    0.151203
    1.900000    0.066934    0.077317    0.228243
    2.000000    0.073498    0.122899    0.286682
    2.100000    0.130567    0.174318    0.280677
    2.200000    0.200718    0.239000    0.257353
    2.300000    0.356504    0.366814    0.266774
    2.400000    0.503327    0.442146    0.334665
    2.500000    0.589582    0.556527    0.434895
    2.600000    0.818487    0.783042    0.609732
    2.700000    1.097937    1.004160    0.925819
    2.800000    1.350208    1.201220    1.162148
    2.900000    1.650806    1.577099    1.426618
    3.000000    1.957676    2.057486    1.831290
    3.100000    2.239538    2.292967    2.477170
    3.200000    2.578288    2.460544    3.028254
    3.300000    2.660187    2.611460    3.189148
    3.400000    2.367895    2.551821    3.005230
    3.500000    2.110733    2.423850    2.873981
    3.600000    1.967550    2.278547    2.767652
    3.700000    1.990488    2.096035    2.822613
    3.800000    2.075337    2.175791    2.901891
    3.900000    2.224204    2.320726    2.913781
    4.000000    2.374395    2.403273    2.924960
    4.100000    2.414378    2.477038    2.852425
    4.200000    2.519843    2.451919    2.782644
    4.300000    2.498857    2.391158    2.783959
    4.400000    2.436633    2.372032    2.603847
    4.500000    2.404854    2.365238    2.387013
    4.600000    2.266281    2.127533    2.129612
    4.700000    2.097494    2.013656    1.863943
    4.800000    1.969880    1.942882    1.669711
    4.900000    1.928599    1.887785    1.607766
    5.000000    1.993320    1.964886    1.590565
    5.100000    2.166275    2.109194    1.637505
    5.200000    2.305986    2.311158    1.773372
    5.300000    2.400703    2.439319    1.971600
    5.400000    2.433661    2.558589    2.158651
    5.500000    2.508343    2.540797    2.210263
    5.600000    2.543096    2.495734    2.153642
    5.700000    2.453025    2.470260    2.060982
    5.800000    2.389612    2.468158    2.077614
    5.900000    2.418655    2.506110    2.233520
    6.000000    2.469325    2.540212    2.376632
```

### The onset and the weight

VASP's data file has the same curves more finely. Averaged over the three directions, over steps of 0.02 eV, and over each pair of arrangements, they are:

```
E (eV), at rest, pattern 1, pattern 2
1.38 0.0000 0.0000 0.0001
1.40 0.0000 0.0000 0.0002
1.42 0.0000 0.0000 0.0003
1.44 0.0000 0.0000 0.0005
1.46 0.0000 0.0000 0.0008
1.48 0.0000 0.0000 0.0013
1.50 0.0000 0.0000 0.0019
1.52 0.0000 0.0000 0.0027
1.54 0.0000 0.0001 0.0037
1.56 0.0000 0.0003 0.0049
1.58 0.0000 0.0007 0.0064
1.60 0.0000 0.0013 0.0081
1.62 0.0000 0.0024 0.0102
1.64 0.0000 0.0042 0.0127
1.66 0.0000 0.0066 0.0154
1.68 0.0000 0.0100 0.0182
1.70 0.0000 0.0144 0.0213
1.72 0.0000 0.0196 0.0244
1.74 0.0000 0.0256 0.0279
1.76 0.0000 0.0323 0.0318
1.78 0.0000 0.0395 0.0363
1.80 0.0000 0.0472 0.0415
1.82 0.0000 0.0554 0.0473
1.84 0.0001 0.0642 0.0537
1.86 0.0003 0.0740 0.0605
1.88 0.0007 0.0851 0.0676
1.90 0.0016 0.0980 0.0751
1.92 0.0033 0.1133 0.0829
1.94 0.0065 0.1313 0.0913
1.96 0.0119 0.1520 0.1004
1.98 0.0203 0.1752 0.1106
2.00 0.0324 0.2002 0.1223
2.02 0.0488 0.2261 0.1360
2.04 0.0694 0.2521 0.1521
2.06 0.0934 0.2773 0.1705
2.08 0.1191 0.3013 0.1911
2.10 0.1444 0.3236 0.2132
2.12 0.1670 0.3439 0.2361
2.14 0.1850 0.3621 0.2593
2.16 0.1976 0.3783 0.2824
2.18 0.2060 0.3931 0.3055
2.20 0.2136 0.4071 0.3287
2.22 0.2258 0.4212 0.3523
2.24 0.2482 0.4361 0.3761
2.26 0.2850 0.4523 0.3997
2.28 0.3373 0.4696 0.4226
2.30 0.4015 0.4877 0.4440
2.32 0.4703 0.5062 0.4635
2.34 0.5342 0.5246 0.4805
2.36 0.5850 0.5427 0.4951
2.38 0.6178 0.5605 0.5077
2.40 0.6322 0.5780 0.5190
2.42 0.6316 0.5956 0.5302
2.44 0.6211 0.6134 0.5424
2.46 0.6054 0.6315 0.5567
2.48 0.5886 0.6498 0.5739
2.50 0.5737 0.6684 0.5948
2.52 0.5640 0.6873 0.6199
2.54 0.5630 0.7068 0.6491
2.56 0.5734 0.7274 0.6823
2.58 0.5958 0.7500 0.7189
2.60 0.6275 0.7755 0.7581
2.62 0.6631 0.8048 0.7991
2.64 0.6963 0.8391 0.8408
2.66 0.7218 0.8788 0.8827
2.68 0.7374 0.9243 0.9245
2.70 0.7444 0.9754 0.9665
2.72 0.7459 1.0314 1.0098
2.74 0.7461 1.0913 1.0557
2.76 0.7485 1.1541 1.1056
2.78 0.7560 1.2186 1.1602
2.80 0.7702 1.2844 1.2197
2.82 0.7924 1.3510 1.2838
2.84 0.8232 1.4183 1.3520
2.86 0.8635 1.4863 1.4243
2.88 0.9147 1.5549 1.5007
2.90 0.9794 1.6240 1.5816
2.92 1.0609 1.6933 1.6663
2.94 1.1626 1.7628 1.7535
2.96 1.2870 1.8324 1.8406
2.98 1.4341 1.9018 1.9247
3.00 1.6009 1.9705 2.0034
3.02 1.7814 2.0372 2.0756
3.04 1.9675 2.1000 2.1418
3.06 2.1508 2.1566 2.2036
3.08 2.3240 2.2050 2.2629
3.10 2.4817 2.2439 2.3207
3.12 2.6209 2.2736 2.3765
3.14 2.7399 2.2956 2.4288
3.16 2.8378 2.3127 2.4758
3.18 2.9143 2.3284 2.5165
3.20 2.9697 2.3457 2.5507
3.22 3.0060 2.3670 2.5792
3.24 3.0270 2.3930 2.6029
3.26 3.0383 2.4230 2.6223
3.28 3.0467 2.4549 2.6369
3.30 3.0582 2.4855 2.6456
3.32 3.0761 2.5112 2.6469
3.34 3.0986 2.5289 2.6397
3.36 3.1184 2.5365 2.6238
3.38 3.1249 2.5329 2.6000
3.40 3.1078 2.5186 2.5700
3.42 3.0611 2.4952 2.5359
3.44 2.9851 2.4654 2.4993
3.46 2.8841 2.4326 2.4615
3.48 2.7641 2.4004 2.4230
3.50 2.6294 2.3719 2.3845
3.52 2.4826 2.3491 2.3466
3.54 2.3272 2.3325 2.3107
3.56 2.1702 2.3215 2.2783
3.58 2.0228 2.3144 2.2514
3.60 1.8994 2.3095 2.2315
3.62 1.8127 2.3059 2.2195
3.64 1.7700 2.3035 2.2152
3.66 1.7695 2.3030 2.2178
3.68 1.8011 2.3061 2.2261
3.70 1.8493 2.3139 2.2387
3.72 1.8980 2.3273 2.2550
3.74 1.9353 2.3459 2.2744
3.76 1.9564 2.3686 2.2966
3.78 1.9635 2.3937 2.3213
3.80 1.9647 2.4195 2.3478
3.82 1.9702 2.4442 2.3753
3.84 1.9902 2.4667 2.4028
3.86 2.0328 2.4862 2.4295
3.88 2.1020 2.5018 2.4548
3.90 2.1976 2.5130 2.4782
3.92 2.3144 2.5190 2.4993
3.94 2.4435 2.5197 2.5174
3.96 2.5730 2.5155 2.5316
3.98 2.6902 2.5074 2.5410
4.00 2.7840 2.4973 2.5452
4.02 2.8470 2.4872 2.5446
4.04 2.8767 2.4791 2.5400
4.06 2.8766 2.4743 2.5328
4.08 2.8552 2.4735 2.5245
4.10 2.8242 2.4767 2.5164
4.12 2.7964 2.4832 2.5092
4.14 2.7824 2.4915 2.5035
4.16 2.7881 2.4999 2.4995
4.18 2.8133 2.5064 2.4970
4.20 2.8523 2.5095 2.4956
4.22 2.8952 2.5084 2.4945
4.24 2.9308 2.5028 2.4930
4.26 2.9490 2.4934 2.4902
4.28 2.9427 2.4811 2.4859
4.30 2.9094 2.4671 2.4801
4.32 2.8507 2.4520 2.4734
4.34 2.7719 2.4366 2.4668
4.36 2.6806 2.4207 2.4615
4.38 2.5852 2.4041 2.4581
4.40 2.4935 2.3864 2.4565
4.42 2.4117 2.3670 2.4556
4.44 2.3431 2.3459 2.4535
4.46 2.2882 2.3230 2.4474
4.48 2.2443 2.2988 2.4348
4.50 2.2074 2.2741 2.4140
4.52 2.1735 2.2499 2.3844
4.54 2.1403 2.2269 2.3471
4.56 2.1080 2.2054 2.3040
4.58 2.0789 2.1850 2.2580
4.60 2.0560 2.1647 2.2117
4.62 2.0414 2.1431 2.1673
4.64 2.0348 2.1193 2.1264
4.66 2.0334 2.0928 2.0895
4.68 2.0325 2.0640 2.0564
4.70 2.0270 2.0343 2.0265
4.72 2.0131 2.0052 1.9990
4.74 1.9889 1.9782 1.9732
4.76 1.9549 1.9546 1.9488
4.78 1.9131 1.9346 1.9261
4.80 1.8661 1.9181 1.9058
4.82 1.8157 1.9042 1.8886
4.84 1.7635 1.8921 1.8754
4.86 1.7109 1.8811 1.8664
4.88 1.6603 1.8709 1.8617
4.90 1.6151 1.8616 1.8608
4.92 1.5793 1.8536 1.8629
4.94 1.5558 1.8475 1.8672
4.96 1.5448 1.8438 1.8729
4.98 1.5437 1.8434 1.8794
5.00 1.5482 1.8467 1.8869
5.02 1.5537 1.8545 1.8958
5.04 1.5574 1.8669 1.9065
5.06 1.5584 1.8841 1.9199
5.08 1.5574 1.9057 1.9361
5.10 1.5561 1.9313 1.9551
5.12 1.5566 1.9600 1.9766
5.14 1.5607 1.9911 2.0004
5.16 1.5708 2.0240 2.0259
5.18 1.5885 2.0580 2.0531
5.20 1.6151 2.0926 2.0819
5.22 1.6508 2.1271 2.1121
5.24 1.6948 2.1610 2.1433
5.26 1.7461 2.1937 2.1751
5.28 1.8041 2.2249 2.2068
5.30 1.8690 2.2548 2.2377
5.32 1.9423 2.2838 2.2671
5.34 2.0262 2.3127 2.2945
5.36 2.1225 2.3424 2.3196
5.38 2.2318 2.3731 2.3426
5.40 2.3531 2.4049 2.3635
5.42 2.4830 2.4367 2.3826
5.44 2.6161 2.4672 2.4000
5.46 2.7452 2.4944 2.4157
5.48 2.8616 2.5165 2.4293
5.50 2.9569 2.5323 2.4405
5.52 3.0239 2.5411 2.4489
5.54 3.0583 2.5434 2.4542
5.56 3.0599 2.5401 2.4563
5.58 3.0323 2.5326 2.4554
5.60 2.9812 2.5223 2.4517
5.62 2.9129 2.5103 2.4453
5.64 2.8328 2.4978 2.4368
5.66 2.7454 2.4852 2.4265
5.68 2.6549 2.4730 2.4153
5.70 2.5662 2.4614 2.4040
5.72 2.4851 2.4504 2.3938
5.74 2.4169 2.4400 2.3857
5.76 2.3651 2.4304 2.3808
5.78 2.3299 2.4217 2.3794
5.80 2.3092 2.4143 2.3817
5.82 2.2988 2.4087 2.3871
5.84 2.2959 2.4054 2.3949
5.86 2.2996 2.4045 2.4038
5.88 2.3117 2.4061 2.4127
5.90 2.3356 2.4098 2.4208
5.92 2.3742 2.4149 2.4275
5.94 2.4276 2.4207 2.4327
5.96 2.4926 2.4267 2.4365
5.98 2.5626 2.4321 2.4389
6.00 2.6287 2.4365 2.4405
6.02 2.6820 2.4395 2.4414
6.04 2.7157 2.4411 2.4421
```

Each is summed from zero, a row standing for 0.01 eV on either side, and the table gives the photon energy by which the area reaches each value. Areas are used since the mesh leaves spikes in the curve itself.

| Area under ε₂ from zero (eV) | Reached at rest by (eV) | At 300 K, pattern 1 (eV) | At 300 K, pattern 2 (eV) | Shift (meV) |
| --- | --- | --- | --- | --- |
| 0.01 | 2.103 | 1.893 | 1.890 | −212 ± 2 |
| 0.03 | 2.208 | 2.023 | 2.065 | −164 ± 21 |
| 0.1 | 2.383 | 2.228 | 2.294 | −122 ± 33 |
| 0.3 | 2.700 | 2.573 | 2.634 | −97 ± 30 |
| 1 | 3.177 | 3.075 | 3.098 | −91 ± 11 |
| 3 | 3.991 | 3.911 | 3.923 | −74 ± 6 |

The area in each window, in eV, shows how the motion changes the absorption there.

| Window (eV) | At rest | At 300 K |
| --- | --- | --- |
| 1.5 to 2.0 | 0.0012 | 0.0227 ± 0.0024 |
| 2.0 to 2.5 | 0.1706 | 0.2047 ± 0.0187 |
| 2.5 to 3.0 | 0.4132 | 0.5881 ± 0.0077 |
| 3.0 to 3.5 | 1.3860 | 1.2065 ± 0.0262 |
| 3.5 to 4.0 | 1.0529 | 1.1865 ± 0.0120 |
| 4.0 to 4.5 | 1.3621 | 1.2335 ± 0.0104 |
| 4.5 to 5.0 | 0.9426 | 1.0084 ± 0.0058 |
| 5.0 to 5.5 | 0.9615 | 1.0836 ± 0.0035 |
| 5.5 to 6.0 | 1.2993 | 1.2199 ± 0.0097 |

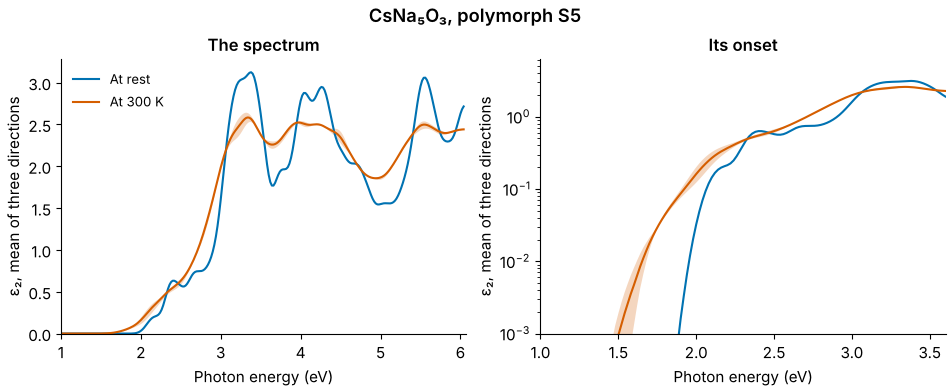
The imaginary part of the permittivity in a supercell of 126 atoms, at rest and displaced as at 300 K, on a linear and a logarithmic scale. The shading spans the two pairs of arrangements. Both curves have the same Gaussian smearing of 0.1 eV.

### Limits

The mesh's least gap at rest is 2.07 eV, against 2.01 eV at the wave vectors where the gap's shift is followed. A mesh this coarse can leave false peaks in either curve, and no finer one was tried.

The smallest areas can follow the smearing's tail and each arrangement's outermost levels, whose least gaps on the mesh are 1.78, 1.74, 1.93 and 1.56 eV. Those depend on the supercell's size, so these shifts aren't the gap's.

Electrons and holes don't interact, the gap is that of r²SCAN+rVV10, and spin–orbit coupling, thermal expansion and polar waves longer than the supercell are left out.

The bars are half the difference between two pairs of arrangements, and at least one in the last digit. They cover sampling alone, and two pairs can agree by chance.

The displacements are those of PET-MAD's harmonic phonons, and DFT's restoring work on them is 1.11 times the harmonic one.

### Wall time and hardware


## Ion migration in CsNa5O3, polymorph S5

Barriers to a vacancy's hops by the climbing-image nudged elastic band, and its diffusion by molecular dynamics, in a learned interatomic potential that is given the cell's charge. It asks whether any ion moves easily enough to conduct. Only single vacancies are followed. Interstitials, the cost of making a vacancy, its trapping by dopants, grain boundaries and electronic conduction are left out, and the nuclei are classical. Runs with vacancies were made only for Na, which needn't be the most mobile ion. One hop of Na was checked in DFT.

### The cell

The hops below are between the numbered atoms of the cell as the potential relaxed it.

Relaxed again in the learned potential, the cell has 18 atoms, with a = 3.914, b = 3.914 and c = 22.595 Å, α = 90.1°, β = 90.1° and γ = 60.0°. Its volume is 16.657 Å³ per atom, 1.0% more than in r²SCAN+rVV10. This is the smallest cell with its shortest edges, and all directions below refer to it.

(This table is printed above, under “Molecular dynamics of CsNa5O3, polymorph S5”.)

### Hops of an Na vacancy

Taking out one Na ion leaves a cell of charge -1, by the nominal charges, and that was given to the potential. The box was 4×4×1 cells, with 288 sites and a width of 13.6 Å. All energies are differences at one charge. In C2/m the cell's 10 Na sites are of 5 kinds, with 77 distinct hops of up to 6.5 Å. The shortest, and any others needed to join the sites, were calculated, 30 in all. A longer hop, or a way through another element's sites, can be easier, so the barriers below are upper bounds in that respect.

For each hop both ends were relaxed, and a band of seven images between them was relaxed with its highest image climbing to the saddle, until no nudged force was over 0.03 eV/Å. Each band follows, with the moving ion's fractional coordinates. Energies are measured from the lowest point of all the bands, which is the vacancy's lowest form and can lie between two sites. A band can settle on a ridge or fail to converge, so those that failed, and those within 0.25 eV of the highest crossing, were tried twice more from other starts. The lowest is kept.

Hop 1 takes the ion from the site of atom 12 in cell [0 1 0] to that of atom 9. At the highest image its neighbours are O at 2.19, O at 2.20, Na at 2.93, Na at 2.93, Na at 2.96, Na at 2.96 Å. The tries that converged had saddles at 0.293, 0.295 and 0.294 eV.

| Path (Å) | x | y | z | Energy (eV) |
| --- | --- | --- | --- | --- |
| 0.00 | 0.704 | 1.584 | 0.746 | 0.201 |
| 0.31 | 0.731 | 1.532 | 0.739 | 0.221 |
| 0.62 | 0.761 | 1.470 | 0.732 | 0.266 |
| 0.95 | 0.795 | 1.403 | 0.724 | 0.293 |
| 1.25 | 0.826 | 1.340 | 0.717 | 0.280 |
| 1.56 | 0.860 | 1.273 | 0.710 | 0.221 |
| 1.88 | 0.894 | 1.204 | 0.703 | 0.128 |
| 2.22 | 0.928 | 1.135 | 0.696 | 0.037 |
| 2.55 | 0.960 | 1.072 | 0.691 | 0.001 |

Hop 2 takes the ion from the site of atom 12 in cell [0 0 0] to that of atom 9. At the highest image its neighbours are O at 2.19, O at 2.20, Na at 2.95, Na at 2.96, Na at 2.98, Na at 3.00 Å. The tries that converged had saddles at 0.295, 0.295 and 0.295 eV.

| Path (Å) | x | y | z | Energy (eV) |
| --- | --- | --- | --- | --- |
| 0.00 | 0.703 | 0.704 | 0.746 | 0.202 |
| 0.36 | 0.733 | 0.731 | 0.739 | 0.223 |
| 0.73 | 0.765 | 0.771 | 0.730 | 0.275 |
| 1.10 | 0.801 | 0.812 | 0.721 | 0.295 |
| 1.41 | 0.832 | 0.846 | 0.714 | 0.263 |
| 1.71 | 0.866 | 0.877 | 0.707 | 0.194 |
| 2.02 | 0.904 | 0.905 | 0.701 | 0.101 |
| 2.34 | 0.941 | 0.932 | 0.695 | 0.023 |
| 2.65 | 0.961 | 0.962 | 0.691 | 0.001 |

Hop 3 takes the ion from the site of atom 14 in cell [0 0 0] to that of atom 11. At the highest image its neighbours are O at 2.16, O at 2.17, Na at 2.99, Na at 2.99, Na at 2.99, Na at 2.99 Å. The tries that converged had saddles at 0.327, 0.328 and 0.327 eV.

| Path (Å) | x | y | z | Energy (eV) |
| --- | --- | --- | --- | --- |
| 0.00 | 0.037 | 0.037 | 0.098 | 0.105 |
| 0.30 | 0.064 | 0.064 | 0.092 | 0.133 |
| 0.60 | 0.094 | 0.094 | 0.086 | 0.206 |
| 0.91 | 0.126 | 0.126 | 0.078 | 0.283 |
| 1.24 | 0.161 | 0.161 | 0.071 | 0.327 |
| 1.56 | 0.195 | 0.195 | 0.063 | 0.297 |
| 1.89 | 0.231 | 0.231 | 0.056 | 0.214 |
| 2.24 | 0.266 | 0.266 | 0.048 | 0.125 |
| 2.58 | 0.298 | 0.299 | 0.042 | 0.089 |

Hop 4 takes the ion from the site of atom 8 in cell [−1 0 0] to that of atom 7. At the highest image its neighbours are O at 2.16, O at 2.16, Na at 3.00, Na at 3.00, Na at 3.01, Na at 3.01 Å. The tries that converged had saddles at 0.327, 0.329 and 0.327 eV.

| Path (Å) | x | y | z | Energy (eV) |
| --- | --- | --- | --- | --- |
| 0.00 | 0.071 | 0.963 | 0.902 | 0.105 |
| 0.33 | 0.128 | 0.935 | 0.908 | 0.135 |
| 0.65 | 0.192 | 0.902 | 0.915 | 0.214 |
| 0.96 | 0.258 | 0.870 | 0.923 | 0.290 |
| 1.28 | 0.327 | 0.836 | 0.930 | 0.327 |
| 1.62 | 0.400 | 0.799 | 0.938 | 0.287 |
| 1.95 | 0.471 | 0.764 | 0.945 | 0.201 |
| 2.28 | 0.537 | 0.731 | 0.952 | 0.119 |
| 2.60 | 0.594 | 0.703 | 0.958 | 0.088 |

Hop 5 takes the ion from the site of atom 11 in cell [0 0 1] to that of atom 7. At the highest image its neighbours are O at 2.15, O at 2.16, Na at 3.00, Na at 3.00, Na at 3.01, Na at 3.01 Å. The tries that converged had saddles at 0.350, 0.348 and 0.348 eV.

| Path (Å) | x | y | z | Energy (eV) |
| --- | --- | --- | --- | --- |
| 0.00 | 0.369 | 0.368 | 1.028 | 0.105 |
| 0.32 | 0.396 | 0.396 | 1.022 | 0.134 |
| 0.66 | 0.430 | 0.430 | 1.015 | 0.217 |
| 1.00 | 0.466 | 0.466 | 1.007 | 0.306 |
| 1.34 | 0.503 | 0.503 | 1.000 | 0.348 |
| 1.65 | 0.538 | 0.538 | 0.992 | 0.299 |
| 1.96 | 0.571 | 0.571 | 0.985 | 0.218 |
| 2.28 | 0.603 | 0.603 | 0.978 | 0.137 |
| 2.61 | 0.631 | 0.631 | 0.972 | 0.104 |

Hop 6 takes the ion from the site of atom 16 in cell [−1 0 0] to that of atom 15. At the highest image its neighbours are O at 2.16, O at 2.16, Na at 2.99, Na at 2.99, Na at 3.00, Na at 3.00 Å. The tries that converged had saddles at 0.248, 0.249 and 0.250 eV.

| Path (Å) | x | y | z | Energy (eV) |
| --- | --- | --- | --- | --- |
| 0.00 | -0.262 | 0.634 | 0.182 | 0.001 |
| 0.29 | -0.215 | 0.610 | 0.187 | 0.020 |
| 0.57 | -0.158 | 0.581 | 0.192 | 0.084 |
| 0.83 | -0.101 | 0.553 | 0.197 | 0.160 |
| 1.09 | -0.044 | 0.524 | 0.203 | 0.220 |
| 1.35 | 0.013 | 0.496 | 0.209 | 0.248 |
| 1.77 | 0.104 | 0.451 | 0.218 | 0.211 |
| 2.20 | 0.189 | 0.408 | 0.228 | 0.115 |
| 2.63 | 0.261 | 0.372 | 0.237 | 0.065 |

Hop 7 takes the ion from the site of atom 12 in cell [0 0 0] to that of atom 10. At the highest image its neighbours are O at 2.16, O at 2.16, Na at 2.98, Na at 2.98, Na at 3.01, Na at 3.01 Å. The tries that converged had saddles at 0.251, 0.249 and 0.249 eV.

| Path (Å) | x | y | z | Energy (eV) |
| --- | --- | --- | --- | --- |
| 0.00 | 0.628 | 0.627 | 0.763 | 0.065 |
| 0.32 | 0.603 | 0.601 | 0.769 | 0.092 |
| 0.63 | 0.575 | 0.573 | 0.776 | 0.158 |
| 0.93 | 0.544 | 0.543 | 0.783 | 0.220 |
| 1.22 | 0.512 | 0.511 | 0.789 | 0.249 |
| 1.59 | 0.472 | 0.471 | 0.798 | 0.214 |
| 1.95 | 0.432 | 0.431 | 0.805 | 0.120 |
| 2.31 | 0.395 | 0.394 | 0.812 | 0.028 |
| 2.66 | 0.365 | 0.366 | 0.818 | 0.001 |

Hop 8 takes the ion from the site of atom 10 in cell [1 1 0] to that of atom 8. At the highest image its neighbours are O at 2.16, O at 2.16, Na at 3.00, Na at 3.00, Na at 3.01, Na at 3.01 Å. The tries that converged had saddles at 0.305, 0.303 and 0.306 eV.

| Path (Å) | x | y | z | Energy (eV) |
| --- | --- | --- | --- | --- |
| 0.00 | 1.297 | 1.296 | 0.832 | 0.088 |
| 0.45 | 1.256 | 1.256 | 0.841 | 0.146 |
| 0.89 | 1.210 | 1.210 | 0.850 | 0.259 |
| 1.31 | 1.164 | 1.165 | 0.860 | 0.303 |
| 1.57 | 1.136 | 1.136 | 0.866 | 0.274 |
| 1.83 | 1.108 | 1.108 | 0.872 | 0.213 |
| 2.10 | 1.081 | 1.081 | 0.878 | 0.141 |
| 2.38 | 1.054 | 1.054 | 0.884 | 0.082 |
| 2.66 | 1.034 | 1.032 | 0.888 | 0.065 |

Hop 9 takes the ion from the site of atom 16 in cell [−1 0 0] to that of atom 14. At the highest image its neighbours are O at 2.16, O at 2.16, Na at 2.98, Na at 2.98, Na at 3.00, Na at 3.00 Å. The tries that converged had saddles at 0.305, 0.302 and 0.302 eV.

| Path (Å) | x | y | z | Energy (eV) |
| --- | --- | --- | --- | --- |
| 0.00 | -0.296 | 0.597 | 0.168 | 0.089 |
| 0.30 | -0.270 | 0.547 | 0.163 | 0.112 |
| 0.61 | -0.240 | 0.486 | 0.156 | 0.183 |
| 0.93 | -0.207 | 0.420 | 0.149 | 0.262 |
| 1.24 | -0.173 | 0.351 | 0.142 | 0.302 |
| 1.59 | -0.134 | 0.274 | 0.134 | 0.273 |
| 1.95 | -0.096 | 0.198 | 0.126 | 0.185 |
| 2.31 | -0.061 | 0.127 | 0.118 | 0.095 |
| 2.67 | -0.033 | 0.070 | 0.112 | 0.065 |

Hop 10 takes the ion from the site of atom 11 in cell [0 1 1] to that of atom 7. At the highest image its neighbours are O at 2.16, O at 2.16, Na at 3.00, Na at 3.00, Na at 3.01, Na at 3.01 Å. The tries that converged had saddles at 0.349, 0.347 and 0.347 eV.

| Path (Å) | x | y | z | Energy (eV) |
| --- | --- | --- | --- | --- |
| 0.00 | 0.370 | 1.263 | 1.028 | 0.105 |
| 0.31 | 0.394 | 1.214 | 1.023 | 0.129 |
| 0.63 | 0.426 | 1.150 | 1.016 | 0.205 |
| 0.96 | 0.462 | 1.079 | 1.008 | 0.293 |
| 1.30 | 0.499 | 1.004 | 1.000 | 0.347 |
| 1.62 | 0.533 | 0.935 | 0.993 | 0.309 |
| 1.95 | 0.568 | 0.865 | 0.986 | 0.225 |
| 2.29 | 0.602 | 0.796 | 0.978 | 0.138 |
| 2.64 | 0.631 | 0.737 | 0.972 | 0.105 |

Hop 11 takes the ion from the site of atom 16 in cell [−1 −1 0] to that of atom 13. At the highest image its neighbours are O at 2.30, Na at 2.35, Na at 2.35, Na at 2.61, O at 2.67, O at 2.67 Å.

| Path (Å) | x | y | z | Energy (eV) |
| --- | --- | --- | --- | --- |
| 0.00 | -0.328 | -0.329 | 0.174 | 0.202 |
| 0.64 | -0.329 | -0.329 | 0.192 | 0.379 |
| 1.27 | -0.325 | -0.325 | 0.216 | 0.784 |
| 1.88 | -0.314 | -0.314 | 0.239 | 1.175 |
| 2.49 | -0.291 | -0.291 | 0.262 | 1.353 |
| 3.22 | -0.231 | -0.231 | 0.284 | 1.122 |
| 3.95 | -0.150 | -0.150 | 0.298 | 0.686 |
| 4.67 | -0.065 | -0.065 | 0.308 | 0.271 |
| 5.37 | 0.008 | 0.008 | 0.314 | 0.065 |

Hop 12 takes the ion from the site of atom 10 in cell [0 1 0] to that of atom 9. At the highest image its neighbours are O at 2.30, Na at 2.35, Na at 2.35, Na at 2.60, O at 2.66, O at 2.66 Å.

| Path (Å) | x | y | z | Energy (eV) |
| --- | --- | --- | --- | --- |
| 0.00 | 0.337 | 1.330 | 0.826 | 0.202 |
| 0.62 | 0.337 | 1.329 | 0.808 | 0.368 |
| 1.24 | 0.344 | 1.326 | 0.785 | 0.761 |
| 1.85 | 0.364 | 1.315 | 0.762 | 1.157 |
| 2.48 | 0.409 | 1.292 | 0.738 | 1.353 |
| 3.19 | 0.522 | 1.236 | 0.717 | 1.143 |
| 3.91 | 0.682 | 1.156 | 0.702 | 0.713 |
| 4.64 | 0.854 | 1.069 | 0.692 | 0.289 |
| 5.36 | 1.007 | 0.992 | 0.686 | 0.065 |

Hop 13 takes the ion from the site of atom 14 in cell [0 1 1] to that of atom 7. At the highest image its neighbours are O at 2.25, Na at 2.32, Na at 2.32, Na at 2.70, Na at 2.74, O at 2.77 Å.

| Path (Å) | x | y | z | Energy (eV) |
| --- | --- | --- | --- | --- |
| 0.00 | 0.007 | 0.997 | 1.106 | 0.105 |
| 0.64 | 0.011 | 0.995 | 1.086 | 0.305 |
| 1.29 | 0.025 | 0.988 | 1.062 | 0.743 |
| 1.95 | 0.060 | 0.970 | 1.037 | 1.186 |
| 2.62 | 0.134 | 0.933 | 1.013 | 1.411 |
| 3.25 | 0.254 | 0.873 | 0.996 | 1.189 |
| 3.90 | 0.398 | 0.800 | 0.983 | 0.747 |
| 4.55 | 0.548 | 0.725 | 0.973 | 0.298 |
| 5.22 | 0.675 | 0.662 | 0.965 | 0.089 |

Hop 14 takes the ion from the site of atom 16 in cell [−1 0 0] to that of atom 11. At the highest image its neighbours are O at 2.25, Na at 2.32, Na at 2.32, Na at 2.71, Na at 2.72, O at 2.78 Å.

| Path (Å) | x | y | z | Energy (eV) |
| --- | --- | --- | --- | --- |
| 0.00 | -0.341 | 0.674 | 0.175 | 0.106 |
| 0.66 | -0.216 | 0.610 | 0.167 | 0.306 |
| 1.33 | -0.064 | 0.534 | 0.157 | 0.755 |
| 1.99 | 0.084 | 0.460 | 0.144 | 1.188 |
| 2.64 | 0.205 | 0.400 | 0.126 | 1.382 |
| 3.30 | 0.276 | 0.364 | 0.103 | 1.151 |
| 3.95 | 0.310 | 0.346 | 0.078 | 0.702 |
| 4.59 | 0.324 | 0.339 | 0.053 | 0.263 |
| 5.24 | 0.328 | 0.337 | 0.034 | 0.065 |

Hop 15 takes the ion from the site of atom 10 in cell [0 0 0] to that of atom 7. At the highest image its neighbours are O at 2.25, Na at 2.32, Na at 2.32, Na at 2.70, Na at 2.73, O at 2.77 Å.

| Path (Å) | x | y | z | Energy (eV) |
| --- | --- | --- | --- | --- |
| 0.00 | 0.327 | 0.326 | 0.825 | 0.105 |
| 0.67 | 0.390 | 0.390 | 0.833 | 0.302 |
| 1.33 | 0.466 | 0.465 | 0.843 | 0.748 |
| 1.99 | 0.540 | 0.540 | 0.856 | 1.180 |
| 2.63 | 0.600 | 0.600 | 0.873 | 1.381 |
| 3.31 | 0.637 | 0.637 | 0.897 | 1.155 |
| 3.96 | 0.654 | 0.654 | 0.922 | 0.704 |
| 4.61 | 0.662 | 0.661 | 0.947 | 0.265 |
| 5.25 | 0.664 | 0.663 | 0.966 | 0.066 |

Hop 16 takes the ion from the site of atom 11 in cell [1 1 1] to that of atom 8. At the highest image its neighbours are O at 2.25, Na at 2.32, Na at 2.32, Na at 2.70, Na at 2.74, O at 2.77 Å.

| Path (Å) | x | y | z | Energy (eV) |
| --- | --- | --- | --- | --- |
| 0.00 | 1.339 | 1.338 | 1.035 | 0.088 |
| 0.63 | 1.279 | 1.279 | 1.028 | 0.276 |
| 1.28 | 1.205 | 1.206 | 1.018 | 0.712 |
| 1.93 | 1.131 | 1.131 | 1.005 | 1.171 |
| 2.61 | 1.066 | 1.067 | 0.987 | 1.410 |
| 3.24 | 1.030 | 1.031 | 0.964 | 1.199 |
| 3.89 | 1.012 | 1.013 | 0.939 | 0.770 |
| 4.56 | 1.005 | 1.005 | 0.914 | 0.319 |
| 5.23 | 1.001 | 1.003 | 0.894 | 0.105 |

Hop 17 takes the ion from the site of atom 12 in cell [0 1 0] to that of atom 8. At the highest image its neighbours are O at 2.25, Na at 2.32, Na at 2.32, Na at 2.72, Na at 2.72, O at 2.78 Å.

| Path (Å) | x | y | z | Energy (eV) |
| --- | --- | --- | --- | --- |
| 0.00 | 0.669 | 1.657 | 0.754 | 0.089 |
| 0.63 | 0.670 | 1.655 | 0.773 | 0.267 |
| 1.27 | 0.677 | 1.642 | 0.797 | 0.635 |
| 1.92 | 0.694 | 1.607 | 0.822 | 1.059 |
| 2.59 | 0.731 | 1.536 | 0.845 | 1.306 |
| 3.23 | 0.790 | 1.417 | 0.863 | 1.105 |
| 3.88 | 0.863 | 1.271 | 0.876 | 0.663 |
| 4.55 | 0.939 | 1.119 | 0.887 | 0.209 |
| 5.22 | 1.002 | 0.991 | 0.895 | 0.000 |

Hop 18 takes the ion from the site of atom 15 in cell [0 0 0] to that of atom 14. At the highest image its neighbours are O at 2.25, Na at 2.32, Na at 2.32, Na at 2.72, Na at 2.73, O at 2.77 Å.

| Path (Å) | x | y | z | Energy (eV) |
| --- | --- | --- | --- | --- |
| 0.00 | 0.333 | 0.332 | 0.246 | 0.088 |
| 0.63 | 0.330 | 0.331 | 0.227 | 0.262 |
| 1.27 | 0.323 | 0.324 | 0.204 | 0.629 |
| 1.92 | 0.306 | 0.306 | 0.179 | 1.053 |
| 2.59 | 0.270 | 0.270 | 0.155 | 1.305 |
| 3.23 | 0.210 | 0.211 | 0.137 | 1.109 |
| 3.89 | 0.137 | 0.138 | 0.124 | 0.667 |
| 4.56 | 0.061 | 0.061 | 0.113 | 0.210 |
| 5.23 | -0.003 | -0.003 | 0.105 | 0.001 |

Hop 19 takes the ion from the site of atom 9 in cell [−1 0 0] to that of atom 9. At the highest image its neighbours are O at 2.24, Na at 2.45, O at 2.55, O at 2.58, Na at 2.76, Na at 2.77 Å.

| Path (Å) | x | y | z | Energy (eV) |
| --- | --- | --- | --- | --- |
| 0.00 | -0.008 | 0.983 | 0.686 | 0.202 |
| 0.67 | 0.063 | 1.051 | 0.690 | 0.405 |
| 1.34 | 0.153 | 1.126 | 0.694 | 0.802 |
| 2.01 | 0.258 | 1.193 | 0.697 | 1.157 |
| 2.68 | 0.384 | 1.233 | 0.695 | 1.287 |
| 3.36 | 0.551 | 1.190 | 0.697 | 1.142 |
| 4.02 | 0.720 | 1.123 | 0.694 | 0.788 |
| 4.67 | 0.879 | 1.051 | 0.690 | 0.402 |
| 5.32 | 1.016 | 0.983 | 0.686 | 0.201 |

Hop 20 takes the ion from the site of atom 11 in cell [−1 0 0] to that of atom 11. At the highest image its neighbours are O at 2.26, Na at 2.31, Na at 2.32, Na at 2.72, Na at 2.73, O at 2.76 Å.

| Path (Å) | x | y | z | Energy (eV) |
| --- | --- | --- | --- | --- |
| 0.00 | -0.671 | 0.340 | 0.036 | 0.105 |
| 0.67 | -0.540 | 0.279 | 0.029 | 0.321 |
| 1.33 | -0.382 | 0.210 | 0.022 | 0.788 |
| 1.98 | -0.221 | 0.155 | 0.016 | 1.252 |
| 2.62 | -0.067 | 0.131 | 0.013 | 1.481 |
| 3.30 | 0.070 | 0.158 | 0.016 | 1.240 |
| 3.96 | 0.179 | 0.214 | 0.022 | 0.758 |
| 4.61 | 0.268 | 0.281 | 0.030 | 0.304 |
| 5.26 | 0.332 | 0.340 | 0.036 | 0.105 |

Hop 21 takes the ion from the site of atom 8 in cell [−1 0 0] to that of atom 8. At the highest image its neighbours are O at 2.26, Na at 2.31, Na at 2.32, Na at 2.70, Na at 2.73, O at 2.74 Å.

| Path (Å) | x | y | z | Energy (eV) |
| --- | --- | --- | --- | --- |
| 0.00 | -0.006 | 1.005 | 0.896 | 0.088 |
| 0.67 | 0.124 | 0.944 | 0.889 | 0.303 |
| 1.34 | 0.286 | 0.875 | 0.882 | 0.778 |
| 2.01 | 0.450 | 0.820 | 0.875 | 1.246 |
| 2.66 | 0.606 | 0.797 | 0.872 | 1.446 |
| 3.33 | 0.739 | 0.825 | 0.876 | 1.201 |
| 3.98 | 0.846 | 0.882 | 0.882 | 0.725 |
| 4.63 | 0.933 | 0.948 | 0.890 | 0.280 |
| 5.27 | 0.998 | 1.005 | 0.896 | 0.089 |

Hop 22 takes the ion from the site of atom 10 in cell [−1 0 0] to that of atom 10. At the highest image its neighbours are O at 2.25, Na at 2.32, Na at 2.33, Na at 2.73, Na at 2.73, O at 2.77 Å.

| Path (Å) | x | y | z | Energy (eV) |
| --- | --- | --- | --- | --- |
| 0.00 | -0.667 | 0.325 | 0.824 | 0.065 |
| 0.68 | -0.600 | 0.387 | 0.830 | 0.274 |
| 1.35 | -0.509 | 0.457 | 0.838 | 0.739 |
| 2.01 | -0.401 | 0.513 | 0.843 | 1.192 |
| 2.66 | -0.271 | 0.538 | 0.845 | 1.412 |
| 3.34 | -0.106 | 0.510 | 0.843 | 1.172 |
| 4.01 | 0.061 | 0.451 | 0.837 | 0.704 |
| 4.66 | 0.216 | 0.384 | 0.830 | 0.256 |
| 5.30 | 0.337 | 0.325 | 0.824 | 0.065 |

Hop 23 takes the ion from the site of atom 12 in cell [−1 0 0] to that of atom 12. At the highest image its neighbours are Na at 2.29, O at 2.35, Na at 2.42, O at 2.62, O at 2.64, Na at 2.66 Å.

| Path (Å) | x | y | z | Energy (eV) |
| --- | --- | --- | --- | --- |
| 0.00 | -0.341 | 0.673 | 0.756 | 0.000 |
| 0.67 | -0.212 | 0.612 | 0.748 | 0.193 |
| 1.34 | -0.053 | 0.541 | 0.739 | 0.620 |
| 2.02 | 0.110 | 0.482 | 0.730 | 1.016 |
| 2.71 | 0.263 | 0.459 | 0.724 | 1.188 |
| 3.39 | 0.395 | 0.480 | 0.730 | 1.030 |
| 4.08 | 0.500 | 0.538 | 0.739 | 0.636 |
| 4.77 | 0.592 | 0.611 | 0.748 | 0.197 |
| 5.45 | 0.660 | 0.674 | 0.756 | 0.001 |

Hop 24 takes the ion from the site of atom 7 in cell [−1 1 0] to that of atom 7. At the highest image its neighbours are O at 2.26, Na at 2.31, Na at 2.32, Na at 2.71, Na at 2.73, O at 2.75 Å.

| Path (Å) | x | y | z | Energy (eV) |
| --- | --- | --- | --- | --- |
| 0.00 | -0.332 | 1.673 | 0.964 | 0.105 |
| 0.67 | -0.264 | 1.542 | 0.971 | 0.320 |
| 1.34 | -0.171 | 1.380 | 0.978 | 0.799 |
| 2.00 | -0.062 | 1.216 | 0.984 | 1.270 |
| 2.64 | 0.070 | 1.062 | 0.987 | 1.482 |
| 3.32 | 0.233 | 0.927 | 0.984 | 1.224 |
| 3.98 | 0.397 | 0.820 | 0.977 | 0.742 |
| 4.62 | 0.550 | 0.733 | 0.970 | 0.295 |
| 5.27 | 0.672 | 0.668 | 0.964 | 0.105 |

Hop 25 takes the ion from the site of atom 8 in cell [−1 1 0] to that of atom 8. At the highest image its neighbours are O at 2.26, Na at 2.31, Na at 2.32, Na at 2.71, Na at 2.73, O at 2.75 Å.

| Path (Å) | x | y | z | Energy (eV) |
| --- | --- | --- | --- | --- |
| 0.00 | -0.006 | 1.998 | 0.896 | 0.088 |
| 0.68 | 0.125 | 1.928 | 0.889 | 0.305 |
| 1.36 | 0.287 | 1.835 | 0.882 | 0.781 |
| 2.01 | 0.451 | 1.726 | 0.875 | 1.245 |
| 2.66 | 0.606 | 1.594 | 0.872 | 1.447 |
| 3.34 | 0.740 | 1.432 | 0.876 | 1.203 |
| 3.99 | 0.847 | 1.268 | 0.882 | 0.727 |
| 4.64 | 0.934 | 1.116 | 0.890 | 0.284 |
| 5.28 | 0.997 | 0.994 | 0.896 | 0.088 |

Hop 26 takes the ion from the site of atom 9 in cell [−1 1 0] to that of atom 9. At the highest image its neighbours are O at 2.24, Na at 2.45, O at 2.55, O at 2.58, Na at 2.75, Na at 2.77 Å.

| Path (Å) | x | y | z | Energy (eV) |
| --- | --- | --- | --- | --- |
| 0.00 | -0.008 | 2.017 | 0.686 | 0.201 |
| 0.65 | 0.060 | 1.882 | 0.689 | 0.395 |
| 1.31 | 0.147 | 1.723 | 0.694 | 0.782 |
| 1.97 | 0.251 | 1.553 | 0.697 | 1.138 |
| 2.65 | 0.374 | 1.385 | 0.695 | 1.287 |
| 3.32 | 0.539 | 1.260 | 0.697 | 1.161 |
| 3.99 | 0.711 | 1.154 | 0.695 | 0.810 |
| 4.66 | 0.875 | 1.064 | 0.690 | 0.413 |
| 5.33 | 1.016 | 0.993 | 0.686 | 0.201 |

Hop 27 takes the ion from the site of atom 10 in cell [−1 1 0] to that of atom 10. At the highest image its neighbours are O at 2.25, Na at 2.32, Na at 2.33, Na at 2.72, Na at 2.74, O at 2.76 Å.

| Path (Å) | x | y | z | Energy (eV) |
| --- | --- | --- | --- | --- |
| 0.00 | -0.667 | 1.337 | 0.824 | 0.065 |
| 0.68 | -0.598 | 1.206 | 0.831 | 0.280 |
| 1.35 | -0.506 | 1.045 | 0.838 | 0.750 |
| 2.01 | -0.398 | 0.881 | 0.843 | 1.203 |
| 2.66 | -0.267 | 0.726 | 0.845 | 1.413 |
| 3.34 | -0.103 | 0.590 | 0.843 | 1.164 |
| 4.00 | 0.063 | 0.483 | 0.837 | 0.697 |
| 4.65 | 0.216 | 0.397 | 0.830 | 0.255 |
| 5.29 | 0.337 | 0.333 | 0.824 | 0.065 |

Hop 28 takes the ion from the site of atom 12 in cell [−1 1 0] to that of atom 12. At the highest image its neighbours are Na at 2.29, O at 2.35, Na at 2.42, O at 2.60, O at 2.65, Na at 2.66 Å.

| Path (Å) | x | y | z | Energy (eV) |
| --- | --- | --- | --- | --- |
| 0.00 | -0.341 | 1.661 | 0.756 | 0.000 |
| 0.66 | -0.216 | 1.595 | 0.748 | 0.184 |
| 1.33 | -0.059 | 1.507 | 0.740 | 0.602 |
| 2.01 | 0.105 | 1.402 | 0.731 | 1.005 |
| 2.71 | 0.261 | 1.272 | 0.724 | 1.188 |
| 3.39 | 0.393 | 1.120 | 0.730 | 1.038 |
| 4.07 | 0.499 | 0.958 | 0.739 | 0.651 |
| 4.75 | 0.590 | 0.795 | 0.748 | 0.215 |
| 5.45 | 0.661 | 0.659 | 0.756 | 0.001 |

Hop 29 takes the ion from the site of atom 14 in cell [1 1 1] to that of atom 8. At the highest image its neighbours are Na at 2.52, Na at 2.52, Na at 2.52, Na at 2.52, Na at 2.52, Na at 2.52 Å.

| Path (Å) | x | y | z | Energy (eV) |
| --- | --- | --- | --- | --- |
| 0.00 | 1.002 | 1.001 | 1.104 | 0.089 |
| 0.68 | 1.001 | 1.001 | 1.081 | 0.307 |
| 1.36 | 1.001 | 1.001 | 1.055 | 0.767 |
| 2.05 | 1.000 | 1.001 | 1.027 | 1.219 |
| 2.75 | 1.000 | 1.000 | 1.000 | 1.436 |
| 3.42 | 1.000 | 1.000 | 0.974 | 1.243 |
| 4.11 | 1.000 | 1.000 | 0.947 | 0.803 |
| 4.81 | 0.999 | 1.000 | 0.920 | 0.325 |
| 5.51 | 0.999 | 1.000 | 0.897 | 0.088 |

Hop 30 takes the ion from the site of atom 9 in cell [0 0 0] to that of atom 8. At the highest image its neighbours are O at 2.17, O at 2.37, Na at 2.38, O at 2.38, Na at 2.55, Na at 2.56 Å.

| Path (Å) | x | y | z | Energy (eV) |
| --- | --- | --- | --- | --- |
| 0.00 | 0.997 | 0.996 | 0.683 | 0.088 |
| 1.29 | 0.934 | 0.923 | 0.695 | 0.856 |
| 2.57 | 0.848 | 0.832 | 0.713 | 1.540 |
| 3.85 | 0.734 | 0.723 | 0.741 | 1.478 |
| 5.12 | 0.706 | 0.703 | 0.774 | 1.923 |
| 6.40 | 0.700 | 0.694 | 0.813 | 2.489 |
| 7.89 | 0.687 | 0.683 | 0.838 | 1.725 |
| 9.40 | 0.823 | 0.823 | 0.875 | 1.065 |
| 10.91 | 0.999 | 0.999 | 0.897 | 0.201 |

A hop's forward barrier is its saddle less its start, and its backward one the saddle less its end. The last column is the furthest that any other atom ends from where it began, which is large when the hop rearranges its surroundings.

| Hop | Length (Å) | Start (eV) | Saddle (eV) | End (eV) | Forward (eV) | Back (eV) | Steps | Others move (Å) |
| --- | --- | --- | --- | --- | --- | --- | --- | --- |
| 1 | 2.75 | 0.201 | 0.293 | 0.001 | 0.093 | 0.293 | 35 | 0.34 |
| 2 | 2.75 | 0.202 | 0.295 | 0.001 | 0.093 | 0.294 | 42 | 0.34 |
| 3 | 2.75 | 0.105 | 0.327 | 0.089 | 0.222 | 0.238 | 34 | 0.31 |
| 4 | 2.75 | 0.105 | 0.327 | 0.088 | 0.221 | 0.238 | 48 | 0.31 |
| 5 | 2.76 | 0.105 | 0.348 | 0.104 | 0.242 | 0.243 | 49 | 0.30 |
| 6 | 2.76 | 0.001 | 0.248 | 0.065 | 0.247 | 0.183 | 58 | 0.31 |
| 7 | 2.76 | 0.065 | 0.249 | 0.001 | 0.184 | 0.248 | 49 | 0.32 |
| 8 | 2.76 | 0.088 | 0.303 | 0.065 | 0.215 | 0.238 | 57 | 0.32 |
| 9 | 2.76 | 0.089 | 0.302 | 0.065 | 0.214 | 0.237 | 46 | 0.32 |
| 10 | 2.76 | 0.105 | 0.347 | 0.105 | 0.241 | 0.242 | 47 | 0.31 |
| 11 | 3.87 | 0.202 | 1.353 | 0.065 | 1.151 | 1.288 | 64 | 0.46 |
| 12 | 3.88 | 0.202 | 1.353 | 0.065 | 1.151 | 1.288 | 71 | 0.46 |
| 13 | 3.88 | 0.105 | 1.411 | 0.089 | 1.306 | 1.322 | 63 | 0.41 |
| 14 | 3.88 | 0.106 | 1.382 | 0.065 | 1.276 | 1.317 | 57 | 0.41 |
| 15 | 3.88 | 0.105 | 1.381 | 0.066 | 1.277 | 1.316 | 48 | 0.40 |
| 16 | 3.89 | 0.088 | 1.410 | 0.105 | 1.322 | 1.305 | 61 | 0.41 |
| 17 | 3.89 | 0.089 | 1.306 | 0.000 | 1.217 | 1.306 | 61 | 0.42 |
| 18 | 3.89 | 0.088 | 1.305 | 0.001 | 1.216 | 1.304 | 60 | 0.41 |
| 19 | 3.91 | 0.202 | 1.287 | 0.201 | 1.085 | 1.086 | 37 | 0.47 |
| 20 | 3.91 | 0.105 | 1.481 | 0.105 | 1.377 | 1.376 | 49 | 0.42 |
| 21 | 3.91 | 0.088 | 1.446 | 0.089 | 1.358 | 1.357 | 42 | 0.42 |
| 22 | 3.91 | 0.065 | 1.412 | 0.065 | 1.348 | 1.347 | 62 | 0.44 |
| 23 | 3.91 | 0.000 | 1.188 | 0.001 | 1.187 | 1.187 | 32 | 0.42 |
| 24 | 3.91 | 0.105 | 1.482 | 0.105 | 1.377 | 1.377 | 43 | 0.42 |
| 25 | 3.91 | 0.088 | 1.447 | 0.088 | 1.358 | 1.358 | 47 | 0.42 |
| 26 | 3.91 | 0.201 | 1.287 | 0.201 | 1.086 | 1.086 | 34 | 0.46 |
| 27 | 3.91 | 0.065 | 1.413 | 0.065 | 1.348 | 1.347 | 60 | 0.44 |
| 28 | 3.91 | 0.000 | 1.188 | 0.001 | 1.188 | 1.187 | 35 | 0.42 |
| 29 | 4.73 | 0.089 | 1.436 | 0.088 | 1.347 | 1.348 | 46 | 0.33 |
| 30 | 4.73 | 0.088 | 2.489 | 0.201 | 2.400 | 2.288 | 55 | 0.33 |

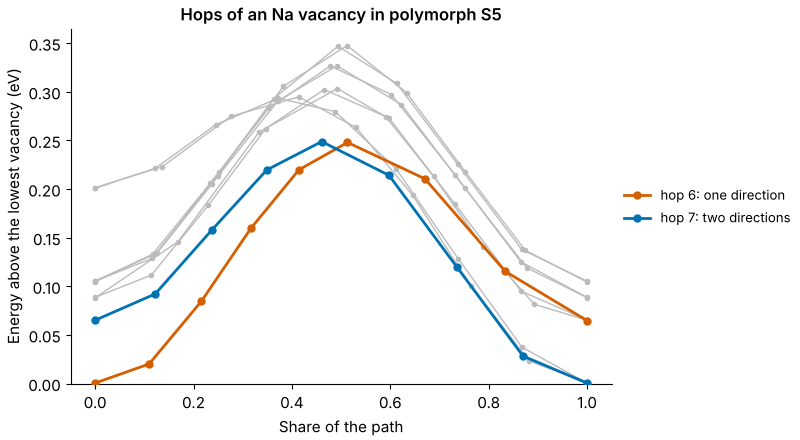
The energy along the ten lowest hops of an Na vacancy in polymorph S5, with a point for each image of the band. The coloured ones are those that first open a way across the crystal.

The ends also give a vacancy's energy on each kind of site. Where the lowest and highest differ, the vacancy can relax in more than one way.

| Atoms | Lowest end (eV) | Highest end (eV) |
| --- | --- | --- |
| 12 and 15 | 0.000 | 0.001 |
| 10 and 16 | 0.065 | 0.066 |
| 8 and 14 | 0.088 | 0.089 |
| 7 and 11 | 0.104 | 0.106 |
| 9 and 13 | 0.201 | 0.202 |

An easy hop may only rattle a vacancy between two sites. So the hops and their copies under the symmetry were added in order of their saddles, until they joined a site to its own image in another cell. That saddle, measured from the lowest vacancy, is the barrier to crossing the crystal.

| Crosses | Barrier (eV) | Set by hop |
| --- | --- | --- |
| along [1 −1 0] | 0.248 | 6 |
| within the (0 0 1) planes | 0.249 | 7 |

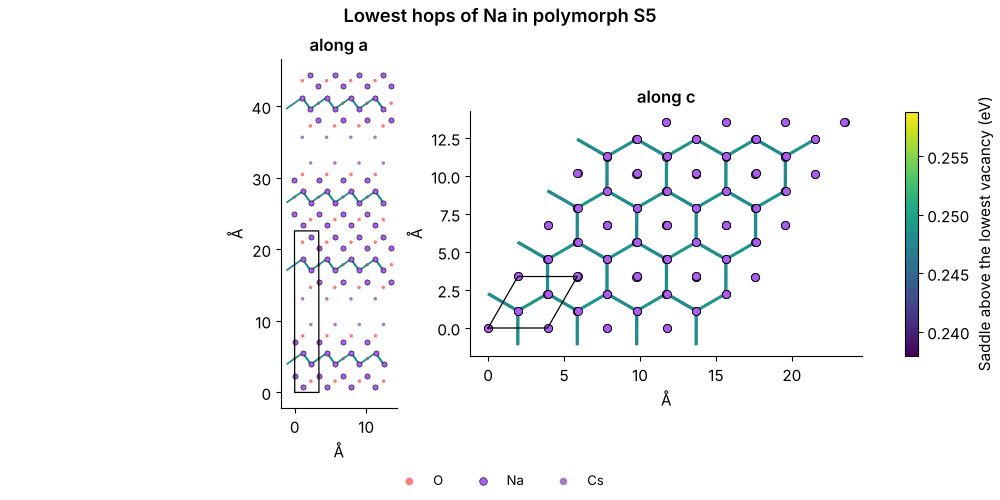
The Na sites of polymorph S5 (outlined) and the hops between them whose saddles lie at most 0.25 eV above the lowest vacancy, drawn as straight lines and coloured by that height. They cross the crystal within the (0 0 1) planes. The black outline is the smallest cell (a, b, c = 3.91, 3.91, 22.59 Å; α, β, γ = 90°, 90°, 60°), whose axes needn't be the conventional cell's. Hops that overlap in projection may lie at different depths.

A vacancy's strain and charge reach its images, so the limiting hops were found again in 6×6×1 cells (648 sites, 20.3 Å wide). The largest of the changes in a hop's forward barrier, its backward barrier and its saddle's height above the band's lowest point is taken as the error, or 0.01 eV if it's less.

| Hop | The band's energies in the larger box (eV) | Forward and back there (eV) | In the first box (eV) |
| --- | --- | --- | --- |
| 6 | 0.000, 0.016, 0.076, 0.149, 0.210, 0.240, 0.190, 0.088, 0.036 | 0.240, 0.204 | 0.247, 0.183 |
| 7 | 0.000, 0.028, 0.103, 0.174, 0.204, 0.155, 0.065, -0.014, -0.035 | 0.204, 0.239 | 0.184, 0.248 |

An Na vacancy crosses the crystal along [1 −1 0] over 0.25 ± 0.02 eV and within the (0 0 1) planes over 0.25 ± 0.02 eV. The error is the change in the limiting hop's own barrier in a larger box,
  though a way in more directions may need an earlier row's hop too, and share its error. It leaves out any change in that hop's height above the lowest vacancy, and the potential's own error. No chain of the hops tried crosses it in the third direction.

With no vacancies put in, the molecular dynamics of the perfect crystal resolved a D for Na at 1225 K. At 1225 K it was 1.1 × 10⁻⁵ cm²/s, with 133 of 160 atoms beyond 2 Å and 31 beyond 6 Å. Of the other atoms 5% went beyond 2 Å.

### A check in DFT

Hop 6, which sets a crossing, was found again in 2×2×1 cells (71 atoms, 6.8 Å wide). VASP then gave the energies of its lower end and its saddle in r²SCAN+rVV10, at 600 eV on a 3×3×1 mesh, with the same charge and without relaxing again. The forces that DFT finds there show how far the geometries are from its own.

| Point | Energy (eV) | Gap (eV) | Largest force (eV/Å) | Root mean square (eV/Å) | On the ion (eV/Å) |
| --- | --- | --- | --- | --- | --- |
| Lower end | -570.0878 | 1.33 | 0.177 | 0.063 | 0.016 |
| Saddle | -569.7900 | 1.37 | 0.162 | 0.059 | 0.034 |

In the potential, that box's band has energies of 0.000, 0.014, 0.107, 0.219, 0.258, 0.217, 0.137, 0.069, 0.051 eV, so its barrier is 0.258 − (0.000) = 0.258 eV. DFT's is -569.7900 − (-570.0878) = 0.298 eV.

For one limiting hop in a box of 71 atoms, r²SCAN+rVV10 gives 0.30 eV at the potential's geometries, where the potential gives 0.26. This is the hop's own barrier, from its lower end, which in the first box was 0.25 eV.

### Hops of an O vacancy

Taking out one O ion leaves a cell of charge +2, by the nominal charges, and that was given to the potential. The box was 4×4×1 cells, with 288 sites and a width of 13.6 Å. All energies are differences at one charge. In C2/m the cell's 6 O sites are of 3 kinds, with 18 distinct hops of up to 6.5 Å. All were calculated. A longer hop, or a way through another element's sites, can be easier, so the barriers below are upper bounds in that respect.

For each hop both ends were relaxed, and a band of seven images between them was relaxed with its highest image climbing to the saddle, until no nudged force was over 0.03 eV/Å. Each band follows, with the moving ion's fractional coordinates. Energies are measured from the lowest point of all the bands, which is the vacancy's lowest form and can lie between two sites. A band can settle on a ridge or fail to converge, so those that failed, and those within 0.25 eV of the highest crossing, were tried twice more from other starts. The lowest is kept.

Hop 1 takes the ion from the site of atom 3 in cell [0 1 −1] to that of atom 2. At the highest image its neighbours are Na at 2.12, Na at 2.12, Na at 2.46, Na at 2.46, Na at 2.47, Na at 2.47 Å.

| Path (Å) | x | y | z | Energy (eV) |
| --- | --- | --- | --- | --- |
| 0.00 | 0.334 | 1.329 | -0.069 | 0.531 |
| 0.74 | 0.369 | 1.285 | -0.060 | 0.661 |
| 1.49 | 0.470 | 1.196 | -0.042 | 1.350 |
| 2.24 | 0.605 | 1.102 | -0.022 | 2.084 |
| 2.99 | 0.737 | 1.001 | 0.000 | 2.222 |
| 3.77 | 0.706 | 0.896 | 0.022 | 2.075 |
| 4.53 | 0.667 | 0.800 | 0.043 | 1.314 |
| 5.28 | 0.656 | 0.712 | 0.061 | 0.643 |
| 6.02 | 0.665 | 0.672 | 0.069 | 0.533 |

Hop 2 takes the ion from the site of atom 3 in cell [0 1 0] to that of atom 1. At the highest image its neighbours are Na at 2.12, Na at 2.12, Na at 2.43, Na at 2.44, Na at 2.49, Na at 2.51 Å.

| Path (Å) | x | y | z | Energy (eV) |
| --- | --- | --- | --- | --- |
| 0.00 | 0.336 | 1.330 | 0.929 | 0.481 |
| 0.97 | 0.408 | 1.324 | 0.913 | 0.815 |
| 1.93 | 0.525 | 1.361 | 0.888 | 1.848 |
| 2.89 | 0.651 | 1.409 | 0.861 | 2.182 |
| 3.53 | 0.740 | 1.304 | 0.843 | 2.140 |
| 4.17 | 0.822 | 1.188 | 0.825 | 1.659 |
| 4.79 | 0.898 | 1.087 | 0.809 | 0.966 |
| 5.41 | 0.967 | 1.020 | 0.796 | 0.575 |
| 6.04 | 0.995 | 1.000 | 0.792 | 0.533 |

Hop 3 takes the ion from the site of atom 3 in cell [1 1 0] to that of atom 1. At the highest image its neighbours are Na at 2.12, Na at 2.12, Na at 2.46, Na at 2.47, Na at 2.48, Na at 2.48 Å.

| Path (Å) | x | y | z | Energy (eV) |
| --- | --- | --- | --- | --- |
| 0.00 | 1.332 | 1.330 | 0.929 | 0.481 |
| 0.75 | 1.322 | 1.294 | 0.919 | 0.637 |
| 1.48 | 1.335 | 1.196 | 0.901 | 1.325 |
| 2.21 | 1.373 | 1.065 | 0.881 | 2.042 |
| 2.95 | 1.399 | 0.937 | 0.860 | 2.182 |
| 3.68 | 1.277 | 0.960 | 0.839 | 2.078 |
| 4.41 | 1.146 | 0.997 | 0.819 | 1.397 |
| 5.14 | 1.043 | 1.011 | 0.801 | 0.684 |
| 5.89 | 1.000 | 0.999 | 0.792 | 0.531 |

Hop 4 takes the ion from the site of atom 3 in cell [0 0 −1] to that of atom 2. At the highest image its neighbours are Na at 2.11, Na at 2.11, Na at 2.42, Na at 2.42, Na at 2.51, Na at 2.52 Å.

| Path (Å) | x | y | z | Energy (eV) |
| --- | --- | --- | --- | --- |
| 0.00 | 0.335 | 0.334 | -0.069 | 0.532 |
| 1.01 | 0.343 | 0.399 | -0.054 | 0.832 |
| 2.04 | 0.307 | 0.563 | -0.027 | 1.918 |
| 3.08 | 0.270 | 0.743 | 0.003 | 2.218 |
| 3.68 | 0.379 | 0.714 | 0.020 | 2.123 |
| 4.29 | 0.493 | 0.678 | 0.036 | 1.596 |
| 4.91 | 0.591 | 0.654 | 0.052 | 0.925 |
| 5.52 | 0.650 | 0.659 | 0.065 | 0.567 |
| 6.13 | 0.665 | 0.665 | 0.069 | 0.533 |

Hop 5 takes the ion from the site of atom 5 in cell [0 0 0] to that of atom 1. At the highest image its neighbours are Na at 2.13, Na at 2.15, Na at 2.51, Na at 2.67, Na at 2.74, Cs at 2.78 Å.

| Path (Å) | x | y | z | Energy (eV) |
| --- | --- | --- | --- | --- |
| 0.00 | 0.668 | 0.666 | 0.651 | 0.481 |
| 0.71 | 0.713 | 0.681 | 0.661 | 0.588 |
| 1.41 | 0.808 | 0.678 | 0.674 | 1.025 |
| 2.10 | 0.925 | 0.653 | 0.691 | 1.559 |
| 2.77 | 1.041 | 0.618 | 0.710 | 1.756 |
| 3.60 | 1.052 | 0.724 | 0.734 | 1.600 |
| 4.41 | 1.015 | 0.859 | 0.757 | 0.961 |
| 5.21 | 0.997 | 0.963 | 0.778 | 0.213 |
| 6.00 | 0.996 | 0.997 | 0.789 | 0.001 |

Hop 6 takes the ion from the site of atom 5 in cell [0 1 0] to that of atom 1. At the highest image its neighbours are Na at 2.12, Na at 2.15, Na at 2.53, Na at 2.71, Na at 2.78, Cs at 2.78 Å.

| Path (Å) | x | y | z | Energy (eV) |
| --- | --- | --- | --- | --- |
| 0.00 | 0.668 | 1.656 | 0.652 | 0.481 |
| 0.67 | 0.713 | 1.598 | 0.660 | 0.586 |
| 1.35 | 0.804 | 1.511 | 0.673 | 0.999 |
| 2.04 | 0.916 | 1.419 | 0.689 | 1.528 |
| 2.73 | 1.032 | 1.335 | 0.709 | 1.763 |
| 3.55 | 1.050 | 1.219 | 0.733 | 1.615 |
| 4.36 | 1.014 | 1.124 | 0.757 | 0.985 |
| 5.15 | 0.997 | 1.038 | 0.778 | 0.230 |
| 5.94 | 0.997 | 1.000 | 0.789 | 0.001 |

Hop 7 takes the ion from the site of atom 1 in cell [−1 0 0] to that of atom 1. At the highest image its neighbours are Na at 2.12, Na at 2.13, Na at 2.46, Na at 2.47, Na at 2.54, Na at 2.58 Å.

| Path (Å) | x | y | z | Energy (eV) |
| --- | --- | --- | --- | --- |
| 0.00 | 0.001 | 0.998 | 0.790 | 0.481 |
| 0.73 | 0.091 | 0.979 | 0.790 | 0.691 |
| 1.47 | 0.240 | 0.940 | 0.796 | 1.368 |
| 2.20 | 0.408 | 0.884 | 0.807 | 2.061 |
| 2.93 | 0.583 | 0.838 | 0.817 | 2.210 |
| 3.67 | 0.710 | 0.887 | 0.806 | 2.038 |
| 4.40 | 0.821 | 0.942 | 0.795 | 1.330 |
| 5.12 | 0.928 | 0.980 | 0.790 | 0.676 |
| 5.84 | 0.997 | 0.998 | 0.790 | 0.481 |

Hop 8 takes the ion from the site of atom 2 in cell [−1 0 0] to that of atom 2. At the highest image its neighbours are Na at 2.11, Na at 2.12, Na at 2.43, Na at 2.43, Na at 2.50, Na at 2.50 Å.

| Path (Å) | x | y | z | Energy (eV) |
| --- | --- | --- | --- | --- |
| 0.00 | -0.330 | 0.667 | 0.070 | 0.531 |
| 0.71 | -0.259 | 0.679 | 0.068 | 0.719 |
| 1.43 | -0.150 | 0.718 | 0.060 | 1.462 |
| 2.15 | -0.043 | 0.775 | 0.048 | 2.212 |
| 2.87 | 0.073 | 0.828 | 0.036 | 2.363 |
| 3.63 | 0.256 | 0.777 | 0.047 | 2.244 |
| 4.38 | 0.428 | 0.720 | 0.059 | 1.486 |
| 5.12 | 0.580 | 0.679 | 0.068 | 0.721 |
| 5.84 | 0.663 | 0.668 | 0.070 | 0.532 |

Hop 9 takes the ion from the site of atom 5 in cell [−1 0 0] to that of atom 5. At the highest image its neighbours are Na at 2.15, Cs at 2.44, Cs at 2.75, Cs at 2.78, O at 3.35, Na at 3.96 Å. The tries that converged had saddles at 1.011, 1.011 and 1.011 eV.

| Path (Å) | x | y | z | Energy (eV) |
| --- | --- | --- | --- | --- |
| 0.00 | -0.317 | 0.658 | 0.649 | 0.000 |
| 0.67 | -0.234 | 0.654 | 0.640 | 0.134 |
| 1.35 | -0.145 | 0.683 | 0.626 | 0.493 |
| 2.05 | -0.041 | 0.741 | 0.615 | 0.885 |
| 2.76 | 0.092 | 0.783 | 0.608 | 1.011 |
| 3.46 | 0.258 | 0.750 | 0.614 | 0.930 |
| 4.17 | 0.428 | 0.687 | 0.625 | 0.565 |
| 4.89 | 0.561 | 0.654 | 0.639 | 0.163 |
| 5.62 | 0.651 | 0.658 | 0.649 | 0.000 |

Hop 10 takes the ion from the site of atom 1 in cell [−1 1 0] to that of atom 1. At the highest image its neighbours are Na at 2.12, Na at 2.13, Na at 2.45, Na at 2.46, Na at 2.51, Na at 2.52 Å.

| Path (Å) | x | y | z | Energy (eV) |
| --- | --- | --- | --- | --- |
| 0.00 | 0.000 | 1.995 | 0.790 | 0.481 |
| 0.74 | 0.090 | 1.925 | 0.790 | 0.687 |
| 1.48 | 0.242 | 1.815 | 0.796 | 1.379 |
| 2.22 | 0.410 | 1.705 | 0.808 | 2.070 |
| 2.95 | 0.582 | 1.582 | 0.819 | 2.209 |
| 3.70 | 0.709 | 1.405 | 0.808 | 2.059 |
| 4.45 | 0.822 | 1.234 | 0.796 | 1.345 |
| 5.18 | 0.930 | 1.086 | 0.791 | 0.669 |
| 5.89 | 0.996 | 0.999 | 0.790 | 0.481 |

Hop 11 takes the ion from the site of atom 2 in cell [−1 1 0] to that of atom 2. At the highest image its neighbours are Na at 2.11, Na at 2.11, Na at 2.42, Na at 2.43, Na at 2.54, Na at 2.54 Å.

| Path (Å) | x | y | z | Energy (eV) |
| --- | --- | --- | --- | --- |
| 0.00 | -0.330 | 1.664 | 0.070 | 0.532 |
| 0.73 | -0.261 | 1.582 | 0.068 | 0.712 |
| 1.45 | -0.152 | 1.435 | 0.060 | 1.448 |
| 2.15 | -0.047 | 1.275 | 0.048 | 2.191 |
| 2.85 | 0.067 | 1.109 | 0.037 | 2.364 |
| 3.60 | 0.250 | 0.973 | 0.047 | 2.257 |
| 4.35 | 0.421 | 0.858 | 0.059 | 1.520 |
| 5.11 | 0.578 | 0.743 | 0.068 | 0.728 |
| 5.86 | 0.664 | 0.671 | 0.070 | 0.532 |

Hop 12 takes the ion from the site of atom 5 in cell [−1 1 0] to that of atom 5. At the highest image its neighbours are Na at 2.16, Cs at 2.44, Cs at 2.75, Cs at 2.75, O at 3.34, Na at 4.05 Å. The tries that converged had saddles at 1.002, 1.002 and 1.139 eV.

| Path (Å) | x | y | z | Energy (eV) |
| --- | --- | --- | --- | --- |
| 0.00 | -0.317 | 1.650 | 0.649 | 0.000 |
| 0.70 | -0.227 | 1.565 | 0.639 | 0.153 |
| 1.41 | -0.137 | 1.441 | 0.624 | 0.533 |
| 2.13 | -0.032 | 1.272 | 0.612 | 0.906 |
| 2.85 | 0.101 | 1.100 | 0.606 | 1.002 |
| 3.56 | 0.272 | 0.966 | 0.612 | 0.903 |
| 4.28 | 0.441 | 0.861 | 0.623 | 0.534 |
| 4.99 | 0.567 | 0.771 | 0.638 | 0.154 |
| 5.70 | 0.651 | 0.681 | 0.649 | 0.000 |

Hop 13 takes the ion from the site of atom 3 in cell [1 1 −1] to that of atom 2. At the highest image its neighbours are Na at 2.16, Na at 2.16, Na at 2.16, Na at 2.16, Na at 2.69, Na at 2.77 Å.

| Path (Å) | x | y | z | Energy (eV) |
| --- | --- | --- | --- | --- |
| 0.00 | 1.337 | 1.337 | -0.071 | 0.532 |
| 0.86 | 1.270 | 1.271 | -0.057 | 1.250 |
| 1.72 | 1.179 | 1.179 | -0.037 | 2.848 |
| 2.58 | 1.083 | 1.084 | -0.017 | 3.422 |
| 3.44 | 0.998 | 0.999 | 0.000 | 3.317 |
| 4.29 | 0.911 | 0.911 | 0.018 | 3.425 |
| 5.15 | 0.815 | 0.816 | 0.038 | 2.763 |
| 6.01 | 0.726 | 0.726 | 0.057 | 1.173 |
| 6.84 | 0.663 | 0.663 | 0.071 | 0.532 |

Hop 14 takes the ion from the site of atom 3 in cell [0 0 0] to that of atom 1. At the highest image its neighbours are Na at 2.15, Na at 2.16, Na at 2.16, Na at 2.16, Na at 2.68, Na at 2.81 Å.

| Path (Å) | x | y | z | Energy (eV) |
| --- | --- | --- | --- | --- |
| 0.00 | 0.328 | 0.328 | 0.931 | 0.481 |
| 0.82 | 0.392 | 0.392 | 0.917 | 1.160 |
| 1.65 | 0.478 | 0.478 | 0.898 | 2.712 |
| 2.48 | 0.570 | 0.570 | 0.878 | 3.397 |
| 3.35 | 0.660 | 0.660 | 0.861 | 3.294 |
| 4.23 | 0.746 | 0.746 | 0.843 | 3.390 |
| 5.10 | 0.842 | 0.841 | 0.822 | 2.829 |
| 5.96 | 0.932 | 0.932 | 0.802 | 1.245 |
| 6.81 | 1.003 | 1.002 | 0.790 | 0.531 |

Hop 15 takes the ion from the site of atom 3 in cell [0 2 0] to that of atom 1. At the highest image its neighbours are Na at 2.16, Na at 2.16, Na at 2.17, Na at 2.17, Na at 2.65, Na at 2.78 Å.

| Path (Å) | x | y | z | Energy (eV) |
| --- | --- | --- | --- | --- |
| 0.00 | 0.329 | 2.340 | 0.931 | 0.482 |
| 0.86 | 0.394 | 2.210 | 0.917 | 1.186 |
| 1.71 | 0.483 | 2.032 | 0.897 | 2.767 |
| 2.54 | 0.574 | 1.848 | 0.878 | 3.395 |
| 3.43 | 0.665 | 1.668 | 0.860 | 3.292 |
| 4.30 | 0.751 | 1.495 | 0.842 | 3.390 |
| 5.16 | 0.846 | 1.305 | 0.821 | 2.793 |
| 6.02 | 0.936 | 1.124 | 0.802 | 1.210 |
| 6.88 | 1.004 | 0.988 | 0.790 | 0.532 |

Hop 16 takes the ion from the site of atom 3 in cell [−1 1 −1] to that of atom 2. At the highest image its neighbours are Na at 2.16, Na at 2.16, Na at 2.16, Na at 2.16, Na at 2.70, Na at 2.78 Å.

| Path (Å) | x | y | z | Energy (eV) |
| --- | --- | --- | --- | --- |
| 0.00 | -0.676 | 1.336 | -0.071 | 0.533 |
| 0.86 | -0.550 | 1.274 | -0.058 | 1.169 |
| 1.72 | -0.370 | 1.184 | -0.038 | 2.763 |
| 2.57 | -0.182 | 1.090 | -0.018 | 3.423 |
| 3.43 | -0.005 | 1.002 | 0.000 | 3.316 |
| 4.31 | 0.177 | 0.911 | 0.018 | 3.424 |
| 5.16 | 0.368 | 0.816 | 0.038 | 2.757 |
| 6.02 | 0.548 | 0.726 | 0.057 | 1.164 |
| 6.87 | 0.676 | 0.663 | 0.071 | 0.532 |

Hop 17 takes the ion from the site of atom 5 in cell [−1 1 0] to that of atom 1. At the highest image its neighbours are Na at 2.25, Na at 2.25, Na at 2.26, Na at 2.48, Cs at 2.60, Na at 2.69 Å.

| Path (Å) | x | y | z | Energy (eV) |
| --- | --- | --- | --- | --- |
| 0.00 | -0.342 | 1.666 | 0.648 | 0.482 |
| 0.90 | -0.172 | 1.582 | 0.659 | 1.034 |
| 1.80 | 0.034 | 1.480 | 0.678 | 2.375 |
| 2.72 | 0.230 | 1.383 | 0.700 | 2.853 |
| 3.60 | 0.382 | 1.309 | 0.720 | 2.824 |
| 4.50 | 0.535 | 1.244 | 0.735 | 2.844 |
| 5.43 | 0.736 | 1.140 | 0.757 | 2.146 |
| 6.36 | 0.918 | 1.045 | 0.778 | 0.574 |
| 7.29 | 1.009 | 0.992 | 0.791 | 0.001 |

Hop 18 takes the ion from the site of atom 5 in cell [1 1 0] to that of atom 1. At the highest image its neighbours are Na at 2.22, Na at 2.23, Na at 2.24, Na at 2.30, Na at 2.52, Na at 2.59 Å.

| Path (Å) | x | y | z | Energy (eV) |
| --- | --- | --- | --- | --- |
| 0.00 | 1.667 | 1.666 | 0.648 | 0.481 |
| 1.09 | 1.557 | 1.557 | 0.664 | 1.358 |
| 2.19 | 1.434 | 1.434 | 0.688 | 2.745 |
| 3.28 | 1.330 | 1.327 | 0.715 | 2.816 |
| 4.36 | 1.247 | 1.296 | 0.726 | 2.839 |
| 5.18 | 1.161 | 1.206 | 0.745 | 2.683 |
| 6.00 | 1.080 | 1.110 | 0.765 | 1.616 |
| 6.83 | 1.014 | 1.028 | 0.782 | 0.338 |
| 7.67 | 0.993 | 0.992 | 0.791 | 0.001 |

A hop's forward barrier is its saddle less its start, and its backward one the saddle less its end. The last column is the furthest that any other atom ends from where it began, which is large when the hop rearranges its surroundings.

| Hop | Length (Å) | Start (eV) | Saddle (eV) | End (eV) | Forward (eV) | Back (eV) | Steps | Others move (Å) |
| --- | --- | --- | --- | --- | --- | --- | --- | --- |
| 1 | 3.88 | 0.531 | 2.222 | 0.533 | 1.691 | 1.689 | 133 | 0.61 |
| 2 | 3.88 | 0.481 | 2.182 | 0.533 | 1.701 | 1.650 | 85 | 0.61 |
| 3 | 3.88 | 0.481 | 2.182 | 0.531 | 1.700 | 1.651 | 53 | 0.62 |
| 4 | 3.89 | 0.532 | 2.218 | 0.533 | 1.686 | 1.685 | 289 | 0.61 |
| 5 | 3.89 | 0.481 | 1.756 | 0.001 | 1.275 | 1.756 | 72 | 0.65 |
| 6 | 3.90 | 0.481 | 1.763 | 0.001 | 1.282 | 1.763 | 54 | 0.65 |
| 7 | 3.91 | 0.481 | 2.210 | 0.481 | 1.729 | 1.729 | 57 | 0.69 |
| 8 | 3.91 | 0.531 | 2.363 | 0.532 | 1.832 | 1.831 | 162 | 0.62 |
| 9 | 3.91 | 0.000 | 1.011 | 0.000 | 1.011 | 1.010 | 86 | 0.88 |
| 10 | 3.91 | 0.481 | 2.209 | 0.481 | 1.728 | 1.728 | 76 | 0.70 |
| 11 | 3.91 | 0.532 | 2.364 | 0.532 | 1.832 | 1.832 | 70 | 0.62 |
| 12 | 3.91 | 0.000 | 1.002 | 0.000 | 1.002 | 1.002 | 50 | 0.88 |
| 13 | 5.51 | 0.532 | 3.425 | 0.532 | 2.894 | 2.893 | 94 | 0.46 |
| 14 | 5.51 | 0.481 | 3.397 | 0.531 | 2.916 | 2.866 | 87 | 0.50 |
| 15 | 5.51 | 0.482 | 3.395 | 0.532 | 2.914 | 2.863 | 76 | 0.50 |
| 16 | 5.52 | 0.533 | 3.424 | 0.532 | 2.891 | 2.892 | 123 | 0.46 |
| 17 | 5.52 | 0.482 | 2.853 | 0.001 | 2.372 | 2.853 | 203 | 0.64 |
| 18 | 5.53 | 0.481 | 2.839 | 0.001 | 2.358 | 2.838 | 163 | 0.64 |

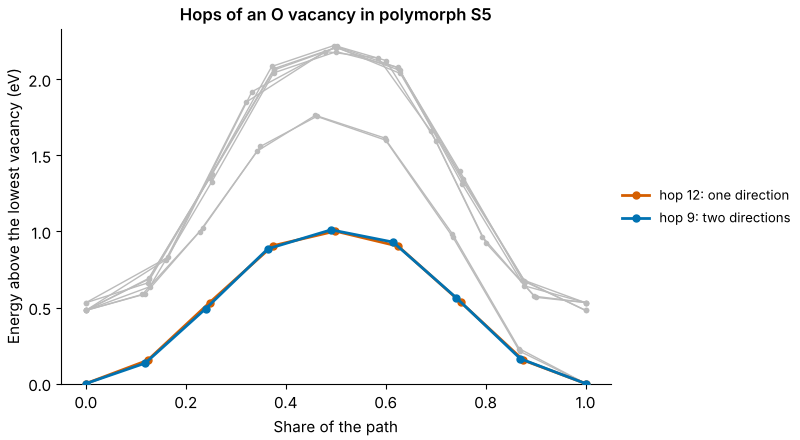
The energy along the ten lowest hops of an O vacancy in polymorph S5, with a point for each image of the band. The coloured ones are those that first open a way across the crystal.

The ends also give a vacancy's energy on each kind of site. Where the lowest and highest differ, the vacancy can relax in more than one way.

| Atoms | Lowest end (eV) | Highest end (eV) |
| --- | --- | --- |
| 5 and 6 | 0.000 | 0.001 |
| 1 and 4 | 0.481 | 0.482 |
| 2 and 3 | 0.531 | 0.533 |

An easy hop may only rattle a vacancy between two sites. So the hops and their copies under the symmetry were added in order of their saddles, until they joined a site to its own image in another cell. That saddle, measured from the lowest vacancy, is the barrier to crossing the crystal.

| Crosses | Barrier (eV) | Set by hop |
| --- | --- | --- |
| along [1 −1 0] | 1.002 | 12 |
| within the (0 0 1) planes | 1.011 | 9 |

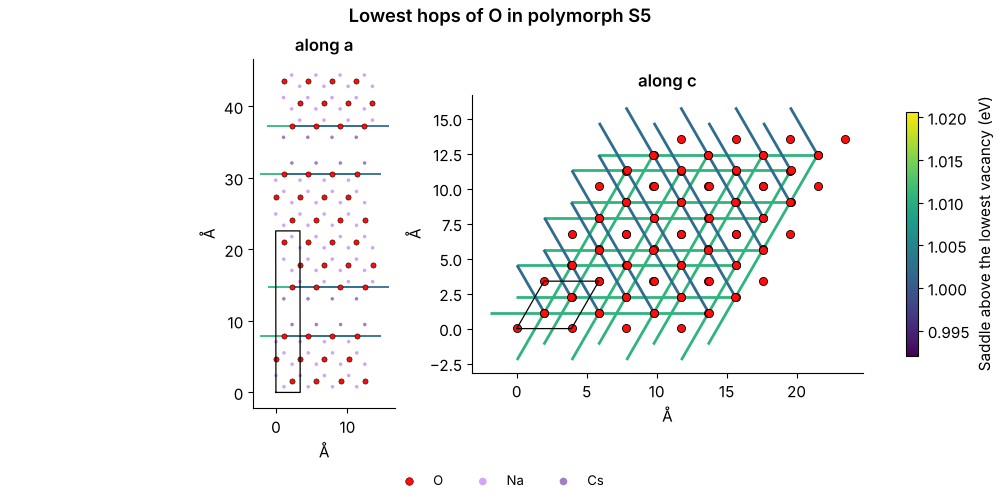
The O sites of polymorph S5 (outlined) and the hops between them whose saddles lie at most 1.01 eV above the lowest vacancy, drawn as straight lines and coloured by that height. They cross the crystal within the (0 0 1) planes. The black outline is the smallest cell (a, b, c = 3.91, 3.91, 22.59 Å; α, β, γ = 90°, 90°, 60°), whose axes needn't be the conventional cell's. Hops that overlap in projection may lie at different depths.

A vacancy's strain and charge reach its images, so the limiting hops were found again in 6×6×1 cells (648 sites, 20.3 Å wide). The largest of the changes in a hop's forward barrier, its backward barrier and its saddle's height above the band's lowest point is taken as the error, or 0.01 eV if it's less.

| Hop | The band's energies in the larger box (eV) | Forward and back there (eV) | In the first box (eV) |
| --- | --- | --- | --- |
| 9 | 0.000, 0.142, 0.528, 0.900, 0.996, 0.894, 0.519, 0.139, 0.000 | 0.996, 0.997 | 1.011, 1.010 |
| 12 | 0.000, 0.138, 0.518, 0.892, 0.987, 0.886, 0.514, 0.136, 0.000 | 0.987, 0.987 | 1.002, 1.002 |

An O vacancy crosses the crystal along [1 −1 0] over 1.00 ± 0.01 eV and within the (0 0 1) planes over 1.01 ± 0.01 eV. The error is the change in the limiting hop's own barrier in a larger box,
  though a way in more directions may need an earlier row's hop too, and share its error. It leaves out any change in that hop's height above the lowest vacancy, and the potential's own error. No chain of the hops tried crosses it in the third direction.

With no vacancies put in, no diffusion of O through the framework was resolved in 40 ps at up to 1225 K.

### Diffusion of Na with vacancies

A perfect crystal this small has no vacancies, so 3 of its 160 Na ions were taken out, the first at random and the rest far from it, and the cell was given a charge of -3. That stands for a doped sample whose dopants don't trap the vacancies. Each run had the lattice of the perfect crystal at its temperature, settled for 10 ps and was followed for 120 ps. D is a sixth of the slope of the mean squared displacement, between a tenth and four tenths of the run, with an error from resampling the ions. A hop is a move of over 1.8 Å in 2 ps. A run counts if under a tenth of the other atoms ended over 2 Å from where they began, and either D is over three times its error with ten ions beyond 2 Å, or over twice its error with five beyond 6 Å.

| Time (ps) | 340 K (Å²) | 560 K (Å²) | 780 K (Å²) | 1000 K (Å²) | 1220 K (Å²) |
| --- | --- | --- | --- | --- | --- |
| 0.1 | 0.121 | 0.216 | 0.307 | 0.422 | 0.557 |
| 0.2 | 0.116 | 0.230 | 0.360 | 0.559 | 0.851 |
| 0.3 | 0.091 | 0.189 | 0.320 | 0.556 | 0.997 |
| 0.6 | 0.100 | 0.206 | 0.339 | 0.576 | 1.278 |
| 1.1 | 0.103 | 0.218 | 0.367 | 0.660 | 1.714 |
| 2.0 | 0.100 | 0.238 | 0.423 | 0.789 | 2.479 |
| 3.6 | 0.101 | 0.273 | 0.518 | 1.008 | 3.799 |
| 6.6 | 0.099 | 0.333 | 0.694 | 1.406 | 6.216 |
| 12.0 | 0.106 | 0.451 | 1.011 | 2.121 | 10.521 |
| 18.0 | 0.105 | 0.567 | 1.352 | 2.849 | 15.408 |
| 24.0 | 0.108 | 0.671 | 1.698 | 3.582 | 19.944 |
| 30.0 | 0.107 | 0.773 | 2.073 | 4.284 | 24.690 |
| 36.0 | 0.114 | 0.892 | 2.420 | 5.077 | 29.299 |
| 42.0 | 0.114 | 1.000 | 2.767 | 5.700 | 34.391 |
| 48.0 | 0.112 | 1.093 | 3.142 | 6.260 | 39.166 |

The Nernst–Einstein conductivity is σ = n q² D / kT, which takes the ions to move independently. The second conductivity uses the displacement of all the ions together over 5 ps, which includes their correlations but is noisier, and counts hops that are later undone. Where under two ions went beyond 6 Å, the motion may be only local, and both are upper limits.

| T (K) | Hops | Ions beyond 2 Å | Beyond 6 Å | Other atoms moved (%) | D (cm²/s) | Principal values of D (cm²/s) | σ, independent (S/cm) | σ, together (S/cm) |
| --- | --- | --- | --- | --- | --- | --- | --- | --- |
| 340 | 1 | 1 | 0 | 0 | not resolved |  |  |  |
| 560 | 52 | 43 | 0 | 0 | at most 2.99e-7 ± 5.18e-8 | 3.35e-7, 3.07e-7, 2.54e-7 | 3.07e-2 | 5.63e-2 ± 1.32e-2 |
| 780 | 121 | 84 | 2 | 0 | 9.87e-7 ± 1.08e-7 | 1.11e-6, 9.87e-7, 8.65e-7 | 7.08e-2 | 1.18e-1 ± 1.76e-2 |
| 1000 | 318 | 120 | 23 | 0 | 1.95e-6 ± 1.58e-7 | 2.26e-6, 2.11e-6, 1.47e-6 | 1.06e-1 | 1.58e-1 ± 4.12e-2 |
| 1220 | 1524 | 155 | 108 | 20 | not given |  |  |  |

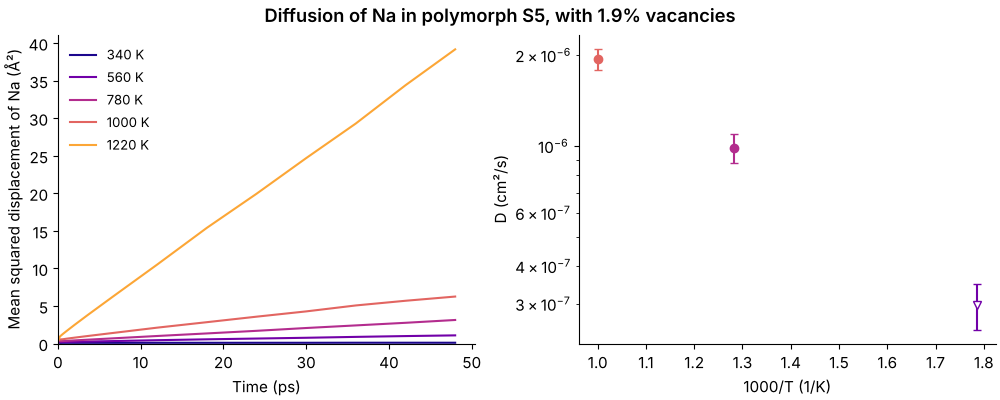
The mean squared displacement of Na in polymorph S5 with 1.9% of its sites empty, and its diffusion coefficient against inverse temperature in the runs with a resolved D and an intact framework. Open triangles are upper limits, from runs in which under two ions went 6 Å, and no line is fitted to them.

At 1000 K the slope is 0.1167 Å²/ps, so D = 0.1167/6 Å²/ps = 1.95 × 10⁻⁶ cm²/s. There n = 157/5376 Å³ = 2.92 × 10²² cm⁻³, q = e and kT = 0.0862 eV. So σ = 2.92 × 10²² × 1.602 × 10⁻¹⁹ × 1.95 × 10⁻⁶ / 0.0862 = 1.06 × 10⁻¹ S/cm.

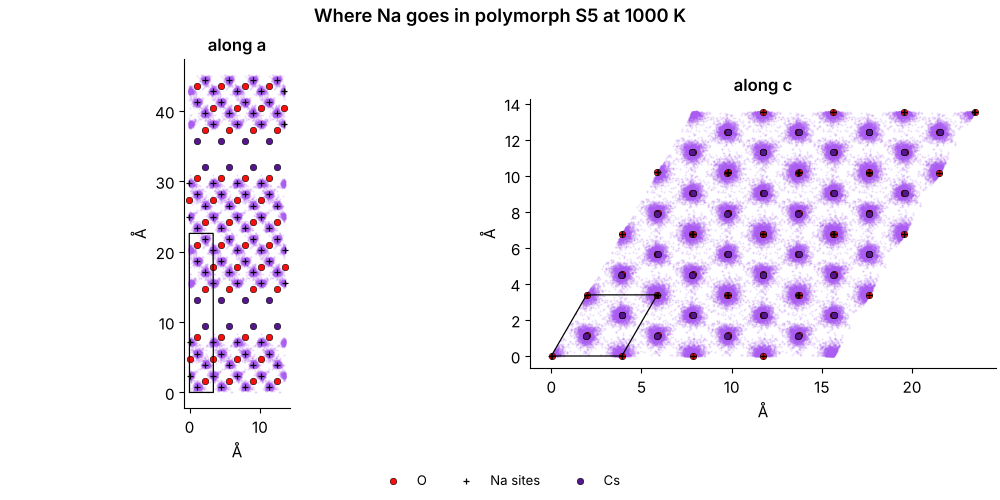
The positions that Na took in polymorph S5 at 1000 K (small dots), from 40 frames folded into one cell and repeated. Crosses are its sites at rest, and circles the other atoms.

With 3 vacancies on 160 Na sites (1.9%), Na has a D of 1.9 × 10⁻⁶ cm²/s at 1000 K, which by Nernst and Einstein is a conductivity of 1.1 × 10⁻¹ S/cm. Under three of the runs that count showed ions travelling beyond 6 Å, which is too few for an activation energy. The number of vacancies was chosen and not calculated.

At 1000 K the least principal value of D is 65% of the greatest, so the ions cross the crystal in all three directions, by ways for which there is no converged band.
